# Simulated properties of K16CaPb11Br32O4, polymorph F1 (part 6 of 7)

The nominal charges in K16CaPb11Br32O4 are K +1, Ca +2, Pb +2, Br -1 and O -2. A structure search gave the polymorphs and their orderings their names. “The learned potential” is the interatomic potential of that search. PET-MAD and PET-OMat are open learned potentials, and are named wherever they're used. Our DFT code, like VASP, is a plane-wave DFT code. These logs supplement a report on the compound, whose other calculations supply the inputs that aren't derived here.

F1-1, one ordering of polymorph F1, as relaxed in r²SCAN+rVV10 with no U, in fractional coordinates:
P1; a 11.716, b 12.006, c 17.185, α 99.7, β 100.9, γ 115.5
K 0.653 0.109 0.617
K 0.877 0.738 0.737
K 0.007 0.112 0.132
K 0.856 0.420 0.368
K 0.696 0.971 0.323
K 0.177 0.820 0.020
K 0.109 0.232 0.950
K 0.030 0.508 0.637
K 0.641 0.102 0.110
K 0.331 0.565 0.341
K 0.880 0.737 0.232
K 0.997 0.098 0.625
K 0.860 0.419 0.865
K 0.708 0.997 0.828
K 0.180 0.821 0.522
K 0.031 0.514 0.131
Ca 0.699 0.748 0.967
Pb 0.465 0.336 0.175
Pb 0.548 0.399 0.973
Pb 0.699 0.757 0.471
Pb 0.455 0.609 0.088
Pb 0.325 0.957 0.321
Pb 0.350 0.550 0.855
Pb 0.454 0.324 0.669
Pb 0.549 0.403 0.474
Pb 0.450 0.604 0.584
Pb 0.328 0.953 0.819
Pb 0.106 0.245 0.446
Br 0.730 0.873 0.649
Br 0.111 0.691 0.322
Br 0.937 0.217 0.288
Br 0.370 0.114 0.022
Br 0.362 0.795 0.197
Br 0.183 0.533 0.975
Br 0.860 0.217 0.499
Br 0.130 0.943 0.689
Br 0.510 0.854 0.937
Br 0.607 0.630 0.284
Br 0.745 0.413 0.176
Br 0.300 0.280 0.837
Br 0.562 0.159 0.291
Br 0.560 0.166 0.793
Br 0.228 0.392 0.153
Br 0.870 0.631 0.521
Br 0.737 0.873 0.137
Br 0.110 0.694 0.824
Br 0.931 0.226 0.772
Br 0.932 0.928 0.933
Br 0.980 0.959 0.418
Br 0.169 0.527 0.478
Br 0.851 0.224 0.007
Br 0.128 0.939 0.184
Br 0.505 0.869 0.443
Br 0.596 0.621 0.788
Br 0.739 0.418 0.672
Br 0.294 0.268 0.343
Br 0.364 0.797 0.696
Br 0.380 0.109 0.524
Br 0.220 0.382 0.652
Br 0.856 0.624 0.017
O 0.515 0.579 0.965
O 0.452 0.417 0.569
O 0.531 0.585 0.474
O 0.472 0.430 0.076
K has 6 to 8 Br/O at 2.84–3.79 Å (uncounted ones from 3.81); Ca has 6 Br/O at 2.22–3.01 Å; Pb has 3 to 6 Br/O at 2.17–3.39 Å (uncounted ones from 3.35).
By those neighbours, the K polyhedra share corners, edges and faces with one another and form a three-dimensional network; no two Ca share an anion; the Pb polyhedra share corners and edges with one another and form isolated groups and chains. All the bonds between cations and anions together form a three-dimensional network.

A calculation below may use another cell or other axes, or relax the structure again.

## NMR shieldings of K16CaPb11Br32O4, polymorph F1

A magnetic field drives currents in the electrons, whose own field at a nucleus is −σB. The shielding tensor σ has principal values σ₁₁ ≤ σ₂₂ ≤ σ₃₃. Their mean is the isotropic shielding, which places a line under fast spinning. The span σ₃₃ − σ₁₁ and the skew, 3(mean − σ₂₂)/span, give the shape of a powder's line at rest. A spectrum shows shifts and not shieldings, δ = σ(reference) − σ, so each reference here is calculated too.

VASP finds the currents by linear response with gauge-including projectors (GIPAW), at a cutoff of 600 eV and with scalar relativity. It has that response neither for hybrids nor with the kinetic-energy density, so the functional is r²SCAN-L, the form of r²SCAN that takes the density's Laplacian in its place, on the structures as r²SCAN+rVV10 relaxed them. Its gaps are too narrow, which tends to stretch the differences between sites. The k-meshes are moved off Γ, which makes them converge faster, and each crystal is run on two. Their difference is the error bar, which leaves out the functional's error, vibrations and spin–orbit coupling. That last omission matters at and beside Br, Pb.

VASP lists each atom's tensor without and with the field of the sample's own magnetisation. The first is used here, and that field is added for a sphere from the valence electrons' susceptibility, since spherical cores add nothing to another nucleus's isotropic shielding. VASP has two approximations to that susceptibility, and this is the one called vGv, whereas its own second column takes pGv. The tensors are then averaged over the crystal's symmetry, of which VASP may use only a part.

Orderings of polymorph F1: F1-1, P1, 64 atoms, standing for orderings with 77% of the polymorph's weight at 300 K; F1-40, P1, 64 atoms, standing for orderings with 23% of the polymorph's weight at 300 K.

For reference, KBr, Pb9Br10O4, KPb2Br5 and K2CaBr4 are relaxed in the same way and put through the same calculation. They made up the lowest mixture of competing phases at 0 K in the learned potential of the structure search. DFT may favour another mixture, so a sample that split could hold other phases, with other spectra.

### K16CaPb11Br32O4, polymorph F1, ordering F1-1

Within 0.02 Å its space group is P1, and its cell of 64 atoms has these vectors in Å, which fix x, y and z: a₁ = (11.7165, 0.0000, 0.0000); a₂ = (-5.1655, 10.8382, 0.0000); a₃ = (-3.2582, -4.7762, 16.1836). Each atom's number in VASP's tables for this cell (a supercell has its own), its site and its fractional coordinates are:

```
  1 O1    0.51507 0.57886 0.96490
  2 O2    0.45206 0.41737 0.56890
  3 O3    0.53100 0.58464 0.47374
  4 O4    0.47212 0.43044 0.07624
  5 K1    0.65265 0.10923 0.61690
  6 K2    0.87670 0.73764 0.73665
  7 K3    0.00697 0.11170 0.13159
  8 K4    0.85582 0.41996 0.36754
  9 K5    0.69565 0.97131 0.32284
 10 K6    0.17670 0.81987 0.02018
 11 K7    0.10862 0.23248 0.94953
 12 K8    0.02971 0.50845 0.63680
 13 K9    0.64136 0.10192 0.11043
 14 K10   0.33062 0.56510 0.34091
 15 K11   0.88001 0.73705 0.23214
 16 K12   0.99696 0.09807 0.62514
 17 K13   0.86038 0.41929 0.86546
 18 K14   0.70755 0.99710 0.82828
 19 K15   0.18009 0.82072 0.52162
 20 K16   0.03127 0.51421 0.13092
 21 Ca1   0.69944 0.74758 0.96748
 22 Br1   0.73006 0.87282 0.64914
 23 Br2   0.11060 0.69051 0.32205
 24 Br3   0.93739 0.21708 0.28805
 25 Br4   0.37009 0.11360 0.02190
 26 Br5   0.36174 0.79501 0.19745
 27 Br6   0.18320 0.53322 0.97490
 28 Br7   0.86002 0.21738 0.49887
 29 Br8   0.13010 0.94263 0.68893
 30 Br9   0.51024 0.85399 0.93682
 31 Br10  0.60674 0.63028 0.28446
 32 Br11  0.74462 0.41271 0.17590
 33 Br12  0.30031 0.27984 0.83743
 34 Br13  0.56233 0.15867 0.29114
 35 Br14  0.56006 0.16616 0.79327
 36 Br15  0.22781 0.39213 0.15297
 37 Br16  0.86997 0.63058 0.52057
 38 Br17  0.73694 0.87342 0.13651
 39 Br18  0.10995 0.69370 0.82369
 40 Br19  0.93127 0.22575 0.77237
 41 Br20  0.93166 0.92765 0.93269
 42 Br21  0.98012 0.95939 0.41771
 43 Br22  0.16924 0.52700 0.47755
 44 Br23  0.85084 0.22426 0.00661
 45 Br24  0.12829 0.93923 0.18359
 46 Br25  0.50546 0.86884 0.44310
 47 Br26  0.59580 0.62110 0.78796
 48 Br27  0.73865 0.41843 0.67190
 49 Br28  0.29399 0.26752 0.34317
 50 Br29  0.36396 0.79684 0.69571
 51 Br30  0.37982 0.10854 0.52410
 52 Br31  0.21953 0.38227 0.65229
 53 Br32  0.85647 0.62412 0.01740
 54 Pb1   0.46452 0.33560 0.17491
 55 Pb2   0.54840 0.39935 0.97286
 56 Pb3   0.69906 0.75672 0.47072
 57 Pb4   0.45545 0.60857 0.08849
 58 Pb5   0.32530 0.95747 0.32086
 59 Pb6   0.35033 0.55031 0.85508
 60 Pb7   0.45411 0.32425 0.66860
 61 Pb8   0.54931 0.40261 0.47363
 62 Pb9   0.45034 0.60378 0.58441
 63 Pb10  0.32826 0.95299 0.81931
 64 Pb11  0.10626 0.24478 0.44575
```

| Site | Atoms in the cell | Neighbours (within 1.2 times either atom's nearest, as they are or scaled by covalent radii, with no atom but hydrogen between; a cation among anions lists only those) |
| --- | --- | --- |
| O1 | 1 | 1 Ca at 2.22 Å; 3 Pb at 2.29–2.38 Å; 3 Br at 3.39–3.44 Å |
| O2 | 1 | 3 Pb at 2.19–2.22 Å; 3 Br at 3.22–3.48 Å |
| O3 | 1 | 3 Pb at 2.17–2.30 Å; 1 K at 2.84 Å; 3 Br at 3.60–3.67 Å |
| O4 | 1 | 3 Pb at 2.18–2.21 Å; 4 Br at 3.26–3.57 Å |
| K1 | 1 | 7 Br at 3.29–3.47 Å |
| K2 | 1 | 7 Br at 3.15–3.69 Å |
| K3 | 1 | 6 Br at 3.13–3.46 Å; 1 Br at 3.96 Å |
| K4 | 1 | 7 Br at 3.18–3.67 Å |
| K5 | 1 | 8 Br at 3.30–3.67 Å |
| K6 | 1 | 7 Br at 3.19–3.79 Å |
| K7 | 1 | 6 Br at 3.16–3.38 Å |
| K8 | 1 | 7 Br at 3.18–3.74 Å |
| K9 | 1 | 7 Br at 3.29–3.70 Å |
| K10 | 1 | 1 O at 2.84 Å; 6 Br at 3.21–3.49 Å; 1 Br at 3.95 Å |
| K11 | 1 | 7 Br at 3.16–3.62 Å |
| K12 | 1 | 6 Br at 3.11–3.60 Å |
| K13 | 1 | 7 Br at 3.09–3.64 Å |
| K14 | 1 | 7 Br at 3.24–3.68 Å |
| K15 | 1 | 7 Br at 3.22–3.77 Å |
| K16 | 1 | 7 Br at 3.22–3.67 Å |
| Ca1 | 1 | 1 O at 2.22 Å; 5 Br at 2.89–3.01 Å |
| Br1 | 1 | 2 Pb at 3.03–3.27 Å; 4 K at 3.18–3.43 Å |
| Br2 | 1 | 1 Pb at 3.12 Å; 5 K at 3.16–3.67 Å; 1 Br at 3.70 Å |
| Br3 | 1 | 1 Pb at 2.91 Å; 3 K at 3.17–3.34 Å; 1 K at 3.70 Å |
| Br4 | 1 | 1 Pb at 3.04 Å; 2 K at 3.26–3.33 Å; 1 O at 3.35 Å; 2 Pb at 3.51 Å |
| Br5 | 1 | 1 Pb at 2.85 Å; 1 Pb at 3.35 Å; 4 K at 3.53–3.95 Å |
| Br6 | 1 | 2 Pb at 3.06–3.07 Å; 4 K at 3.26–3.48 Å; 1 Br at 3.67 Å |
| Br7 | 1 | 1 Pb at 3.09 Å; 5 K at 3.32–3.60 Å |
| Br8 | 1 | 1 Pb at 2.85 Å; 3 K at 3.11–3.30 Å |
| Br9 | 1 | 1 Ca at 3.01 Å; 2 Pb at 3.19–3.38 Å; 2 K at 3.33–3.38 Å; 1 O at 3.44 Å |
| Br10 | 1 | 3 Pb at 3.06–3.40 Å; 3 K at 3.26–3.67 Å; 2 O at 3.57–3.60 Å |
| Br11 | 1 | 1 Pb at 3.00 Å; 4 K at 3.28–3.38 Å; 1 O at 3.44 Å |
| Br12 | 1 | 2 Pb at 2.94–2.99 Å; 1 K at 3.16 Å; 1 O at 3.39 Å; 1 Br at 3.70 Å |
| Br13 | 1 | 1 Pb at 3.00 Å; 3 K at 3.30–3.45 Å; 1 Pb at 3.53 Å |
| Br14 | 1 | 1 Pb at 3.00 Å; 3 K at 3.24–3.47 Å; 1 Pb at 3.48 Å |
| Br15 | 1 | 2 Pb at 3.10–3.35 Å; 4 K at 3.14–3.38 Å; 1 O at 3.26 Å |
| Br16 | 1 | 2 Pb at 3.07–3.39 Å; 4 K at 3.25–3.69 Å; 1 O at 3.67 Å |
| Br17 | 1 | 1 Ca at 2.89 Å; 4 K at 3.23–3.44 Å; 1 Pb at 3.27 Å |
| Br18 | 1 | 1 Pb at 3.09 Å; 3 K at 3.15–3.28 Å; 1 K at 3.64 Å; 1 Br at 3.67 Å |
| Br19 | 1 | 5 K at 3.09–3.35 Å |
| Br20 | 1 | 1 Ca at 2.90 Å; 5 K at 3.27–3.79 Å |
| Br21 | 1 | 1 Pb at 3.00 Å; 4 K at 3.42–3.77 Å; 1 Pb at 3.55 Å |
| Br22 | 1 | 2 Pb at 3.06–3.10 Å; 4 K at 3.26–3.44 Å; 1 Br at 3.70 Å |
| Br23 | 1 | 6 K at 3.25–3.63 Å |
| Br24 | 1 | 1 Pb at 2.88 Å; 3 K at 3.13–3.25 Å |
| Br25 | 1 | 2 Pb at 3.10–3.32 Å; 3 K at 3.26–3.33 Å; 1 O at 3.67 Å |
| Br26 | 1 | 1 Ca at 2.95 Å; 3 Pb at 3.13–3.52 Å; 1 K at 3.34 Å; 1 O at 3.41 Å |
| Br27 | 1 | 1 Pb at 3.01 Å; 4 K at 3.30–3.36 Å; 1 O at 3.48 Å |
| Br28 | 1 | 2 Pb at 2.94–3.02 Å; 1 K at 3.42 Å; 1 K at 3.96 Å |
| Br29 | 1 | 1 Pb at 2.80 Å; 1 Pb at 3.36 Å; 3 K at 3.47–3.74 Å |
| Br30 | 1 | 1 Pb at 2.95 Å; 2 K at 3.22–3.29 Å; 1 O at 3.34 Å; 1 Pb at 3.45 Å |
| Br31 | 1 | 4 Pb at 3.09–3.44 Å; 2 K at 3.16–3.18 Å; 1 O at 3.22 Å; 1 Br at 3.70 Å |
| Br32 | 1 | 1 Ca at 2.91 Å; 1 Pb at 3.28 Å; 4 K at 3.29–3.62 Å |
| Pb1 | 1 | 1 O at 2.19 Å; 5 Br at 3.00–3.53 Å |
| Pb2 | 1 | 2 O at 2.18–2.37 Å; 3 Br at 2.94–3.51 Å |
| Pb3 | 1 | 1 O at 2.17 Å; 4 Br at 3.03–3.10 Å; 1 Br at 3.55 Å |
| Pb4 | 1 | 2 O at 2.21–2.38 Å; 5 Br at 3.06–3.40 Å |
| Pb5 | 1 | 6 Br at 2.85–3.45 Å |
| Pb6 | 1 | 1 O at 2.29 Å; 5 Br at 2.99–3.39 Å |
| Pb7 | 1 | 1 O at 2.20 Å; 5 Br at 2.95–3.48 Å |
| Pb8 | 1 | 2 O at 2.19–2.29 Å; 1 Br at 2.94 Å; 1 Br at 3.39 Å |
| Pb9 | 1 | 2 O at 2.22–2.30 Å; 5 Br at 3.10–3.52 Å |
| Pb10 | 1 | 6 Br at 2.80–3.51 Å |
| Pb11 | 1 | 6 Br at 2.91–3.38 Å |

The main mesh makes the crystal repeat after at least 12 Å, with 2 k-points. On it r²SCAN-L's least direct gap is 3.65 eV. VASP's susceptibility, in 10⁻⁶ cm³ per mole of cells, and its tensors, in ppm, are:

```
Approximate magnetic susceptibility, vGv (10^-6 cm^3/mole)
     1      -1172.416332          0.698774          2.860023
     2          0.525181      -1177.361442          6.383184
     3          3.466818          6.643959      -1172.676925

CSA tensor (J. Mason, Solid State Nucl. Magn. Reson. 2, 285 (1993))
  for chemical shielding  (including the isotropic core contribution)
  BDIR labels direction of applied magnetic field (i.e. B0)
  For BDIR==1, B0 along x-axis, etc.
  Induced field listed along cartesian directions for each BDIR
 ------------------------------------------------------------------------------------------
                 EXCLUDING G=0 CONTRIBUTION              INCLUDING G=0 CONTRIBUTION
 ------------------------------------------------------------------------------------------
  ion  BDIR            X           Y           Z                X           Y           Z
          (   iso_shield        span        skew ) (   iso_shield        span        skew )
 ------------------------------------------------------------------------------------------
    1     1     -35.4475     84.4237     12.1992         -24.8615     84.4189     12.1783
          2      66.4338     -0.0930     -7.6068          66.4439     10.4992     -7.6430
          3     -13.6390     -9.7910    -79.6248         -13.6718     -9.8097    -69.0295
          (     -38.3884    156.7269      0.7697 ) (     -27.7973    156.7349      0.7697 )
    2     1     -30.2384     -4.6076     42.5064         -19.6524     -4.6124     42.4856
          2      10.3862    -32.7390     32.5720          10.3963    -22.1469     32.5359
          3      24.1939     12.0155    -19.6632          24.1611     11.9968     -9.0679
          (     -27.5469     80.6988      0.2636 ) (     -16.9557     80.6247      0.2639 )
    3     1       1.8866      6.7680     30.8527          12.4726      6.7632     30.8318
          2     -19.6420    -36.7494    -19.5721         -19.6319    -26.1573    -19.6083
          3      23.6875     13.1668     43.4112          23.6548     13.1482     54.0064
          (       2.8495     95.0900      0.4340 ) (      13.4406     95.0708      0.4337 )
    4     1      -1.8768      1.2921     29.6432           8.7092      1.2873     29.6224
          2      17.7496     -9.9451     41.3293          17.7597      0.6471     41.2931
          3       9.9173     14.2137    -39.9357           9.8846     14.1950    -29.3405
          (     -17.2525     81.2181     -0.1065 ) (      -6.6614     81.1521     -0.1065 )
    5     1    1194.0511     -0.6714      1.5359        1204.6371     -0.6763      1.5151
          2      -3.3933   1178.6444      2.9244          -3.3832   1189.2365      2.8882
          3       2.0575      1.9386   1194.9789           2.0248      1.9199   1205.5742
          (    1189.2248     18.4338     -0.6643 ) (    1199.8159     18.3965     -0.6681 )
    6     1    1194.1561     -6.7352      7.4597        1204.7421     -6.7400      7.4388
          2      -9.0358   1170.1872     -9.1716          -9.0257   1180.7793     -9.2078
          3       7.5486    -13.8817   1162.0982           7.5159    -13.9004   1172.6934
          (    1175.4805     45.7996      0.1674 ) (    1186.0716     45.8067      0.1651 )
    7     1    1155.6430     -3.5428     -5.4525        1166.2290     -3.5477     -5.4734
          2      -1.2275   1175.3364     -5.7784          -1.2173   1185.9286     -5.8146
          3      -6.7212     -3.6790   1152.6234          -6.7539     -3.6976   1163.2186
          (    1161.2009     29.4404      0.0875 ) (    1171.7921     29.4818      0.0852 )
    8     1    1175.3886    -12.0561     -6.5917        1185.9746    -12.0609     -6.6125
          2     -10.4115   1172.1736     19.8314         -10.4013   1182.7657     19.7953
          3      -2.1607     14.4896   1195.9000          -2.1935     14.4709   1206.4952
          (    1181.1540     48.6775      0.2578 ) (    1191.7452     48.6450      0.2590 )
    9     1    1193.0946     -2.2899      1.1672        1203.6806     -2.2947      1.1464
          2      -1.7534   1187.5895     -6.4001          -1.7433   1198.1816     -6.4362
          3      -3.0781     -6.5109   1183.2061          -3.1108     -6.5296   1193.8014
          (    1187.9634     15.6825     -0.6893 ) (    1198.5545     15.7011     -0.6957 )
   10     1    1173.6727      6.1529    -12.3424        1184.2587      6.1480    -12.3632
          2       5.7915   1191.2110      8.7008           5.8017   1201.8031      8.6646
          3     -17.1711      6.5598   1205.9188         -17.2039      6.5411   1216.5140
          (    1190.2675     47.6558     -0.1542 ) (    1200.8586     47.6775     -0.1548 )
   11     1    1168.9229     11.3456    -13.6206        1179.5089     11.3408    -13.6414
          2      12.1194   1180.6758     -1.8439          12.1295   1191.2679     -1.8800
          3     -13.2973     -3.7220   1171.8216         -13.3300     -3.7407   1182.4168
          (    1173.8068     38.1589      0.0027 ) (    1184.3979     38.2092      0.0039 )
   12     1    1196.2632    -14.2797     -1.7960        1206.8492    -14.2845     -1.8168
          2     -15.6923   1175.2289      8.8649         -15.6822   1185.8211      8.8287
          3      -1.1403     12.2127   1186.8768          -1.1731     12.1941   1197.4721
          (    1186.1230     42.2292     -0.1424 ) (    1196.7141     42.2028     -0.1405 )
   13     1    1201.5774    -11.0020     -2.5578        1212.1634    -11.0068     -2.5786
          2      -2.1438   1188.1150     -1.3794          -2.1337   1198.7071     -1.4156
          3      -6.9419      2.4625   1191.2840          -6.9746      2.4438   1201.8793
          (    1193.6588     20.6198      0.5124 ) (    1204.2499     20.6390      0.5102 )
   14     1    1175.6572     -0.3439     -7.3890        1186.2432     -0.3487     -7.4098
          2       0.7584   1172.7766     13.0790           0.7685   1183.3688     13.0428
          3      -5.5004     11.7427   1193.7403          -5.5331     11.7241   1204.3356
          (    1180.7247     34.7961      0.4674 ) (    1191.3159     34.7779      0.4682 )
   15     1    1186.0825    -10.9025      4.1903        1196.6685    -10.9073      4.1695
          2      -0.7276   1161.5757     -7.8343          -0.7175   1172.1679     -7.8705
          3       2.1935     -1.0239   1159.7667           2.1608     -1.0426   1170.3619
          (    1169.1416     31.9008      0.5458 ) (    1179.7328     31.9155      0.5421 )
   16     1    1162.7100    -13.0190     -3.3932        1173.2960    -13.0238     -3.4141
          2      -9.0738   1170.4973    -11.5026          -9.0637   1181.0894    -11.5388
          3      -4.9637     -8.3902   1154.5726          -4.9964     -8.4089   1165.1678
          (    1162.5933     34.7417     -0.0276 ) (    1173.1844     34.7803     -0.0304 )
   17     1    1180.5949    -15.6856    -15.8283        1191.1809    -15.6904    -15.8491
          2     -15.5491   1174.0432     21.9366         -15.5389   1184.6353     21.9004
          3     -14.5310     22.5060   1189.5871         -14.5637     22.4873   1200.1823
          (    1181.4084     60.6271      0.5995 ) (    1191.9995     60.5950      0.6012 )
   18     1    1183.2407     -5.0071      3.3769        1193.8267     -5.0119      3.3560
          2      -4.8352   1170.8048    -11.9509          -4.8251   1181.3970    -11.9871
          3      -3.9991    -15.9788   1170.1589          -4.0318    -15.9975   1180.7541
          (    1174.7348     31.3740     -0.5802 ) (    1185.3260     31.3985     -0.5830 )
   19     1    1166.7417      0.4212     -1.1960        1177.3277      0.4163     -1.2168
          2       6.9381   1192.5404      6.4260           6.9482   1203.1326      6.3898
          3      -7.0670      4.6811   1187.7368          -7.0998      4.6624   1198.3320
          (    1182.3396     31.0737     -0.3211 ) (    1192.9308     31.0646     -0.3249 )
   20     1    1190.7129     -8.4049      0.3161        1201.2989     -8.4097      0.2953
          2     -11.1696   1178.3143     10.9242         -11.1595   1188.9064     10.8880
          3      -0.1456      9.1147   1185.3984          -0.1783      9.0960   1195.9937
          (    1184.8085     30.1921     -0.3033 ) (    1195.3997     30.1593     -0.3005 )
   21     1    1042.8350     39.8013     -6.3427        1053.4210     39.7965     -6.3635
          2      36.8096   1050.5491     -0.8651          36.8197   1061.1412     -0.9013
          3      -2.9172      1.9280   1006.6364          -2.9499      1.9093   1017.2317
          (    1033.3402     81.7940      0.8104 ) (    1043.9313     81.8001      0.8104 )
   22     1    2507.6860    -46.9714     62.2016        2518.2720    -46.9763     62.1808
          2     -28.6290   2464.3176     40.8171         -28.6188   2474.9098     40.7810
          3      36.7515     -0.8625   2483.8657          36.7188     -0.8811   2494.4610
          (    2485.2898    137.3742     -0.1374 ) (    2495.8809    137.3171     -0.1371 )
   23     1    2366.6759    -64.4529    -31.7509        2377.2619    -64.4577    -31.7717
          2       9.6637   2521.0763    -22.2657           9.6738   2531.6684    -22.3019
          3      17.6297   -101.6293   2379.8727          17.5970   -101.6480   2390.4679
          (    2422.5416    203.7941      0.6757 ) (    2433.1327    203.8452      0.6752 )
   24     1    2422.4749    -33.2630     89.0483        2433.0609    -33.2678     89.0275
          2     -36.5385   2311.8231     -0.8282         -36.5284   2322.4152     -0.8644
          3      92.8697    -15.1588   2556.0910          92.8369    -15.1775   2566.6862
          (    2430.1296    303.8033      0.4330 ) (    2440.7208    303.7791      0.4330 )
   25     1    2264.4541   -196.6233   -208.2348        2275.0401   -196.6281   -208.2556
          2       0.1543   2401.6619     60.9131           0.1644   2412.2540     60.8769
          3     -81.2439     -3.3845   2395.1655         -81.2767     -3.4032   2405.7607
          (    2353.7605    385.5418     -0.1445 ) (    2364.3516    385.5702     -0.1447 )
   26     1    2232.7447   -137.6958   -291.7860        2243.3307   -137.7006   -291.8069
          2    -106.8232   2291.0641    122.2360        -106.8131   2301.6563    122.1998
          3    -283.7824     77.3238   2428.5004        -283.8152     77.3052   2439.0956
          (    2317.4364    673.3623      0.3440 ) (    2328.0275    673.4003      0.3439 )
   27     1    2324.0420     44.4136     44.0148        2334.6280     44.4088     43.9940
          2     -45.2568   2446.3201    -24.3731         -45.2467   2456.9123    -24.4093
          3      22.8592     19.3072   2347.1242          22.8265     19.2885   2357.7195
          (    2372.4955    146.1977      0.0330 ) (    2383.0866    146.1773      0.0336 )
   28     1    2640.4697     36.0336    -42.0796        2651.0557     36.0288    -42.1004
          2      41.5852   2432.7404    -21.1776          41.5953   2443.3325    -21.2138
          3     -34.1855    -10.1642   2458.7825         -34.2182    -10.1828   2469.3778
          (    2510.6642    232.6455      0.7417 ) (    2521.2553    232.6669      0.7416 )
   29     1    2352.2388   -125.5245    193.3163        2362.8248   -125.5293    193.2955
          2    -112.8002   2290.5122     15.0734        -112.7901   2301.1043     15.0372
          3     185.2830     79.3888   2497.0116         185.2502     79.3701   2507.6069
          (    2379.9208    503.9424     -0.0223 ) (    2390.5120    503.8917     -0.0223 )
   30     1    2643.9502    -46.4407   -209.7514        2654.5362    -46.4455   -209.7723
          2      26.1261   2519.9993   -127.0282          26.1362   2530.5915   -127.0644
          3    -276.9147   -123.2513   2596.1186        -276.9474   -123.2700   2606.7139
          (    2586.6894    559.1873      0.1650 ) (    2597.2805    559.2574      0.1649 )
   31     1    2462.6850     25.2667    -38.5632        2473.2710     25.2619    -38.5840
          2      29.9453   2416.9386     45.0334          29.9554   2427.5308     44.9972
          3      97.2503    108.9723   2569.1261          97.2175    108.9536   2579.7213
          (    2482.9166    228.8740      0.3562 ) (    2493.5077    228.8326      0.3561 )
   32     1    2543.2911     75.0232     25.9435        2553.8771     75.0184     25.9226
          2      34.5438   2335.6467    -21.2921          34.5539   2346.2389    -21.3283
          3      11.8146     -8.0115   2325.2638          11.7819     -8.0302   2335.8591
          (    2401.4005    253.3654      0.7039 ) (    2411.9917    253.3747      0.7036 )
   33     1    2144.6222    -41.8675     31.2756        2155.2082    -41.8723     31.2548
          2     -23.7275   2195.9964    -36.9052         -23.7174   2206.5885    -36.9413
          3      94.5180    -18.5696   2153.3191          94.4853    -18.5883   2163.9144
          (    2164.6459    161.8153      0.0712 ) (    2175.2370    161.7893      0.0717 )
   34     1    2341.3645     31.3766    -83.7717        2351.9505     31.3717    -83.7925
          2      81.9505   2462.6782    -67.6465          81.9606   2473.2703    -67.6827
          3     -91.4404   -103.1613   2277.5428         -91.4731   -103.1800   2288.1381
          (    2360.5285    326.1574      0.2200 ) (    2371.1196    326.2156      0.2199 )
   35     1    2337.5736     46.7625    -87.8876        2348.1596     46.7577    -87.9085
          2      64.4779   2525.5224    -76.5073          64.4880   2536.1146    -76.5435
          3    -112.1932   -129.5229   2159.6077        -112.2259   -129.5416   2170.2030
          (    2340.9012    478.3116      0.0007 ) (    2351.4924    478.3566      0.0007 )
   36     1    2423.6591    -32.9387     63.2736        2434.2451    -32.9435     63.2528
          2     -21.2196   2337.4871    -11.9328         -21.2095   2348.0793    -11.9689
          3     -24.7863    -40.1604   2256.0105         -24.8190    -40.1791   2266.6057
          (    2339.0522    187.5427      0.0768 ) (    2349.6433    187.5384      0.0766 )
   37     1    2546.6155    -50.5682     44.9897        2557.2015    -50.5730     44.9689
          2     -21.3206   2469.8958      5.3872         -21.3105   2480.4879      5.3510
          3     -20.4958    -36.1923   2460.6954         -20.5285    -36.2110   2471.2906
          (    2492.4022    116.6571      0.6656 ) (    2502.9933    116.6765      0.6645 )
   38     1    2353.4086     12.6488     39.3488        2363.9946     12.6439     39.3280
          2      37.6778   2467.1820     36.8082          37.6879   2477.7742     36.7720
          3      43.2797     52.4468   2570.9028          43.2470     52.4281   2581.4981
          (    2463.8312    253.3732      0.1476 ) (    2474.4223    253.3487      0.1473 )
   39     1    2438.1779     38.9026    -23.4472        2448.7639     38.8978    -23.4681
          2      35.5416   2553.7093    -13.7540          35.5517   2564.3015    -13.7902
          3      45.6479    -47.3451   2695.7531          45.6151    -47.3638   2706.3484
          (    2562.5468    276.2669      0.0306 ) (    2573.1379    276.2844      0.0307 )
   40     1    2618.3605    -16.7687     -4.4950        2628.9465    -16.7735     -4.5158
          2     -23.1190   2557.8100     35.8103         -23.1089   2568.4021     35.7742
          3      19.0713     44.2692   2611.4151          19.0385     44.2505   2622.0103
          (    2595.8619    102.2718     -0.7851 ) (    2606.4530    102.2334     -0.7848 )
   41     1    2636.0154    139.4973     -5.2941        2646.6014    139.4925     -5.3150
          2     123.3448   2688.9020      8.8455         123.3549   2699.4942      8.8093
          3       6.3231     23.4891   2525.4593           6.2903     23.4704   2536.0545
          (    2616.7922    280.4855      0.8575 ) (    2627.3834    280.4839      0.8575 )
   42     1    2342.0036     52.9049    127.2277        2352.5896     52.9001    127.2069
          2      22.0842   2644.9039    129.6678          22.0943   2655.4961    129.6316
          3     133.7257    120.1190   2351.0425         133.6930    120.1003   2361.6377
          (    2445.9833    503.0739      0.1469 ) (    2456.5745    503.0195      0.1470 )
   43     1    2275.4263    -56.6222     84.0566        2286.0123    -56.6270     84.0358
          2     -48.2416   2381.6467    -27.1042         -48.2315   2392.2388    -27.1404
          3      65.6920    -13.1074   2319.4878          65.6593    -13.1260   2330.0831
          (    2325.5203    214.9197     -0.1247 ) (    2336.1114    214.8969     -0.1243 )
   44     1    2678.9924     17.3671     26.7051        2689.5784     17.3623     26.6843
          2     -10.1986   2652.4682     25.0523         -10.1885   2663.0603     25.0162
          3      28.8597     22.9889   2612.8182          28.8270     22.9702   2623.4135
          (    2648.0929     98.2777     -0.2642 ) (    2658.6841     98.2169     -0.2641 )
   45     1    2423.4872    -49.0963    133.4012        2434.0732    -49.1011    133.3804
          2     -61.1965   2271.9061     -3.8801         -61.1864   2282.4982     -3.9163
          3     156.2690     31.3879   2522.8289         156.2363     31.3692   2533.4241
          (    2406.0741    390.4381      0.4032 ) (    2416.6652    390.3945      0.4032 )
   46     1    2387.3084   -177.9075     37.1887        2397.8944   -177.9123     37.1678
          2    -176.1286   2364.9384    -47.4995        -176.1185   2375.5306    -47.5357
          3      50.9974    -57.0606   2109.4769          50.9646    -57.0793   2120.0721
          (    2287.2413    464.9570      0.5670 ) (    2297.8324    464.9539      0.5670 )
   47     1    2612.7369    -46.5377     50.9596        2623.3229    -46.5426     50.9388
          2     -72.3216   2378.9052    -42.7720         -72.3115   2389.4973    -42.8082
          3      60.5201     -8.5526   2583.0615          60.4874     -8.5713   2593.6567
          (    2524.9012    305.2678     -0.1631 ) (    2535.4923    305.2494     -0.1633 )
   48     1    2544.2851     75.8903      7.2905        2554.8711     75.8855      7.2697
          2      41.4215   2378.8581    -45.4696          41.4316   2389.4503    -45.5058
          3      -9.4034     10.1332   2358.8554          -9.4362     10.1146   2369.4506
          (    2427.3329    220.2816      0.7000 ) (    2437.9240    220.2980      0.6997 )
   49     1    2231.7793     38.1277     -8.9723        2242.3653     38.1229     -8.9931
          2      52.5350   2047.8737    -23.4728          52.5451   2058.4659    -23.5090
          3       6.4050    -25.7787   2182.8834           6.3723    -25.7974   2193.4786
          (    2154.1788    209.6161     -0.4531 ) (    2164.7699    209.6271     -0.4531 )
   50     1    2451.6280    -83.2839   -142.2795        2462.2140    -83.2887   -142.3004
          2     -30.9932   2309.5015    156.3138         -30.9831   2320.0937    156.2776
          3    -153.2285     91.6757   2498.6866        -153.2612     91.6570   2509.2819
          (    2419.9387    426.3196      0.5591 ) (    2430.5298    426.3068      0.5593 )
   51     1    2218.7926    -75.8388   -147.5096        2229.3786    -75.8436   -147.5304
          2     -40.6740   2338.6015    111.2788         -40.6639   2349.1937    111.2426
          3    -124.4077     44.3588   2235.3965        -124.4404     44.3401   2245.9918
          (    2264.2636    358.1537      0.0861 ) (    2274.8547    358.1727      0.0859 )
   52     1    2376.0084    -22.0669    107.6850        2386.5944    -22.0717    107.6642
          2       5.0107   2232.2793     -3.3011           5.0208   2242.8714     -3.3373
          3     -57.0896    -52.4596   2257.3272         -57.1223    -52.4783   2267.9225
          (    2288.5383    168.5607      0.3451 ) (    2299.1294    168.5677      0.3444 )
   53     1    2534.2666     -1.6456     92.3403        2544.8526     -1.6504     92.3195
          2     -40.8380   2480.0689     36.8902         -40.8279   2490.6610     36.8540
          3      82.8134     22.0656   2460.3387          82.7807     22.0470   2470.9339
          (    2491.5581    204.4438     -0.0411 ) (    2502.1492    204.3780     -0.0409 )
   54     1    7249.3493     62.1609     22.2411        7259.9353     62.1561     22.2203
          2     106.8317   7575.2225   -371.2752         106.8419   7585.8146   -371.3114
          3      74.3420   -342.6799   7839.8094          74.3093   -342.6985   7850.4047
          (    7554.7938    904.6748      0.5384 ) (    7565.3849    904.7031      0.5385 )
   55     1    7746.5551   -179.0024   -670.3484        7757.1411   -179.0072   -670.3692
          2     -49.0455   6936.1118    -34.1222         -49.0353   6946.7040    -34.1584
          3    -661.5671     59.2544   7365.9008        -661.5998     59.2357   7376.4960
          (    7349.5226   1426.9865      0.8124 ) (    7360.1137   1427.0435      0.8123 )
   56     1    7170.7099    515.3050     89.0273        7181.2959    515.3002     89.0065
          2     411.9468   7824.7020    -42.6432         411.9569   7835.2941    -42.6794
          3      72.4242    -60.5893   6778.6376          72.3914    -60.6080   6789.2329
          (    7258.0165   1332.5554      0.6340 ) (    7268.6076   1332.5473      0.6341 )
   57     1    7532.1566   -545.9662   -225.5170        7542.7426   -545.9710   -225.5378
          2    -611.9901   7832.8459    352.9225        -611.9800   7843.4381    352.8863
          3    -264.4018    245.7647   7273.6741        -264.4345    245.7461   7284.2694
          (    7546.2255   1329.3998      0.9076 ) (    7556.8167   1329.4059      0.9076 )
   58     1    7536.9227    103.3276     71.6429        7547.5087    103.3228     71.6221
          2     127.2176   7333.8134    -38.0099         127.2277   7344.4056    -38.0461
          3      26.8315    -99.3835   7695.5644          26.7987    -99.4021   7706.1596
          (    7522.1002    447.9425     -0.4340 ) (    7532.6913    447.9491     -0.4340 )
   59     1    7795.0327    -98.1979    253.2789        7805.6187    -98.2027    253.2581
          2     -37.7810   7604.8895   -112.6719         -37.7709   7615.4817   -112.7081
          3     245.1634   -180.0222   7803.6727         245.1307   -180.0408   7814.2679
          (    7734.5316    594.2780      0.6513 ) (    7745.1228    594.2736      0.6512 )
   60     1    7227.1504     73.9262     31.8389        7237.7364     73.9214     31.8181
          2     109.7266   7605.9689   -323.1254         109.7367   7616.5610   -323.1616
          3      97.8009   -286.4691   7866.5669          97.7682   -286.4878   7877.1621
          (    7566.5620    895.0189      0.3599 ) (    7577.1532    895.0457      0.3600 )
   61     1    7642.1909   -377.0824   -607.2212        7652.7769   -377.0872   -607.2420
          2    -314.6751   6907.5803      6.2377        -314.6650   6918.1725      6.2015
          3    -555.7665     60.3563   7085.7740        -555.7992     60.3376   7096.3693
          (    7211.8484   1479.4583      0.5664 ) (    7222.4395   1479.5050      0.5663 )
   62     1    7416.1262   -586.1758   -382.0122        7426.7122   -586.1806   -382.0330
          2    -629.5436   7371.1484    314.6528        -629.5334   7381.7405    314.6167
          3    -388.7508    237.6635   7304.2026        -388.7835    237.6448   7314.7978
          (    7363.8257   1466.2817      0.5785 ) (    7374.4168   1466.2934      0.5784 )
   63     1    7355.6302     12.8497     -6.5391        7366.2162     12.8449     -6.5599
          2      59.6175   7120.6638     46.7331          59.6276   7131.2559     46.6969
          3     -17.5847     -0.6022   7563.8804         -17.6174     -0.6208   7574.4757
          (    7346.7248    451.7202     -0.0931 ) (    7357.3159    451.7217     -0.0930 )
   64     1    7440.5953     -1.6297    -25.5917        7451.1813     -1.6345    -25.6125
          2      24.1708   7832.2232    -21.7107          24.1809   7842.8153    -21.7469
          3     -28.0035    -26.6472   7531.9702         -28.0362    -26.6659   7542.5654
          (    7601.5962    401.3504      0.4835 ) (    7612.1874    401.3741      0.4834 )
```

The susceptibility's mean is -1174.2. For a cell of 2055.1 Å³ that is -0.949×10⁻⁶ by volume, so the sample's own field adds −(8π/3) × (-0.949) = 7.95 ppm. Atom 1's tensor without that term has the diagonal -35.45, -0.09, -79.62, whose mean is -38.39. With the term, and averaged over like atoms, O1 has -30.44 ppm. Like atoms differ by at most 0.00 ppm before they are averaged.

| Site | σ₁₁ | σ₂₂ | σ₃₃ | Isotropic |
| --- | --- | --- | --- | --- |
| O1 | -88.7 | -70.7 | 68.0 | -30.4 |
| O2 | -56.4 | -26.7 | 24.2 | -19.6 |
| O3 | -29.8 | -3.0 | 65.2 | 10.8 |
| O4 | -51.3 | -6.4 | 29.8 | -9.3 |
| K1 | 1185.9 | 1201.3 | 1204.3 | 1197.2 |
| K2 | 1161.8 | 1180.9 | 1207.6 | 1183.4 |
| K3 | 1154.8 | 1168.3 | 1184.3 | 1169.1 |
| K4 | 1166.9 | 1184.9 | 1215.5 | 1189.1 |
| K5 | 1186.2 | 1199.6 | 1202.0 | 1195.9 |
| K6 | 1173.2 | 1200.7 | 1220.8 | 1198.2 |
| K7 | 1162.7 | 1181.7 | 1200.9 | 1181.8 |
| K8 | 1172.0 | 1196.0 | 1214.2 | 1194.1 |
| K9 | 1193.0 | 1198.1 | 1213.7 | 1201.6 |
| K10 | 1174.0 | 1183.2 | 1208.8 | 1188.7 |
| K11 | 1164.0 | 1171.3 | 1195.9 | 1177.1 |
| K12 | 1153.0 | 1170.9 | 1187.8 | 1170.5 |
| K13 | 1165.2 | 1177.2 | 1225.7 | 1189.4 |
| K14 | 1163.9 | 1188.8 | 1195.4 | 1182.7 |
| K15 | 1173.1 | 1193.7 | 1204.1 | 1190.3 |
| K16 | 1176.2 | 1195.8 | 1206.3 | 1192.8 |
| Ca1 | 1011.4 | 1019.2 | 1093.2 | 1041.3 |
| Br1 | 2421.4 | 2499.5 | 2558.8 | 2493.2 |
| Br2 | 2351.5 | 2384.6 | 2555.4 | 2430.5 |
| Br3 | 2308.1 | 2394.2 | 2611.9 | 2438.1 |
| Br4 | 2159.6 | 2380.3 | 2545.2 | 2361.7 |
| Br5 | 2027.3 | 2248.2 | 2700.7 | 2325.4 |
| Br6 | 2308.2 | 2378.8 | 2454.4 | 2380.4 |
| Br7 | 2431.0 | 2461.1 | 2663.7 | 2518.6 |
| Br8 | 2134.1 | 2391.6 | 2637.9 | 2387.9 |
| Br9 | 2330.4 | 2563.9 | 2889.6 | 2594.6 |
| Br10 | 2390.1 | 2463.7 | 2618.8 | 2490.9 |
| Br11 | 2312.4 | 2349.9 | 2565.7 | 2409.3 |
| Br12 | 2093.6 | 2168.7 | 2255.4 | 2172.6 |
| Br13 | 2217.3 | 2344.6 | 2543.6 | 2368.5 |
| Br14 | 2109.7 | 2348.7 | 2588.1 | 2348.8 |
| Br15 | 2255.6 | 2342.2 | 2443.2 | 2347.0 |
| Br16 | 2454.9 | 2474.5 | 2571.6 | 2500.4 |
| Br17 | 2351.3 | 2459.4 | 2604.7 | 2471.8 |
| Br18 | 2433.8 | 2567.7 | 2710.0 | 2570.5 |
| Br19 | 2539.3 | 2630.6 | 2641.5 | 2603.8 |
| Br20 | 2524.6 | 2544.6 | 2805.1 | 2624.7 |
| Br21 | 2214.7 | 2429.3 | 2717.8 | 2453.9 |
| Br22 | 2221.6 | 2342.4 | 2436.5 | 2333.5 |
| Br23 | 2602.6 | 2664.7 | 2700.8 | 2656.0 |
| Br24 | 2245.1 | 2361.5 | 2635.5 | 2414.0 |
| Br25 | 2106.6 | 2207.3 | 2571.6 | 2295.2 |
| Br26 | 2371.9 | 2549.4 | 2677.2 | 2532.8 |
| Br27 | 2350.8 | 2383.9 | 2571.1 | 2435.3 |
| Br28 | 2041.5 | 2193.8 | 2251.1 | 2162.1 |
| Br29 | 2254.5 | 2348.4 | 2680.8 | 2427.9 |
| Br30 | 2098.2 | 2262.0 | 2456.4 | 2272.2 |
| Br31 | 2221.9 | 2277.1 | 2390.4 | 2296.5 |
| Br32 | 2395.9 | 2502.3 | 2600.3 | 2499.5 |
| Pb1 | 7191.6 | 7400.3 | 8096.3 | 7562.7 |
| Pb2 | 6837.1 | 6971.1 | 8264.2 | 7357.5 |
| Pb3 | 6740.5 | 6984.3 | 8073.1 | 7266.0 |
| Pb4 | 7090.6 | 7152.0 | 8420.0 | 7554.2 |
| Pb5 | 7273.7 | 7594.8 | 7721.6 | 7530.0 |
| Pb6 | 7509.8 | 7613.5 | 8104.1 | 7742.5 |
| Pb7 | 7180.7 | 7467.1 | 8075.8 | 7574.5 |
| Pb8 | 6619.7 | 6940.5 | 8099.2 | 7219.8 |
| Pb9 | 6780.0 | 7089.1 | 8246.3 | 7371.8 |
| Pb10 | 7121.8 | 7368.7 | 7573.5 | 7354.7 |
| Pb11 | 7441.2 | 7544.9 | 7842.6 | 7609.5 |

The coarser mesh makes the crystal repeat after at least 11.7 Å, with 1 k-points. On it r²SCAN-L's least direct gap is 3.68 eV. VASP's susceptibility, in 10⁻⁶ cm³ per mole of cells, and its tensors, in ppm, are:

```
Approximate magnetic susceptibility, vGv (10^-6 cm^3/mole)
     1      -1153.734614         -0.185499        -13.044739
     2         -0.611072      -1159.394376          9.640213
     3        -12.908214          8.851342      -1087.947743

CSA tensor (J. Mason, Solid State Nucl. Magn. Reson. 2, 285 (1993))
  for chemical shielding  (including the isotropic core contribution)
  BDIR labels direction of applied magnetic field (i.e. B0)
  For BDIR==1, B0 along x-axis, etc.
  Induced field listed along cartesian directions for each BDIR
 ------------------------------------------------------------------------------------------
                 EXCLUDING G=0 CONTRIBUTION              INCLUDING G=0 CONTRIBUTION
 ------------------------------------------------------------------------------------------
  ion  BDIR            X           Y           Z                X           Y           Z
          (   iso_shield        span        skew ) (   iso_shield        span        skew )
 ------------------------------------------------------------------------------------------
    1     1     -29.6534     83.8232      4.8601         -19.2178     83.8278      4.9373
          2      73.2355     -2.1103     -3.7893          73.2608      8.3880     -3.8543
          3     -14.6062    -20.2797    -67.0471         -14.5085    -20.3068    -57.0230
          (     -32.9369    161.1815      0.6458 ) (     -22.6176    161.2495      0.6502 )
    2     1     -37.1179      5.6917     49.3667         -26.6823      5.6963     49.4438
          2      18.6232    -32.2798     26.2580          18.6484    -21.7816     26.1930
          3      43.8040    -11.3634    -18.7865          43.9018    -11.3906     -8.7623
          (     -29.3947     98.7842      0.1723 ) (     -19.0754     98.8811      0.1669 )
    3     1       8.3710      0.6688     26.6308          18.8066      0.6734     26.7079
          2     -26.1450    -30.3892     -1.1311         -26.1198    -19.8910     -1.1961
          3      32.9823      4.8293     64.6164          33.0801      4.8022     74.6406
          (      14.1994    113.0523      0.3637 ) (      24.5187    112.7138      0.3652 )
    4     1      -1.2350      8.1977     35.2286           9.2007      8.2023     35.3057
          2      30.9153    -22.1853     42.9359          30.9405    -11.6871     42.8709
          3      19.0831     11.9760    -40.1251          19.1808     11.9489    -30.1009
          (     -21.1818     93.1653      0.3380 ) (     -10.8624     93.4181      0.3347 )
    5     1    1196.6100      1.1264      3.0979        1207.0456      1.1311      3.1750
          2      -6.7630   1175.5981     -4.5870          -6.7378   1186.0963     -4.6520
          3       5.4854     -4.6158   1190.7641           5.5831     -4.6430   1200.7883
          (    1187.6574     25.5995     -0.1551 ) (    1197.9767     25.5638     -0.1288 )
    6     1    1195.7228     -7.0001      7.3788        1206.1584     -6.9955      7.4559
          2      -3.0542   1155.2952    -23.1919          -3.0290   1165.7934    -23.2569
          3      11.2235    -30.1535   1142.5537          11.3212    -30.1806   1152.5778
          (    1164.5239     78.6806     -0.2992 ) (    1174.8432     78.9857     -0.2994 )
    7     1    1164.1748     -3.9249     -6.0629        1174.6104     -3.9203     -5.9858
          2      -1.9128   1177.5751     -4.8595          -1.8875   1188.0733     -4.9245
          3      -8.1784     -7.0601   1169.3287          -8.0807     -7.0872   1179.3529
          (    1170.3595     23.2921     -0.3259 ) (    1180.6789     23.3531     -0.3061 )
    8     1    1193.2184    -25.5352    -10.2753        1203.6540    -25.5305    -10.1982
          2     -21.8772   1177.7808     22.9515         -21.8519   1188.2790     22.8865
          3     -12.2989     18.1835   1206.7932         -12.2011     18.1563   1216.8174
          (    1192.5974     72.5037      0.1427 ) (    1202.9168     72.1945      0.1427 )
    9     1    1190.1623     -0.5947      0.6590        1200.5979     -0.5901      0.7362
          2      -1.0600   1190.1952     -5.7766          -1.0348   1200.6935     -5.8416
          3      -5.3524     -2.5452   1189.5870          -5.2547     -2.5724   1199.6112
          (    1189.9815      9.5988     -0.2766 ) (    1200.3009      9.6139     -0.3047 )
   10     1    1177.0009      3.3387    -15.1317        1187.4365      3.3433    -15.0546
          2       4.6575   1193.5597      8.7953           4.6828   1204.0580      8.7303
          3     -16.5112      5.9248   1230.7725         -16.4135      5.8977   1240.7967
          (    1200.4444     64.8021      0.2881 ) (    1210.7637     64.3536      0.2816 )
   11     1    1166.8663     11.6657    -14.4742        1177.3019     11.6703    -14.3971
          2      14.2118   1182.3744      0.6178          14.2371   1192.8727      0.5528
          3     -15.1001     -4.6688   1169.1283         -15.0024     -4.6959   1179.1525
          (    1172.7897     42.8743     -0.0725 ) (    1183.1090     42.8922     -0.0620 )
   12     1    1194.9954    -16.1952     -2.3259        1205.4310    -16.1906     -2.2488
          2     -16.8291   1155.1215    -11.7051         -16.8038   1165.6198    -11.7702
          3      -5.5573    -20.6290   1094.8887          -5.4595    -20.6562   1104.9129
          (    1148.3352    110.7599     -0.1484 ) (    1158.6545    111.1479     -0.1520 )
   13     1    1207.6014     -4.2085     -3.8710        1218.0371     -4.2039     -3.7939
          2      -4.8581   1199.4878     -1.9879          -4.8328   1209.9860     -2.0529
          3      -5.5186      4.6979   1196.7648          -5.4209      4.6707   1206.7890
          (    1201.2847     16.2682      0.6748 ) (    1211.6040     16.4669      0.6367 )
   14     1    1169.4458      3.6177    -12.2077        1179.8814      3.6223    -12.1306
          2       1.0006   1181.8888     20.6935           1.0259   1192.3870     20.6285
          3     -13.0802     17.1768   1195.4447         -12.9825     17.1497   1205.4688
          (    1182.2597     51.8281      0.3084 ) (    1192.5791     51.5058      0.3035 )
   15     1    1186.9784    -12.0110      4.4662        1197.4140    -12.0064      4.5433
          2      -2.1497   1168.4433     -5.7718          -2.1245   1178.9415     -5.8368
          3      -0.0252      4.6950   1162.9665           0.0725      4.6678   1172.9907
          (    1172.7961     26.8087      0.7538 ) (    1183.1154     27.2419      0.7221 )
   16     1    1165.3955    -14.5768     -3.8436        1175.8312    -14.5722     -3.7665
          2      -9.3544   1171.6942     -5.8893          -9.3291   1182.1925     -5.9543
          3      -9.5910     -7.8992   1174.9155          -9.4933     -7.9264   1184.9397
          (    1170.6684     29.3590     -0.7808 ) (    1180.9878     29.3863     -0.7537 )
   17     1    1200.0829    -29.3384    -26.0726        1210.5185    -29.3338    -25.9955
          2     -27.8641   1182.6009     27.7205         -27.8389   1193.0991     27.6555
          3     -24.2844     29.2145   1204.3747         -24.1867     29.1874   1214.3988
          (    1195.6862     92.4297      0.6039 ) (    1206.0055     92.1635      0.6057 )
   18     1    1182.4409     -3.8128      1.6354        1192.8765     -3.8082      1.7125
          2      -3.7792   1170.9664    -13.7677          -3.7540   1181.4646    -13.8327
          3      -5.9041    -12.0523   1171.8382          -5.8063    -12.0794   1181.8624
          (    1175.0818     27.2094     -0.8187 ) (    1185.4012     27.3665     -0.8112 )
   19     1    1168.9161     -2.1784     -3.6503        1179.3518     -2.1738     -3.5732
          2       7.0729   1195.3601      8.7319           7.0982   1205.8584      8.6668
          3      -6.1801      1.0122   1206.1815          -6.0824      0.9850   1216.2057
          (    1190.1526     40.4784     -0.2937 ) (    1200.4719     40.0637     -0.3081 )
   20     1    1191.0084     -9.3425     -0.2848        1201.4440     -9.3378     -0.2077
          2     -13.7472   1154.3724    -17.0822         -13.7219   1164.8707    -17.1472
          3      -6.9888    -32.1494   1093.9354          -6.8911    -32.1766   1103.9596
          (    1146.4387    109.7995     -0.3752 ) (    1156.7581    110.1753     -0.3776 )
   21     1    1043.2917     39.3733     -5.4591        1053.7273     39.3779     -5.3820
          2      34.0129   1052.7186     -0.6298          34.0382   1063.2169     -0.6948
          3      -9.6399      4.3888   1022.4086          -9.5422      4.3616   1032.4328
          (    1039.4730     77.4829      0.5414 ) (    1049.7923     77.5210      0.5522 )
   22     1    2598.9246    -61.6061     76.8190        2609.3603    -61.6015     76.8961
          2     -87.9958   2458.6052     91.8714         -87.9706   2469.1035     91.8063
          3      26.9187     36.0645   2402.7003          27.0165     36.0373   2412.7245
          (    2486.7434    300.4439     -0.0638 ) (    2497.0627    300.6712     -0.0634 )
   23     1    2454.3348    -87.4644    -32.2161        2464.7704    -87.4598    -32.1390
          2     -37.2205   2492.9278     -5.5531         -37.1952   2503.4261     -5.6181
          3     -26.0828    -49.5465   2386.5280         -25.9851    -49.5736   2396.5521
          (    2444.5969    182.9758      0.0976 ) (    2454.9162    183.2168      0.0984 )
   24     1    2543.8634    -42.7870     87.8030        2554.2990    -42.7823     87.8802
          2     -99.9303   2331.6336      5.1570         -99.9051   2342.1319      5.0920
          3     111.2125    -21.2206   2729.3766         111.3102    -21.2477   2739.4007
          (    2534.9579    466.9560      0.0926 ) (    2545.2772    466.6246      0.0928 )
   25     1    2265.1183   -188.1304   -194.8790        2275.5540   -188.1258   -194.8019
          2      10.5026   2395.2167     42.4640          10.5278   2405.7149     42.3990
          3     -70.0732     24.0224   2453.2880         -69.9755     23.9952   2463.3122
          (    2371.2077    378.1167     -0.0841 ) (    2381.5270    377.7853     -0.0849 )
   26     1    2226.5078   -134.0708   -308.9902        2236.9435   -134.0662   -308.9130
          2    -107.6092   2320.5054    195.4037        -107.5839   2331.0036    195.3387
          3    -300.5426    121.9732   2481.0229        -300.4449    121.9460   2491.0471
          (    2342.6787    749.0364      0.4379 ) (    2352.9981    748.7501      0.4375 )
   27     1    2385.5142     14.9841     17.0469        2395.9498     14.9888     17.1240
          2     -94.8701   2402.0467    -77.0774         -94.8448   2412.5450    -77.1424
          3      -3.1649     34.3915   2397.0181          -3.0672     34.3644   2407.0422
          (    2394.8597     92.6656      0.1840 ) (    2405.1790     92.6460      0.1934 )
   28     1    2630.3191     23.1935    -38.5069        2640.7547     23.1981    -38.4298
          2      52.7052   2262.2220      5.5317          52.7305   2272.7202      5.4667
          3     -18.8743     -2.7241   2452.7598         -18.7765     -2.7512   2462.7840
          (    2448.4336    380.2798     -0.0006 ) (    2458.7530    380.1883      0.0014 )
   29     1    2408.1646   -162.3223    230.5798        2418.6002   -162.3177    230.6570
          2    -121.3875   2309.9990    -19.2088        -121.3622   2320.4973    -19.2738
          3     196.0434     34.8191   2550.1907         196.1411     34.7919   2560.2149
          (    2422.7848    564.3979      0.1544 ) (    2433.1041    564.2951      0.1546 )
   30     1    2651.3422    -45.1480   -194.5573        2661.7778    -45.1434   -194.4802
          2      30.2771   2529.1726   -145.3862          30.3024   2539.6709   -145.4512
          3    -258.2845   -128.3446   2625.2922        -258.1868   -128.3717   2635.3164
          (    2601.9357    542.1479      0.1706 ) (    2612.2550    542.0231      0.1698 )
   31     1    2463.6077     18.7746     -2.0977        2474.0434     18.7792     -2.0206
          2      38.4894   2403.1842     21.0930          38.5147   2413.6824     21.0280
          3      96.5917     95.0784   2623.8465          96.6895     95.0513   2633.8707
          (    2496.8795    268.1374      0.4928 ) (    2507.1988    267.7496      0.4931 )
   32     1    2789.4833    -60.2951    -90.7928        2799.9190    -60.2905    -90.7157
          2     -96.0684   2405.7179     15.2964         -96.0432   2416.2162     15.2313
          3     -48.9388    -17.3968   2370.2291         -48.8411    -17.4239   2380.2533
          (    2521.8101    461.2117      0.8182 ) (    2532.1295    461.5052      0.8168 )
   33     1    2122.1841    -47.0354      0.5382        2132.6197    -47.0308      0.6153
          2      29.5914   2099.4007    -53.6579          29.6166   2109.8989    -53.7229
          3      71.1215     11.0207   2230.8249          71.2192     10.9936   2240.8491
          (    2150.8032    149.6918      0.7830 ) (    2161.1226    149.3317      0.7845 )
   34     1    2408.6940    -42.0158    -88.7135        2419.1296    -42.0112    -88.6363
          2     -28.3991   2415.0555    -99.5010         -28.3738   2425.5537    -99.5660
          3     -64.0571   -129.2002   2274.5643         -63.9594   -129.2273   2284.5884
          (    2366.1046    300.1049     -0.7236 ) (    2376.4239    300.3147     -0.7236 )
   35     1    2393.0265    -14.6496   -113.4394        2403.4621    -14.6450   -113.3623
          2       7.3722   2559.9307    -88.5804           7.3975   2570.4289    -88.6454
          3     -98.1912   -153.6562   2170.3087         -98.0935   -153.6834   2180.3329
          (    2374.4220    498.5080     -0.3079 ) (    2384.7413    498.8527     -0.3079 )
   36     1    2459.3038    -34.3707     78.0785        2469.7394    -34.3661     78.1556
          2     -30.8285   2309.9547    -72.6988         -30.8033   2320.4529    -72.7638
          3     -10.6770    -91.7065   2209.8016         -10.5793    -91.7336   2219.8258
          (    2326.3534    313.6361     -0.1251 ) (    2336.6727    314.0031     -0.1259 )
   37     1    2604.1549    -92.9617     69.5520        2614.5905    -92.9571     69.6291
          2     -30.8459   2431.8794    -42.8457         -30.8207   2442.3777    -42.9107
          3      -9.3353    -78.8223   2365.7110          -9.2376    -78.8494   2375.7352
          (    2467.2484    303.4113      0.2742 ) (    2477.5678    303.7506      0.2732 )
   38     1    2382.4197     -1.0910     28.1076        2392.8553     -1.0864     28.1848
          2      52.6675   2511.4847     77.1525          52.6928   2521.9829     77.0874
          3      29.5927     76.7548   2509.2487          29.6904     76.7277   2519.2729
          (    2467.7177    219.0829      0.4685 ) (    2478.0370    218.9378      0.4689 )
   39     1    2546.9681     11.1015    -33.5476        2557.4037     11.1061    -33.4705
          2     -44.1635   2549.1104    -24.1444         -44.1382   2559.6086    -24.2094
          3     -28.7286    -31.1472   2700.3770         -28.6308    -31.1744   2710.4012
          (    2598.8185    188.3149      0.5452 ) (    2609.1378    187.8764      0.5443 )
   40     1    2724.6065    -56.9610     83.6722        2735.0421    -56.9564     83.7493
          2     -84.6934   2624.6213     17.7519         -84.6681   2635.1195     17.6868
          3     105.1608     31.1868   2822.1472         105.2585     31.1597   2832.1714
          (    2723.7917    311.6439      0.0218 ) (    2734.1110    311.4217      0.0222 )
   41     1    2668.1678    116.2479    -24.2192        2678.6034    116.2525    -24.1420
          2     121.0153   2687.9569     35.5358         121.0405   2698.4551     35.4708
          3     -17.5575     57.8222   2515.8927         -17.4598     57.7950   2525.9169
          (    2624.0058    313.7632      0.3387 ) (    2634.3251    314.0176      0.3392 )
   42     1    2345.8862     70.7730    132.0707        2356.3218     70.7776    132.1478
          2      48.9691   2629.1746     97.7673          48.9944   2639.6728     97.7023
          3     151.7560     70.2012   2385.6686         151.8537     70.1741   2395.6928
          (    2453.5765    466.0083      0.0211 ) (    2463.8958    466.2576      0.0208 )
   43     1    2281.3526   -130.6346     63.2574        2291.7883   -130.6300     63.3345
          2     -75.7897   2410.5373    -35.4291         -75.7644   2421.0355    -35.4941
          3      88.6075     79.6137   2136.4299          88.7052     79.5865   2146.4540
          (    2276.1066    377.7265      0.0591 ) (    2286.4259    378.1234      0.0584 )
   44     1    2716.6771      3.8240      5.4757        2727.1127      3.8287      5.5528
          2      -2.0829   2521.9560     78.1672          -2.0576   2532.4542     78.1022
          3      22.8661     60.7092   2585.9337          22.9638     60.6821   2595.9579
          (    2608.1889    241.3265     -0.2544 ) (    2618.5082    241.3799     -0.2517 )
   45     1    2569.8399   -129.1257    184.3476        2580.2756   -129.1211    184.4247
          2    -154.9373   2410.3093    -18.4208        -154.9121   2420.8075    -18.4858
          3     152.4756     62.6859   2620.4620         152.5733     62.6588   2630.4862
          (    2533.5371    494.1230      0.0275 ) (    2543.8564    494.0377      0.0282 )
   46     1    2360.9734   -142.0649     54.7050        2371.4091   -142.0602     54.7821
          2    -130.5044   2347.6349    -68.1436        -130.4791   2358.1331    -68.2086
          3      51.6243    -77.9471   1932.9226          51.7221    -77.9742   1942.9467
          (    2213.8436    586.3443     -0.0248 ) (    2224.1630    586.8040     -0.0256 )
   47     1    2624.4651    -52.9365     72.1731        2634.9007    -52.9319     72.2502
          2     -75.6954   2334.3710    -88.0309         -75.6701   2344.8693    -88.0959
          3      85.7379    -45.9313   2627.7873          85.8356    -45.9584   2637.8114
          (    2528.8745    414.6457     -0.1323 ) (    2539.1938    414.5006     -0.1311 )
   48     1    2774.4073    -72.8403    -81.5043        2784.8429    -72.8357    -81.4272
          2    -106.2038   2372.0984     15.7099        -106.1786   2382.5967     15.6449
          3     -55.4029     31.6895   2405.6062         -55.3051     31.6623   2415.6304
          (    2517.3706    455.1292      0.8094 ) (    2527.6900    455.0223      0.8111 )
   49     1    2375.4928     63.0001    -33.0059        2385.9285     63.0047    -32.9288
          2    -152.7860   2329.2919    -28.3116        -152.7607   2339.7901    -28.3766
          3       9.1931      5.7771   2291.2086           9.2909      5.7499   2301.2328
          (    2331.9978    123.2903      0.4577 ) (    2342.3171    123.5296      0.4565 )
   50     1    2439.8494   -103.4406   -147.9703        2450.2850   -103.4360   -147.8932
          2     -33.9090   2320.4193    207.2043         -33.8837   2330.9176    207.1393
          3    -160.9562    128.1644   2557.4239        -160.8585    128.1373   2567.4481
          (    2439.2309    506.5206      0.5554 ) (    2449.5502    506.1866      0.5551 )
   51     1    2210.7534    -33.1177   -111.7250        2221.1891    -33.1131   -111.6478
          2     -39.3904   2249.9108    104.0933         -39.3651   2260.4091    104.0283
          3    -115.2157     95.4216   2149.7262        -115.1180     95.3945   2159.7503
          (    2203.4635    326.4789      0.0699 ) (    2213.7828    326.4584      0.0686 )
   52     1    2423.4632    -29.3638    131.6589        2433.8988    -29.3592    131.7360
          2      -3.4854   2188.3034    -55.8606          -3.4602   2198.8016    -55.9256
          3     -44.6879    -56.8535   2210.1479         -44.5902    -56.8806   2220.1720
          (    2273.9715    294.1049      0.2867 ) (    2284.2908    294.3147      0.2871 )
   53     1    2574.2376    -25.4102    111.0393        2584.6732    -25.4056    111.1164
          2     -30.1203   2476.8555     -0.0401         -30.0950   2487.3537     -0.1051
          3      89.8507     -1.0046   2492.7226          89.9484     -1.0317   2502.7467
          (    2514.6052    224.2940      0.4917 ) (    2524.9246    224.5557      0.4897 )
   54     1    7243.3945     68.4789     29.9799        7253.8301     68.4836     30.0570
          2     113.0893   7562.5935   -359.8989         113.1146   7573.0917   -359.9639
          3      64.4793   -302.7208   7881.7267          64.5770   -302.7480   7891.7509
          (    7562.5716    907.2485      0.4879 ) (    7572.8909    907.0909      0.4878 )
   55     1    7752.8823   -187.2328   -673.1159        7763.3179   -187.2282   -673.0388
          2     -57.3562   6940.7454    -52.4367         -57.3309   6951.2436    -52.5017
          3    -657.2628     53.1608   7409.1062        -657.1651     53.1336   7419.1304
          (    7367.5780   1438.2820      0.7858 ) (    7377.8973   1438.1365      0.7857 )
   56     1    7159.6247    492.2427    100.2683        7170.0603    492.2473    100.3454
          2     400.4080   7842.1161      2.7298         400.4333   7852.6143      2.6648
          3      67.1438     -1.2978   6899.7375          67.2415     -1.3250   6909.7617
          (    7300.4928   1222.5399      0.7468 ) (    7310.8121   1222.9564      0.7464 )
   57     1    7559.1866   -555.6483   -204.7276        7569.6222   -555.6437   -204.6505
          2    -650.3170   7847.4853    359.9493        -650.2917   7857.9836    359.8843
          3    -270.3689    244.6863   7249.8383        -270.2712    244.6592   7259.8625
          (    7552.1701   1363.4594      0.9369 ) (    7562.4894   1363.3528      0.9374 )
   58     1    7552.4308     90.6219     94.8514        7562.8665     90.6266     94.9285
          2     155.4983   7374.5008    -11.9879         155.5236   7384.9990    -12.0529
          3     -46.7396    -96.6251   7688.9601         -46.6419    -96.6522   7698.9843
          (    7538.6306    395.6753     -0.5805 ) (    7548.9499    395.2920     -0.5821 )
   59     1    7752.7063    -70.0123    229.3842        7763.1419    -70.0077    229.4613
          2     -18.8771   7659.7322    -71.6925         -18.8518   7670.2304    -71.7575
          3     224.8067   -153.7550   7784.5074         224.9044   -153.7821   7794.5316
          (    7732.3153    507.8540      0.5275 ) (    7742.6346    508.0365      0.5262 )
   60     1    7283.3293    117.0647     35.7127        7293.7649    117.0693     35.7899
          2      69.8614   7567.4535   -350.7823          69.8867   7577.9518   -350.8473
          3      69.2676   -242.7408   7910.5415          69.3654   -242.7679   7920.5657
          (    7587.1081    863.1414      0.4386 ) (    7597.4275    862.9635      0.4384 )
   61     1    7651.0925   -390.9591   -617.7745        7661.5282   -390.9545   -617.6974
          2    -314.9766   6911.1473     12.6513        -314.9514   6921.6455     12.5863
          3    -593.5506     25.1593   7158.5326        -593.4529     25.1321   7168.5567
          (    7240.2575   1523.7310      0.5245 ) (    7250.5768   1523.6180      0.5244 )
   62     1    7443.6777   -597.7632   -367.3624        7454.1133   -597.7585   -367.2853
          2    -658.3204   7362.1497    333.6606        -658.2951   7372.6480    333.5956
          3    -390.8369    235.3394   7289.7772        -390.7392    235.3123   7299.8014
          (    7365.2015   1495.3187      0.5953 ) (    7375.5209   1495.1316      0.5956 )
   63     1    7361.9728     16.2187     21.5346        7372.4085     16.2233     21.6117
          2      94.6155   7182.1721     35.4497          94.6408   7192.6703     35.3847
          3     -81.5177    -31.9536   7569.4591         -81.4199    -31.9808   7579.4832
          (    7371.2013    407.5833     -0.0175 ) (    7381.5207    407.1041     -0.0186 )
   64     1    7447.6869      2.7980    -22.3619        7458.1226      2.8026    -22.2848
          2      17.6754   7847.5804    -18.3665          17.7007   7858.0786    -18.4315
          3      -9.1942    -58.3164   7488.7229          -9.0965    -58.3436   7498.7471
          (    7594.6634    409.6753      0.7686 ) (    7604.9827    409.7326      0.7707 )
```

The susceptibility's mean is -1133.7. For a cell of 2055.1 Å³ that is -0.916×10⁻⁶ by volume, so the sample's own field adds −(8π/3) × (-0.916) = 7.67 ppm. Atom 1's tensor without that term has the diagonal -29.65, -2.11, -67.05, whose mean is -32.94. With the term, and averaged over like atoms, O1 has -25.26 ppm. Like atoms differ by at most 0.00 ppm before they are averaged.

| Site | σ₁₁ | σ₂₂ | σ₃₃ | Isotropic |
| --- | --- | --- | --- | --- |
| O1 | -88.4 | -60.2 | 72.8 | -25.3 |
| O2 | -68.4 | -27.2 | 30.5 | -21.7 |
| O3 | -27.6 | 8.2 | 85.1 | 21.9 |
| O4 | -55.0 | -23.9 | 38.4 | -13.5 |
| K1 | 1182.0 | 1196.4 | 1207.6 | 1195.3 |
| K2 | 1128.7 | 1180.1 | 1207.8 | 1172.2 |
| K3 | 1165.2 | 1180.4 | 1188.5 | 1178.0 |
| K4 | 1165.9 | 1196.8 | 1238.1 | 1200.3 |
| K5 | 1192.3 | 1198.7 | 1202.0 | 1197.7 |
| K6 | 1179.0 | 1202.1 | 1243.3 | 1208.1 |
| K7 | 1158.6 | 1181.3 | 1201.5 | 1180.5 |
| K8 | 1097.6 | 1161.6 | 1208.8 | 1156.0 |
| K9 | 1202.5 | 1205.5 | 1219.0 | 1209.0 |
| K10 | 1166.8 | 1184.7 | 1218.3 | 1189.9 |
| K11 | 1170.1 | 1173.9 | 1197.4 | 1180.5 |
| K12 | 1159.9 | 1185.7 | 1189.4 | 1178.3 |
| K13 | 1166.6 | 1184.8 | 1258.7 | 1203.4 |
| K14 | 1165.3 | 1190.2 | 1192.8 | 1182.8 |
| K15 | 1175.8 | 1201.9 | 1215.8 | 1197.8 |
| K16 | 1092.1 | 1168.0 | 1202.3 | 1154.1 |
| Ca1 | 1015.5 | 1032.9 | 1093.0 | 1047.1 |
| Br1 | 2340.9 | 2500.7 | 2641.6 | 2494.4 |
| Br2 | 2363.6 | 2446.3 | 2546.9 | 2452.3 |
| Br3 | 2316.5 | 2528.2 | 2783.2 | 2542.6 |
| Br4 | 2184.6 | 2389.6 | 2562.4 | 2378.9 |
| Br5 | 2030.6 | 2241.2 | 2779.3 | 2350.4 |
| Br6 | 2359.2 | 2396.5 | 2451.9 | 2402.5 |
| Br7 | 2266.1 | 2455.9 | 2646.3 | 2456.1 |
| Br8 | 2162.9 | 2401.4 | 2727.2 | 2430.5 |
| Br9 | 2353.9 | 2579.0 | 2896.0 | 2609.6 |
| Br10 | 2392.7 | 2460.6 | 2660.4 | 2504.6 |
| Br11 | 2361.5 | 2403.8 | 2823.1 | 2529.5 |
| Br12 | 2103.3 | 2119.4 | 2252.7 | 2158.5 |
| Br13 | 2187.4 | 2446.2 | 2487.7 | 2373.8 |
| Br14 | 2107.1 | 2433.3 | 2605.9 | 2382.1 |
| Br15 | 2170.4 | 2347.2 | 2484.5 | 2334.0 |
| Br16 | 2336.9 | 2447.3 | 2640.7 | 2474.9 |
| Br17 | 2383.1 | 2441.2 | 2601.9 | 2475.4 |
| Br18 | 2529.6 | 2572.4 | 2717.5 | 2606.5 |
| Br19 | 2576.9 | 2729.2 | 2888.3 | 2731.5 |
| Br20 | 2492.4 | 2596.2 | 2806.4 | 2631.7 |
| Br21 | 2229.7 | 2458.0 | 2696.0 | 2461.3 |
| Br22 | 2098.4 | 2276.4 | 2476.5 | 2283.8 |
| Br23 | 2485.1 | 2636.1 | 2726.4 | 2615.9 |
| Br24 | 2296.5 | 2536.6 | 2790.6 | 2541.2 |
| Br25 | 1925.6 | 2226.5 | 2512.4 | 2221.5 |
| Br26 | 2320.2 | 2554.7 | 2734.8 | 2536.5 |
| Br27 | 2359.0 | 2402.0 | 2814.1 | 2525.0 |
| Br28 | 2287.3 | 2320.9 | 2410.9 | 2339.7 |
| Br29 | 2240.7 | 2353.2 | 2746.8 | 2446.9 |
| Br30 | 2051.6 | 2203.7 | 2378.1 | 2211.1 |
| Br31 | 2148.5 | 2253.5 | 2442.9 | 2281.6 |
| Br32 | 2428.3 | 2485.6 | 2652.9 | 2522.3 |
| Pb1 | 7190.5 | 7422.7 | 8097.5 | 7570.2 |
| Pb2 | 6844.5 | 6998.6 | 8282.6 | 7375.3 |
| Pb3 | 6848.8 | 7003.9 | 8071.8 | 7308.2 |
| Pb4 | 7091.2 | 7133.8 | 8454.5 | 7559.8 |
| Pb5 | 7310.3 | 7623.0 | 7705.6 | 7546.3 |
| Pb6 | 7530.5 | 7650.9 | 8038.6 | 7740.0 |
| Pb7 | 7226.4 | 7468.7 | 8089.3 | 7594.8 |
| Pb8 | 6619.3 | 6981.6 | 8142.9 | 7247.9 |
| Pb9 | 6773.7 | 7076.0 | 8268.9 | 7372.9 |
| Pb10 | 7174.1 | 7381.4 | 7581.2 | 7378.9 |
| Pb11 | 7450.1 | 7497.1 | 7859.8 | 7602.3 |

| Site | Atoms | Isotropic shielding (ppm) | Span (ppm) | Skew |
| --- | --- | --- | --- | --- |
| O1 | 1 | -30.4 ± 5.2 | 156.7 ± 4.5 | +0.77 |
| O2 | 1 | -19.6 ± 2.1 | 80.6 ± 18.3 | +0.26 |
| O3 | 1 | 10.8 ± 11.1 | 95.0 ± 17.7 | +0.43 |
| O4 | 1 | -9.3 ± 4.2 | 81.1 ± 12.3 | -0.11 |
| K1 | 1 | 1197.2 ± 1.8 | 18.4 ± 7.2 | -0.67 |
| K2 | 1 | 1183.4 ± 11.2 | 45.8 ± 33.2 | +0.16 |
| K3 | 1 | 1169.1 ± 8.9 | 29.5 ± 6.2 | +0.09 |
| K4 | 1 | 1189.1 ± 11.2 | 48.6 ± 23.6 | +0.26 |
| K5 | 1 | 1195.9 ± 1.7 | 15.7 ± 6.1 | -0.70 |
| K6 | 1 | 1198.2 ± 9.9 | 47.7 ± 16.7 | -0.16 |
| K7 | 1 | 1181.8 ± 1.3 | 38.2 ± 4.7 | +0.00 |
| K8 | 1 | 1194.1 ± 38.1 | 42.2 ± 69.0 | -0.14 |
| K9 | 1 | 1201.6 ± 7.4 | 20.6 ± 4.1 | +0.51 |
| K10 | 1 | 1188.7 ± 1.3 | 34.7 ± 16.7 | +0.47 |
| K11 | 1 | 1177.1 ± 3.4 | 31.9 ± 4.7 | +0.54 |
| K12 | 1 | 1170.5 ± 7.8 | 34.8 ± 5.4 | -0.03 |
| K13 | 1 | 1189.4 ± 14.0 | 60.6 ± 31.6 | +0.60 |
| K14 | 1 | 1182.7 ± 0.1 | 31.4 ± 4.0 | -0.58 |
| K15 | 1 | 1190.3 ± 7.5 | 31.1 ± 9.0 | -0.33 |
| K16 | 1 | 1192.8 ± 38.6 | 30.1 ± 80.1 | -0.30 |
| Ca1 | 1 | 1041.3 ± 5.9 | 81.8 ± 4.3 | +0.81 |
| Br1 | 1 | 2493.2 ± 1.2 | 137.3 ± 163.4 | -0.14 |
| Br2 | 1 | 2430.5 ± 21.8 | 203.9 ± 20.6 | +0.68 |
| Br3 | 1 | 2438.1 ± 104.6 | 303.8 ± 162.9 | +0.43 |
| Br4 | 1 | 2361.7 ± 17.2 | 385.6 ± 7.8 | -0.14 |
| Br5 | 1 | 2325.4 ± 25.0 | 673.4 ± 75.3 | +0.34 |
| Br6 | 1 | 2380.4 ± 22.1 | 146.2 ± 53.5 | +0.03 |
| Br7 | 1 | 2518.6 ± 62.5 | 232.6 ± 147.6 | +0.74 |
| Br8 | 1 | 2387.9 ± 42.6 | 503.9 ± 60.4 | -0.02 |
| Br9 | 1 | 2594.6 ± 15.0 | 559.3 ± 17.2 | +0.16 |
| Br10 | 1 | 2490.9 ± 13.7 | 228.8 ± 38.9 | +0.36 |
| Br11 | 1 | 2409.3 ± 120.1 | 253.4 ± 208.2 | +0.70 |
| Br12 | 1 | 2172.6 ± 14.1 | 161.8 ± 12.5 | +0.07 |
| Br13 | 1 | 2368.5 ± 5.3 | 326.2 ± 25.9 | +0.22 |
| Br14 | 1 | 2348.8 ± 33.2 | 478.4 ± 20.5 | +0.00 |
| Br15 | 1 | 2347.0 ± 13.0 | 187.6 ± 126.5 | +0.08 |
| Br16 | 1 | 2500.4 ± 25.4 | 116.7 ± 187.1 | +0.66 |
| Br17 | 1 | 2471.8 ± 3.6 | 253.3 ± 34.4 | +0.15 |
| Br18 | 1 | 2570.5 ± 36.0 | 276.3 ± 88.4 | +0.03 |
| Br19 | 1 | 2603.8 ± 127.7 | 102.2 ± 209.2 | -0.79 |
| Br20 | 1 | 2624.7 ± 6.9 | 280.5 ± 33.5 | +0.86 |
| Br21 | 1 | 2453.9 ± 7.3 | 503.0 ± 36.8 | +0.15 |
| Br22 | 1 | 2333.5 ± 49.7 | 214.9 ± 163.2 | -0.12 |
| Br23 | 1 | 2656.0 ± 40.2 | 98.2 ± 143.2 | -0.26 |
| Br24 | 1 | 2414.0 ± 127.2 | 390.4 ± 103.7 | +0.40 |
| Br25 | 1 | 2295.2 ± 73.7 | 465.0 ± 121.9 | +0.57 |
| Br26 | 1 | 2532.8 ± 3.7 | 305.2 ± 109.3 | -0.16 |
| Br27 | 1 | 2435.3 ± 89.8 | 220.3 ± 234.7 | +0.70 |
| Br28 | 1 | 2162.1 ± 177.5 | 209.6 ± 86.0 | -0.45 |
| Br29 | 1 | 2427.9 ± 19.0 | 426.3 ± 79.9 | +0.56 |
| Br30 | 1 | 2272.2 ± 61.1 | 358.2 ± 31.7 | +0.09 |
| Br31 | 1 | 2296.5 ± 14.8 | 168.6 ± 125.8 | +0.34 |
| Br32 | 1 | 2499.5 ± 22.8 | 204.4 ± 20.2 | -0.04 |
| Pb1 | 1 | 7562.7 ± 7.5 | 904.7 ± 2.4 | +0.54 |
| Pb2 | 1 | 7357.5 ± 17.8 | 1427.0 ± 11.1 | +0.81 |
| Pb3 | 1 | 7266.0 ± 42.2 | 1332.6 ± 109.6 | +0.63 |
| Pb4 | 1 | 7554.2 ± 5.7 | 1329.4 ± 33.9 | +0.91 |
| Pb5 | 1 | 7530.0 ± 16.3 | 447.9 ± 52.7 | -0.43 |
| Pb6 | 1 | 7742.5 ± 2.5 | 594.3 ± 86.2 | +0.65 |
| Pb7 | 1 | 7574.5 ± 20.3 | 895.1 ± 32.1 | +0.36 |
| Pb8 | 1 | 7219.8 ± 28.1 | 1479.5 ± 44.1 | +0.57 |
| Pb9 | 1 | 7371.8 ± 1.1 | 1466.3 ± 28.9 | +0.58 |
| Pb10 | 1 | 7354.7 ± 24.2 | 451.7 ± 44.6 | -0.09 |
| Pb11 | 1 | 7609.5 ± 7.2 | 401.4 ± 8.3 | +0.48 |

### K16CaPb11Br32O4, polymorph F1, ordering F1-40

Within 0.02 Å its space group is P1, and its cell of 64 atoms has these vectors in Å, which fix x, y and z: a₁ = (11.6373, 0.0000, 0.0000); a₂ = (-5.1797, 10.6640, 0.0000); a₃ = (-3.6591, -4.3972, 16.3207). Each atom's number in VASP's tables for this cell (a supercell has its own), its site and its fractional coordinates are:

```
  1 O1    0.52916 0.59372 0.97976
  2 O2    0.42662 0.40928 0.56683
  3 O3    0.53599 0.59701 0.48392
  4 O4    0.42623 0.40976 0.06665
  5 K1    0.62692 0.08660 0.62097
  6 K2    0.32313 0.55666 0.84622
  7 K3    0.87816 0.72527 0.71657
  8 K4    0.86129 0.46813 0.35068
  9 K5    0.71711 0.98811 0.33552
 10 K6    0.16767 0.81576 0.99591
 11 K7    0.13842 0.23373 0.97195
 12 K8    0.99610 0.46724 0.61306
 13 K9    0.62176 0.08490 0.12184
 14 K10   0.32926 0.56029 0.34930
 15 K11   0.88043 0.72743 0.21528
 16 K12   0.86368 0.46361 0.85092
 17 K13   0.71487 0.98977 0.83355
 18 K14   0.17060 0.81626 0.50019
 19 K15   0.14191 0.23028 0.47109
 20 K16   0.00047 0.48001 0.11498
 21 Ca1   0.02447 0.13318 0.68710
 22 Br1   0.75681 0.89393 0.65221
 23 Br2   0.11702 0.67826 0.29921
 24 Br3   0.92715 0.24360 0.29245
 25 Br4   0.37376 0.11037 0.01667
 26 Br5   0.40590 0.84574 0.19453
 27 Br6   0.16863 0.53324 0.98325
 28 Br7   0.87179 0.14868 0.53532
 29 Br8   0.13257 0.96497 0.65952
 30 Br9   0.49057 0.86952 0.93185
 31 Br10  0.60804 0.60002 0.28950
 32 Br11  0.72214 0.40165 0.15507
 33 Br12  0.28140 0.24965 0.83502
 34 Br13  0.58875 0.19397 0.31963
 35 Br14  0.58756 0.19456 0.82135
 36 Br15  0.21646 0.39088 0.16578
 37 Br16  0.86724 0.62793 0.51867
 38 Br17  0.74561 0.88668 0.14814
 39 Br18  0.11510 0.67720 0.79503
 40 Br19  0.92895 0.24259 0.79113
 41 Br20  0.96954 0.92360 0.89013
 42 Br21  0.97153 0.92142 0.38834
 43 Br22  0.17062 0.53018 0.48460
 44 Br23  0.86436 0.16107 0.03261
 45 Br24  0.14049 0.94900 0.16368
 46 Br25  0.49670 0.86839 0.43724
 47 Br26  0.60379 0.60034 0.78738
 48 Br27  0.72264 0.40108 0.65629
 49 Br28  0.28964 0.25589 0.33521
 50 Br29  0.39888 0.85239 0.68811
 51 Br30  0.37614 0.11049 0.51671
 52 Br31  0.21180 0.37722 0.66510
 53 Br32  0.86127 0.62748 0.01465
 54 Pb1   0.44581 0.31998 0.16938
 55 Pb2   0.53688 0.40203 0.97637
 56 Pb3   0.70629 0.76657 0.47082
 57 Pb4   0.44772 0.60886 0.08709
 58 Pb5   0.33444 0.96940 0.31502
 59 Pb6   0.02368 0.13415 0.18279
 60 Pb7   0.44355 0.31631 0.66816
 61 Pb8   0.54065 0.40390 0.47795
 62 Pb9   0.69894 0.76286 0.96645
 63 Pb10  0.44937 0.60871 0.58876
 64 Pb11  0.33194 0.97371 0.81283
```

| Site | Atoms in the cell | Neighbours (within 1.2 times either atom's nearest, as they are or scaled by covalent radii, with no atom but hydrogen between; a cation among anions lists only those) |
| --- | --- | --- |
| O1 | 1 | 3 Pb at 2.20–2.31 Å; 1 K at 2.78 Å; 4 Br at 3.61–3.67 Å |
| O2 | 1 | 3 Pb at 2.21–2.24 Å; 1 K at 2.97 Å; 3 Br at 3.23–3.51 Å |
| O3 | 1 | 3 Pb at 2.20–2.30 Å; 1 K at 2.80 Å; 3 Br at 3.61–3.63 Å |
| O4 | 1 | 3 Pb at 2.21–2.24 Å; 1 K at 2.98 Å; 3 Br at 3.22–3.51 Å |
| K1 | 1 | 8 Br at 3.24–3.72 Å |
| K2 | 1 | 1 O at 2.78 Å; 6 Br at 3.17–3.47 Å |
| K3 | 1 | 7 Br at 3.10–3.53 Å |
| K4 | 1 | 6 Br at 3.17–3.54 Å; 1 Br at 3.93 Å |
| K5 | 1 | 7 Br at 3.26–3.44 Å; 1 Br at 4.11 Å |
| K6 | 1 | 6 Br at 3.17–3.44 Å; 1 Br at 3.79 Å |
| K7 | 1 | 1 O at 2.98 Å; 7 Br at 3.15–3.63 Å |
| K8 | 1 | 6 Br at 3.15–3.34 Å |
| K9 | 1 | 8 Br at 3.23–3.65 Å |
| K10 | 1 | 1 O at 2.80 Å; 6 Br at 3.17–3.47 Å |
| K11 | 1 | 7 Br at 3.13–3.47 Å |
| K12 | 1 | 6 Br at 3.14–3.46 Å; 1 Br at 4.04 Å |
| K13 | 1 | 7 Br at 3.25–3.50 Å; 1 Br at 4.12 Å |
| K14 | 1 | 7 Br at 3.18–3.57 Å |
| K15 | 1 | 1 O at 2.97 Å; 7 Br at 3.17–3.61 Å |
| K16 | 1 | 6 Br at 3.14–3.34 Å |
| Ca1 | 1 | 6 Br at 2.76–3.10 Å |
| Br1 | 1 | 1 Ca at 3.02 Å; 1 Pb at 3.10 Å; 3 K at 3.10–3.39 Å; 1 Pb at 3.49 Å |
| Br2 | 1 | 5 K at 3.16–3.43 Å; 1 Pb at 3.20 Å |
| Br3 | 1 | 1 Pb at 2.84 Å; 2 K at 3.17–3.26 Å; 2 K at 3.61–3.62 Å |
| Br4 | 1 | 3 Pb at 3.05–3.51 Å; 2 K at 3.17–3.23 Å; 1 O at 3.28 Å; 1 K at 3.63 Å |
| Br5 | 1 | 1 Pb at 2.85 Å; 3 K at 3.42–3.79 Å; 1 Pb at 3.43 Å |
| Br6 | 1 | 1 Pb at 3.02 Å; 5 K at 3.24–3.46 Å |
| Br7 | 1 | 1 Ca at 2.92 Å; 4 K at 3.33–3.37 Å |
| Br8 | 1 | 1 Ca at 2.82 Å; 1 Pb at 3.09 Å; 2 K at 3.28–3.53 Å |
| Br9 | 1 | 2 Pb at 3.18–3.20 Å; 3 K at 3.27–3.44 Å; 1 O at 3.67 Å |
| Br10 | 1 | 2 Pb at 3.14 Å; 2 K at 3.47 Å; 1 O at 3.63 Å; 1 Pb at 3.64 Å; 2 K at 3.93–4.11 Å |
| Br11 | 1 | 1 Pb at 3.00 Å; 4 K at 3.21–3.36 Å; 1 Pb at 3.38 Å; 1 O at 3.51 Å |
| Br12 | 1 | 1 Pb at 3.02 Å; 1 Ca at 3.10 Å; 2 K at 3.15–3.43 Å; 1 Pb at 3.55 Å; 1 Br at 3.59 Å |
| Br13 | 1 | 1 Pb at 2.97 Å; 3 K at 3.27–3.65 Å |
| Br14 | 1 | 1 Pb at 2.94 Å; 2 K at 3.27–3.36 Å; 1 K at 3.72 Å |
| Br15 | 1 | 2 Pb at 2.99–3.12 Å; 3 K at 3.14–3.33 Å; 1 O at 3.22 Å; 1 Pb at 3.49 Å |
| Br16 | 1 | 2 Pb at 3.05–3.40 Å; 4 K at 3.21–3.42 Å; 1 O at 3.62 Å |
| Br17 | 1 | 3 Pb at 3.11–3.39 Å; 3 K at 3.13–3.44 Å; 1 O at 3.66 Å |
| Br18 | 1 | 5 K at 3.13–3.44 Å; 1 Pb at 3.23 Å |
| Br19 | 1 | 1 Ca at 2.76 Å; 4 K at 3.14–3.59 Å |
| Br20 | 1 | 4 K at 3.20–3.42 Å; 1 Pb at 3.53 Å |
| Br21 | 1 | 4 K at 3.17–3.46 Å; 1 Pb at 3.54 Å |
| Br22 | 1 | 1 Pb at 3.01 Å; 5 K at 3.24–3.54 Å |
| Br23 | 1 | 1 Pb at 3.00 Å; 4 K at 3.34–3.39 Å |
| Br24 | 1 | 2 Pb at 2.98–3.06 Å; 2 K at 3.25–3.42 Å |
| Br25 | 1 | 2 Pb at 3.15–3.23 Å; 3 K at 3.23–3.37 Å; 1 O at 3.61 Å |
| Br26 | 1 | 2 Pb at 3.10–3.17 Å; 2 K at 3.45–3.47 Å; 1 Pb at 3.56 Å; 1 O at 3.61 Å; 2 K at 4.04–4.12 Å |
| Br27 | 1 | 1 Pb at 3.01 Å; 4 K at 3.21–3.34 Å; 1 Pb at 3.37 Å; 1 O at 3.51 Å |
| Br28 | 1 | 2 Pb at 3.00–3.20 Å; 2 K at 3.17–3.40 Å |
| Br29 | 1 | 1 Pb at 2.86 Å; 3 K at 3.44–3.57 Å |
| Br30 | 1 | 1 Pb at 3.02 Å; 3 K at 3.18–3.58 Å; 1 O at 3.28 Å; 2 Pb at 3.40–3.49 Å |
| Br31 | 1 | 1 Ca at 2.90 Å; 1 Pb at 3.07 Å; 3 K at 3.15–3.31 Å; 1 O at 3.23 Å; 1 Br at 3.59 Å |
| Br32 | 1 | 1 Pb at 3.03 Å; 4 K at 3.22–3.44 Å; 1 Pb at 3.39 Å; 1 O at 3.61 Å |
| Pb1 | 1 | 1 O at 2.21 Å; 4 Br at 3.00–3.14 Å |
| Pb2 | 1 | 2 O at 2.24–2.31 Å; 1 Br at 3.02 Å; 3 Br at 3.38–3.40 Å |
| Pb3 | 1 | 1 O at 2.20 Å; 4 Br at 3.05–3.15 Å; 1 Br at 3.54 Å |
| Pb4 | 1 | 2 O at 2.23–2.28 Å; 1 Br at 3.02 Å; 4 Br at 3.39–3.64 Å |
| Pb5 | 1 | 6 Br at 2.85–3.49 Å |
| Pb6 | 1 | 6 Br at 2.84–3.20 Å |
| Pb7 | 1 | 1 O at 2.21 Å; 4 Br at 3.01–3.17 Å |
| Pb8 | 1 | 2 O at 2.24–2.30 Å; 1 Br at 3.00 Å; 3 Br at 3.37–3.40 Å |
| Pb9 | 1 | 1 O at 2.20 Å; 4 Br at 3.03–3.18 Å; 1 Br at 3.53 Å |
| Pb10 | 1 | 2 O at 2.23–2.27 Å; 1 Br at 3.01 Å; 2 Br at 3.49–3.56 Å |
| Pb11 | 1 | 7 Br at 2.86–3.55 Å |

The main mesh makes the crystal repeat after at least 11.6 Å, with 1 k-points. On it r²SCAN-L's least direct gap is 3.48 eV. VASP's susceptibility, in 10⁻⁶ cm³ per mole of cells, and its tensors, in ppm, are:

```
Approximate magnetic susceptibility, vGv (10^-6 cm^3/mole)
     1      -1142.503185         16.728538         -3.472776
     2         15.597953      -1119.142398        -14.520563
     3         -3.478173        -14.782436      -1143.046761

CSA tensor (J. Mason, Solid State Nucl. Magn. Reson. 2, 285 (1993))
  for chemical shielding  (including the isotropic core contribution)
  BDIR labels direction of applied magnetic field (i.e. B0)
  For BDIR==1, B0 along x-axis, etc.
  Induced field listed along cartesian directions for each BDIR
 ------------------------------------------------------------------------------------------
                 EXCLUDING G=0 CONTRIBUTION              INCLUDING G=0 CONTRIBUTION
 ------------------------------------------------------------------------------------------
  ion  BDIR            X           Y           Z                X           Y           Z
          (   iso_shield        span        skew ) (   iso_shield        span        skew )
 ------------------------------------------------------------------------------------------
    1     1     -49.1173    118.2675     -7.2081         -38.5998    118.1680     -7.2214
          2       1.0097   -113.8470     47.9781           0.9196   -103.4336     48.0595
          3      41.9727     44.9588     46.0644          41.9517     45.0694     56.5812
          (     -38.9666    223.0946     -0.1049 ) (     -28.4841    223.1431     -0.1041 )
    2     1      -4.9274      1.6333     68.0027           5.5901      1.5338     67.9893
          2      31.5574    -42.6982     39.4357          31.4672    -32.2848     39.5171
          3      44.3421    -33.3712     -5.6954          44.3211    -33.2607      4.8214
          (     -17.7737    118.6472      0.5742 ) (      -7.2911    118.5307      0.5784 )
    3     1       1.8519     -7.9314     43.3557          12.3694     -8.0309     43.3423
          2     -25.1577    -36.5329     13.6287         -25.2479    -26.1196     13.7101
          3      64.1913     -1.3871     72.6576          64.1704     -1.2766     83.1745
          (      12.6589    151.6256      0.5227 ) (      23.1414    151.7936      0.5195 )
    4     1     -12.3670    -19.2963     31.5966          -1.8495    -19.3958     31.5832
          2      53.6078    -41.8836     69.3405          53.5176    -31.4703     69.4219
          3      17.5336    -49.8077    -51.1633          17.5126    -49.6972    -40.6465
          (     -35.1380     70.5895      0.6165 ) (     -24.6554     70.5456      0.6171 )
    5     1    1195.6172     -2.5852      0.3642        1206.1347     -2.6847      0.3509
          2      -3.7945   1192.8546     -2.1917          -3.8847   1203.2680     -2.1103
          3       0.3354     -3.9592   1185.5869           0.3144     -3.8487   1196.1038
          (    1191.3529     13.6455     -0.0563 ) (    1201.8355     13.6326     -0.0250 )
    6     1    1170.9959     -4.2440     -9.3703        1181.5134     -4.3435     -9.3837
          2      -5.5696   1180.1719     17.9570          -5.6598   1190.5852     18.0384
          3     -10.1573     14.2568   1186.1502         -10.1783     14.3673   1196.6670
          (    1179.1060     38.3483      0.7529 ) (    1189.5885     38.4774      0.7599 )
    7     1    1167.7250    -16.4312      6.8140        1178.2425    -16.5307      6.8006
          2     -18.6169   1156.8770      1.7856         -18.7071   1167.2903      1.8670
          3       5.7474      4.0854   1168.2424           5.7265      4.1959   1178.7592
          (    1164.2814     39.0375     -0.3478 ) (    1174.7640     39.2338     -0.3530 )
    8     1    1186.4632    -14.4362    -15.2096        1196.9807    -14.5357    -15.2230
          2      -8.6504   1182.2101     -4.4857          -8.7406   1192.6234     -4.4043
          3     -11.7145     12.4887   1207.9189         -11.7355     12.5992   1218.4357
          (    1192.1974     45.1315      0.2566 ) (    1202.6799     45.3243      0.2567 )
    9     1    1194.2224      3.2344      2.7210        1204.7399      3.1349      2.7076
          2       5.7789   1186.8421    -13.8616           5.6887   1197.2555    -13.7801
          3       2.3613     -5.6896   1186.6404           2.3403     -5.5791   1197.1572
          (    1189.2350     21.8631     -0.7346 ) (    1199.7175     21.6120     -0.7463 )
   10     1    1176.1481     -3.2731     -6.3693        1186.6656     -3.3726     -6.3827
          2      -1.2069   1203.8994      7.6807          -1.2970   1214.3128      7.7621
          3      -6.0654      1.7798   1202.0384          -6.0863      1.8904   1212.5552
          (    1194.0286     34.1237     -0.4008 ) (    1204.5112     34.2037     -0.3891 )
   11     1    1168.0117      7.3919    -17.1928        1178.5292      7.2923    -17.2062
          2       7.1580   1186.5594      8.8030           7.0678   1196.9728      8.8844
          3     -15.0608      6.4826   1176.4684         -15.0817      6.5931   1186.9852
          (    1177.0132     38.5411     -0.8349 ) (    1187.4957     38.6219     -0.8240 )
   12     1    1166.3259    -25.3283      1.3212        1176.8434    -25.4279      1.3078
          2     -19.7776   1113.6989    -30.1973         -19.8678   1124.1123    -30.1159
          3      13.4859    -49.6706   1086.8868          13.4649    -49.5601   1097.4036
          (    1122.3039    122.6059     -0.1630 ) (    1132.7864    122.5838     -0.1597 )
   13     1    1197.6998     -3.9957      2.9965        1208.2173     -4.0952      2.9831
          2      -6.5778   1195.7000     -3.0820          -6.6680   1206.1134     -3.0006
          3       2.2064     -5.7575   1190.2554           2.1854     -5.6470   1200.7722
          (    1194.5517     16.0532      0.4662 ) (    1205.0343     15.9959      0.4890 )
   14     1    1168.0210     -0.5364    -10.8925        1178.5385     -0.6359    -10.9058
          2      -4.2776   1179.1354     18.1424          -4.3678   1189.5488     18.2238
          3      -9.7949     14.1312   1184.6909          -9.8159     14.2417   1195.2078
          (    1177.2825     40.2892      0.5399 ) (    1187.7650     40.4021      0.5482 )
   15     1    1166.8908    -12.9832      4.2774        1177.4083    -13.0827      4.2640
          2     -15.6309   1157.6046      3.4495         -15.7211   1168.0179      3.5309
          3       2.3157      3.6293   1171.1788           2.2947      3.7398   1181.6956
          (    1165.2247     31.0728     -0.6582 ) (    1175.7073     31.2908     -0.6600 )
   16     1    1185.5547    -21.2371     -9.0906        1196.0722    -21.3366     -9.1039
          2      -7.4002   1182.1914     10.9002          -7.4904   1192.6047     10.9816
          3     -12.0980     16.0361   1198.3951         -12.1190     16.1466   1208.9120
          (    1188.7137     46.3179      0.4453 ) (    1199.1963     46.5933      0.4424 )
   17     1    1196.1677      2.5018      1.6624        1206.6852      2.4023      1.6491
          2      -0.3540   1187.1845    -11.2163          -0.4442   1197.5978    -11.1349
          3      -0.7168     -6.7550   1189.4519          -0.7378     -6.6445   1199.9687
          (    1190.9347     18.2894     -0.8537 ) (    1201.4173     18.0839     -0.8706 )
   18     1    1181.0251      1.6483     -2.3953        1191.5426      1.5488     -2.4087
          2       1.1157   1208.2213      5.6794           1.0255   1218.6347      5.7609
          3       2.7024     -1.5934   1207.4151           2.6814     -1.4829   1217.9319
          (    1198.8871     28.9928     -0.7110 ) (    1209.3697     29.0091     -0.6998 )
   19     1    1165.9302      8.0292    -16.6083        1176.4477      7.9297    -16.6217
          2       8.3738   1184.8829      8.6569           8.2836   1195.2963      8.7383
          3     -15.0823      6.3837   1174.5335         -15.1033      6.4942   1185.0503
          (    1175.1156     38.5770     -0.8655 ) (    1185.5981     38.6043     -0.8598 )
   20     1    1166.0428    -25.2669      1.2528        1176.5603    -25.3664      1.2394
          2     -15.6264   1115.0752    -29.1585         -15.7166   1125.4885    -29.0770
          3      14.7353    -46.6435   1083.4689          14.7143    -46.5330   1093.9857
          (    1121.5290    120.3381     -0.1678 ) (    1132.0115    120.3129     -0.1643 )
   21     1    1068.6946    -54.6151    -47.0224        1079.2121    -54.7146    -47.0358
          2     -49.4420   1027.3501     -0.3329         -49.5322   1037.7634     -0.2515
          3     -49.2369     -5.3038   1032.4423         -49.2579     -5.1933   1042.9591
          (    1042.8290    147.8688      0.2006 ) (    1053.3116    148.0185      0.2025 )
   22     1    2446.2830    -24.7994     64.0093        2456.8005    -24.8989     63.9960
          2      35.4356   2459.0117    111.7892          35.3454   2469.4250    111.8707
          3     -26.3539     38.0093   2352.0322         -26.3749     38.1198   2362.5490
          (    2419.1089    188.9391     -0.4030 ) (    2429.5915    188.9992     -0.4041 )
   23     1    2625.7024     87.6357    125.1046        2636.2199     87.5362    125.0912
          2     -47.4329   2596.5069     59.6751         -47.5231   2606.9203     59.7566
          3      20.3465    126.5948   2498.6072          20.3255    126.7053   2509.1240
          (    2573.6055    272.1209     -0.2154 ) (    2584.0881    272.1676     -0.2165 )
   24     1    2503.4162    -18.1459   -211.2321        2513.9337    -18.2454   -211.2455
          2    -144.7988   2455.3218     93.7469        -144.8890   2465.7351     93.8283
          3    -220.9293     69.6108   2480.8985        -220.9503     69.7214   2491.4153
          (    2479.8788    477.4665      0.4344 ) (    2490.3614    477.5762      0.4352 )
   25     1    2112.8922    -35.5805   -113.4252        2123.4097    -35.6800   -113.4386
          2    -129.5219   2242.4940     26.0795        -129.6121   2252.9074     26.1609
          3     -67.6838     65.2176   2243.9963         -67.7048     65.3281   2254.5131
          (    2199.7942    301.7269      0.0210 ) (    2210.2767    301.8772      0.0222 )
   26     1    2252.0300   -119.9007   -256.8784        2262.5475   -120.0002   -256.8918
          2     -86.2071   2248.5265    187.9700         -86.2973   2258.9399    188.0515
          3    -365.4130    106.8486   2403.9073        -365.4340    106.9592   2414.4241
          (    2301.4879    709.9267      0.5125 ) (    2311.9705    710.0329      0.5131 )
   27     1    2316.4654    215.8354    224.2683        2326.9829    215.7359    224.2549
          2     111.6096   2287.7003   -122.3503         111.5194   2298.1136   -122.2689
          3     222.7654   -236.4691   2332.0128         222.7444   -236.3586   2342.5296
          (    2312.0595    615.4861     -0.6836 ) (    2322.5420    615.3610     -0.6830 )
   28     1    2443.1157    -15.9201    112.8934        2453.6332    -16.0196    112.8801
          2     -19.1909   2361.6033     12.0967         -19.2811   2372.0166     12.1781
          3     134.5408     18.2672   2522.1620         134.5198     18.3777   2532.6788
          (    2442.2936    278.9028      0.6623 ) (    2452.7762    279.0501      0.6607 )
   29     1    2553.9572   -178.3480     82.4367        2564.4747   -178.4475     82.4234
          2    -241.1539   2450.2032     41.3681        -241.2441   2460.6165     41.4496
          3      18.0873     91.3762   2475.9412          18.0663     91.4867   2486.4580
          (    2493.3672    463.4710     -0.0899 ) (    2503.8498    463.7046     -0.0902 )
   30     1    2283.2573   -180.5440     83.7172        2293.7748   -180.6435     83.7039
          2    -167.3207   2297.1549    -38.9655        -167.4109   2307.5682    -38.8841
          3     152.0731    -57.1920   2066.0211         152.0522    -57.0814   2076.5379
          (    2215.4777    485.4719      0.4703 ) (    2225.9603    485.4962      0.4706 )
   31     1    2505.2158    -30.7399     -4.0028        2515.7333    -30.8394     -4.0161
          2       7.2682   2437.0757     98.8508           7.1780   2447.4890     98.9322
          3      23.8890    151.0142   2592.0315          23.8680    151.1248   2602.5483
          (    2511.4410    295.7054      0.0471 ) (    2521.9235    295.9348      0.0466 )
   32     1    2569.5894    -20.4652    -40.4724        2580.1069    -20.5647    -40.4858
          2     -36.1254   2359.7713    -35.6515         -36.2156   2370.1847    -35.5700
          3     -73.4935     23.5645   2340.8786         -73.5145     23.6750   2351.3954
          (    2423.4131    263.0418      0.7094 ) (    2433.8957    263.0511      0.7108 )
   33     1    2350.2641      4.7535     -2.6608        2360.7816      4.6540     -2.6742
          2     -34.4208   2226.1156    -21.1718         -34.5110   2236.5290    -21.0904
          3       4.4464    -57.3018   2454.3582           4.4254    -57.1913   2464.8750
          (    2343.5793    243.0430     -0.1009 ) (    2354.0619    243.0985     -0.1015 )
   34     1    2513.0772    -12.3768   -120.8460        2523.5947    -12.4763   -120.8593
          2     153.8091   2452.6653    -80.0075         153.7190   2463.0786    -79.9261
          3     -87.2217    -41.4152   2417.2078         -87.2426    -41.3047   2427.7246
          (    2460.9834    280.2377      0.5832 ) (    2471.4660    280.1217      0.5829 )
   35     1    2457.2274     65.5459    -51.2960        2467.7449     65.4464    -51.3094
          2     176.6595   2465.2327    -31.7330         176.5693   2475.6461    -31.6516
          3     -97.2174    -89.8594   2295.8593         -97.2384    -89.7489   2306.3761
          (    2406.1065    345.7226      0.5603 ) (    2416.5890    345.5548      0.5598 )
   36     1    2146.1813     38.7691     80.1284        2156.6988     38.6696     80.1150
          2     108.4349   2208.3193    -48.7131         108.3447   2218.7327    -48.6316
          3     -72.0861    -83.1753   2094.8436         -72.1071    -83.0648   2105.3604
          (    2149.7814    224.6854      0.3045 ) (    2160.2640    224.4000      0.3046 )
   37     1    2658.1647    -92.4188     26.7359        2668.6822    -92.5183     26.7226
          2     -97.6013   2461.3283    -77.1645         -97.6915   2471.7416    -77.0831
          3     -27.7147    -23.7131   2448.2203         -27.7357    -23.6026   2458.7371
          (    2522.5711    311.3928      0.3792 ) (    2533.0536    311.4498      0.3801 )
   38     1    2480.5046    -32.3444     73.7471        2491.0221    -32.4439     73.7337
          2     -19.7189   2500.2003     98.4971         -19.8091   2510.6137     98.5785
          3      46.4147     -7.9936   2299.5032          46.3937     -7.8831   2310.0200
          (    2426.7361    248.1543     -0.7870 ) (    2437.2186    248.2182     -0.7863 )
   39     1    2665.1650     65.0437    128.0005        2675.6825     64.9442    127.9871
          2     -40.3586   2582.8773     48.7791         -40.4488   2593.2906     48.8605
          3     167.2302    116.9543   2479.1764         167.2092    117.0648   2489.6932
          (    2575.7396    386.5383     -0.1071 ) (    2586.2221    386.5741     -0.1074 )
   40     1    2582.0405    -99.9125   -125.6778        2592.5580   -100.0121   -125.6912
          2    -145.4518   2387.2184    106.3421        -145.5420   2397.6317    106.4235
          3     -85.1374    164.3700   2653.8380         -85.1584    164.4805   2664.3549
          (    2541.0323    500.8312      0.1966 ) (    2551.5149    501.1098      0.1964 )
   41     1    2621.3261    115.9623     56.4404        2631.8436    115.8628     56.4270
          2     111.1979   2537.4080    -37.1425         111.1077   2547.8214    -37.0610
          3      28.9937     21.1551   2658.0019          28.9728     21.2656   2668.5187
          (    2605.5787    263.6902     -0.4603 ) (    2616.0612    263.5858     -0.4598 )
   42     1    2641.7929     74.0552     24.6415        2652.3104     73.9557     24.6281
          2      76.3156   2524.4527    -28.1189          76.2254   2534.8660    -28.0375
          3     -13.8573     19.4864   2625.4445         -13.8783     19.5969   2635.9613
          (    2597.2300    191.1828     -0.4446 ) (    2607.7126    191.0925     -0.4451 )
   43     1    2496.1150    -56.4377     38.6389        2506.6325    -56.5372     38.6256
          2     -46.2428   2480.2068     43.1472         -46.3330   2490.6202     43.2286
          3      15.7128     50.3498   2560.6769          15.6918     50.4604   2571.1937
          (    2512.3329    165.8172     -0.4681 ) (    2522.8154    166.0426     -0.4686 )
   44     1    2438.1380    -14.9277    127.4719        2448.6555    -15.0273    127.4585
          2       3.2449   2361.3823    -30.8192           3.1547   2371.7957    -30.7378
          3     232.5639    -15.9225   2450.2108         232.5429    -15.8120   2460.7276
          (    2416.5770    363.3725      0.4570 ) (    2427.0596    363.3062      0.4579 )
   45     1    2445.5196   -284.3710    112.7553        2456.0371   -284.4705    112.7420
          2    -218.2528   2424.9979    115.8067        -218.3430   2435.4112    115.8882
          3     -25.9248     71.9486   2035.9790         -25.9458     72.0591   2046.4958
          (    2302.1655    702.5726      0.2999 ) (    2312.6480    702.7079      0.3000 )
   46     1    2321.9422   -203.3439     51.0729        2332.4597   -203.4434     51.0596
          2    -193.8943   2313.0817    -16.0674        -193.9845   2323.4951    -15.9859
          3      90.7716    -23.6667   2112.4975          90.7506    -23.5562   2123.0143
          (    2249.1738    451.6482      0.6820 ) (    2259.6564    451.7589      0.6819 )
   47     1    2512.7743     11.3415     22.8241        2523.2918     11.2420     22.8107
          2      13.7777   2402.9821     54.2061          13.6875   2413.3955     54.2875
          3      52.4915     98.1021   2607.5183          52.4705     98.2126   2618.0351
          (    2507.7582    266.9601      0.0779 ) (    2518.2408    267.1284      0.0771 )
   48     1    2555.1902    -20.7005    -26.5059        2565.7077    -20.8000    -26.5193
          2      -1.2608   2380.4514    -35.5000          -1.3510   2390.8648    -35.4186
          3     -50.6853     27.3926   2326.1108         -50.7063     27.5032   2336.6276
          (    2420.5842    242.8551      0.4960 ) (    2431.0667    242.8648      0.4972 )
   49     1    2317.8899   -121.7414     32.2390        2328.4074   -121.8410     32.2256
          2      -2.5185   2277.2708    -46.0389          -2.6087   2287.6842    -45.9575
          3     -13.1099    -35.9308   2427.2984         -13.1309    -35.8203   2437.8152
          (    2340.8197    215.2095     -0.1385 ) (    2351.3023    215.2863     -0.1402 )
   50     1    2257.6803   -121.3185   -274.5947        2268.1978   -121.4181   -274.6080
          2     -69.6191   2248.2767    173.2305         -69.7093   2258.6901    173.3119
          3    -341.2942    132.6581   2473.3107        -341.3152    132.7687   2483.8275
          (    2326.4226    717.1175      0.5911 ) (    2336.9051    717.2182      0.5917 )
   51     1    2093.6798    -37.0489   -119.2768        2104.1973    -37.1484   -119.2902
          2    -122.9394   2266.7611     20.7564        -123.0296   2277.1745     20.8378
          3     -79.8405     55.9531   2257.3178         -79.8615     56.0636   2267.8346
          (    2205.9196    328.5502     -0.1721 ) (    2216.4021    328.6909     -0.1709 )
   52     1    2301.1545     -7.1185     75.0051        2311.6720     -7.2180     74.9917
          2      53.2385   2228.9079   -109.0223          53.1483   2239.3213   -108.9409
          3      10.5709   -104.9277   2103.0935          10.5500   -104.8172   2113.6104
          (    2211.0520    276.9438     -0.8555 ) (    2221.5345    276.8558     -0.8543 )
   53     1    2630.8140   -121.1278     53.7707        2641.3315   -121.2273     53.7574
          2     -94.6767   2427.9236    -72.2750         -94.7669   2438.3370    -72.1936
          3     -21.2158     -9.6658   2446.5086         -21.2368     -9.5553   2457.0254
          (    2501.7487    313.3301      0.4453 ) (    2512.2313    313.4408      0.4455 )
   54     1    7226.5865     37.5959    111.1840        7237.1040     37.4964    111.1706
          2     -35.1949   7695.2209   -378.2562         -35.2851   7705.6343   -378.1747
          3     111.2787   -307.2593   7914.4713         111.2577   -307.1488   7924.9881
          (    7612.0929    972.9054      0.4601 ) (    7622.5755    972.7471      0.4602 )
   55     1    7811.6064   -415.1432   -544.5011        7822.1239   -415.2427   -544.5145
          2    -365.4894   7178.0040     87.2265        -365.5795   7188.4174     87.3079
          3    -455.8228    116.0823   7371.9477        -455.8438    116.1928   7382.4645
          (    7453.8527   1350.1291      0.6416 ) (    7464.3353   1350.2803      0.6417 )
   56     1    7304.5397    491.4742     71.5954        7315.0572    491.3747     71.5820
          2     418.2674   7900.8463    -96.7407         418.1772   7911.2597    -96.6593
          3      65.3844   -122.6053   7203.6453          65.3635   -122.4948   7214.1621
          (    7469.6771   1154.2284      0.5414 ) (    7480.1597   1153.9627      0.5415 )
   57     1    7008.2391   -214.9528   -461.9849        7018.7566   -215.0523   -461.9983
          2    -326.9947   7128.2792    472.5865        -327.0849   7138.6925    472.6679
          3    -379.6665    370.6495   7286.4165        -379.6875    370.7601   7296.9333
          (    7140.9783   1211.7559      0.8119 ) (    7151.4608   1211.8754      0.8122 )
   58     1    7693.3583    115.9672   -106.0076        7703.8759    115.8677   -106.0210
          2     307.1862   7585.5864    -96.8914         307.0961   7595.9998    -96.8099
          3     -88.4893   -221.6080   7680.8817         -88.5103   -221.4975   7691.3985
          (    7653.2755    566.5081      0.3250 ) (    7663.7581    566.3018      0.3250 )
   59     1    7642.9362   -325.9937   -495.0755        7653.4537   -326.0932   -495.0889
          2    -297.7950   7318.5479    -35.8575        -297.8852   7328.9612    -35.7760
          3    -464.6774    -35.3773   7445.5436        -464.6983    -35.2668   7456.0605
          (    7469.0092   1185.2239      0.1930 ) (    7479.4918   1185.3461      0.1932 )
   60     1    7221.7711      0.4519    103.9076        7232.2886      0.3524    103.8942
          2     -60.2830   7682.8080   -362.6486         -60.3732   7693.2214   -362.5672
          3     150.9488   -346.3425   7908.4416         150.9279   -346.2320   7918.9584
          (    7604.3403    987.4028      0.5151 ) (    7614.8228    987.2583      0.5151 )
   61     1    7760.0244   -370.5686   -559.2084        7770.5419   -370.6681   -559.2218
          2    -348.4412   7119.2799     96.4268        -348.5314   7129.6933     96.5082
          3    -445.8990     41.7684   7289.5919        -445.9200     41.8789   7300.1087
          (    7389.6321   1329.7455      0.6091 ) (    7400.1146   1329.8764      0.6093 )
   62     1    7237.6674    495.7420     72.0008        7248.1849    495.6425     71.9874
          2     396.8756   7908.1256    -65.9843         396.7854   7918.5390    -65.9029
          3      98.7796   -106.1695   7117.1857          98.7587   -106.0589   7127.7025
          (    7420.9929   1192.7787      0.5795 ) (    7431.4755   1192.5202      0.5796 )
   63     1    7263.8975   -451.9477   -295.2063        7274.4150   -452.0472   -295.2196
          2    -485.1316   7226.9242    337.7803        -485.2218   7237.3376    337.8618
          3    -406.5659    353.5275   7345.1425        -406.5869    353.6380   7355.6593
          (    7278.6547   1279.3076      0.6444 ) (    7289.1373   1279.5635      0.6443 )
   64     1    7650.6690    168.8544   -100.5339        7661.1866    168.7549   -100.5473
          2     267.2768   7639.1965    -93.7152         267.1866   7649.6099    -93.6337
          3    -252.2132   -106.3725   7741.8209        -252.2341   -106.2620   7752.3378
          (    7677.2288    593.5766      0.3573 ) (    7687.7114    593.4237      0.3571 )
```

The susceptibility's mean is -1134.9. For a cell of 2025.4 Å³ that is -0.930×10⁻⁶ by volume, so the sample's own field adds −(8π/3) × (-0.930) = 7.79 ppm. Atom 1's tensor without that term has the diagonal -49.12, -113.85, 46.06, whose mean is -38.97. With the term, and averaged over like atoms, O1 has -31.17 ppm. Like atoms differ by at most 0.00 ppm before they are averaged.

| Site | σ₁₁ | σ₂₂ | σ₃₃ | Isotropic |
| --- | --- | --- | --- | --- |
| O1 | -146.6 | -23.5 | 76.6 | -31.2 |
| O2 | -57.8 | -32.9 | 60.8 | -10.0 |
| O3 | -42.3 | -5.8 | 109.5 | 20.5 |
| O4 | -55.4 | -41.9 | 15.2 | -27.3 |
| K1 | 1192.3 | 1199.2 | 1205.9 | 1199.1 |
| K2 | 1172.6 | 1177.1 | 1211.0 | 1186.9 |
| K3 | 1150.1 | 1176.7 | 1189.4 | 1172.1 |
| K4 | 1179.3 | 1196.1 | 1224.6 | 1200.0 |
| K5 | 1183.5 | 1202.5 | 1205.1 | 1197.0 |
| K6 | 1182.5 | 1206.2 | 1216.7 | 1201.8 |
| K7 | 1160.2 | 1195.4 | 1198.8 | 1184.8 |
| K8 | 1065.6 | 1136.6 | 1188.2 | 1130.1 |
| K9 | 1195.7 | 1199.7 | 1211.7 | 1202.3 |
| K10 | 1168.6 | 1177.7 | 1209.0 | 1185.1 |
| K11 | 1153.9 | 1179.9 | 1185.2 | 1173.0 |
| K12 | 1176.6 | 1189.7 | 1223.2 | 1196.5 |
| K13 | 1187.1 | 1204.0 | 1205.1 | 1198.7 |
| K14 | 1188.8 | 1213.4 | 1217.8 | 1206.7 |
| K15 | 1158.1 | 1193.9 | 1196.7 | 1182.9 |
| K16 | 1065.9 | 1135.9 | 1186.2 | 1129.3 |
| Ca1 | 981.6 | 1040.6 | 1129.6 | 1050.6 |
| Br1 | 2319.7 | 2452.4 | 2508.7 | 2426.9 |
| Br2 | 2435.5 | 2601.0 | 2707.7 | 2581.4 |
| Br3 | 2283.6 | 2418.3 | 2761.1 | 2487.7 |
| Br4 | 2057.8 | 2205.3 | 2359.6 | 2207.6 |
| Br5 | 2015.0 | 2187.8 | 2725.0 | 2309.3 |
| Br6 | 1942.1 | 2459.9 | 2557.5 | 2319.9 |
| Br7 | 2341.3 | 2388.6 | 2620.4 | 2450.1 |
| Br8 | 2262.3 | 2515.1 | 2726.1 | 2501.2 |
| Br9 | 2018.6 | 2147.1 | 2504.1 | 2223.3 |
| Br10 | 2373.5 | 2514.7 | 2669.5 | 2519.2 |
| Br11 | 2330.9 | 2368.9 | 2593.9 | 2431.2 |
| Br12 | 2225.7 | 2359.6 | 2468.8 | 2351.4 |
| Br13 | 2356.0 | 2414.3 | 2636.0 | 2468.8 |
| Br14 | 2273.4 | 2349.4 | 2618.9 | 2413.9 |
| Br15 | 2056.8 | 2134.8 | 2281.1 | 2157.6 |
| Br16 | 2394.4 | 2490.9 | 2705.8 | 2530.4 |
| Br17 | 2277.9 | 2499.6 | 2526.1 | 2434.5 |
| Br18 | 2383.3 | 2597.4 | 2769.9 | 2583.5 |
| Br19 | 2314.6 | 2516.1 | 2815.8 | 2548.8 |
| Br20 | 2461.4 | 2653.8 | 2725.0 | 2613.4 |
| Br21 | 2495.3 | 2633.4 | 2686.4 | 2605.0 |
| Br22 | 2424.1 | 2546.1 | 2590.2 | 2520.1 |
| Br23 | 2270.4 | 2368.9 | 2633.8 | 2424.4 |
| Br24 | 1993.7 | 2239.7 | 2696.5 | 2310.0 |
| Br25 | 2082.4 | 2154.3 | 2534.2 | 2257.0 |
| Br26 | 2385.4 | 2508.7 | 2652.6 | 2515.6 |
| Br27 | 2327.1 | 2388.1 | 2569.9 | 2428.4 |
| Br28 | 2235.9 | 2358.7 | 2451.3 | 2348.6 |
| Br29 | 2046.4 | 2192.7 | 2763.5 | 2334.2 |
| Br30 | 2040.0 | 2232.4 | 2368.7 | 2213.7 |
| Br31 | 2041.0 | 2297.7 | 2317.9 | 2218.8 |
| Br32 | 2376.1 | 2463.0 | 2689.6 | 2509.5 |
| Pb1 | 7208.1 | 7470.7 | 8180.9 | 7619.9 |
| Pb2 | 6930.9 | 7172.8 | 8281.2 | 7461.6 |
| Pb3 | 7004.6 | 7269.2 | 8158.6 | 7477.5 |
| Pb4 | 6706.9 | 6820.6 | 7918.7 | 7148.8 |
| Pb5 | 7408.6 | 7599.8 | 7974.9 | 7661.1 |
| Pb6 | 6922.3 | 7400.4 | 8107.6 | 7476.8 |
| Pb7 | 7203.3 | 7442.6 | 8190.5 | 7612.1 |
| Pb8 | 6867.5 | 7127.3 | 8197.4 | 7397.4 |
| Pb9 | 6947.7 | 7198.4 | 8140.2 | 7428.8 |
| Pb10 | 6784.0 | 7011.7 | 8063.6 | 7286.4 |
| Pb11 | 7423.7 | 7614.4 | 8017.0 | 7685.0 |

| Site | Atoms | Isotropic shielding (ppm) | Span (ppm) | Skew |
| --- | --- | --- | --- | --- |
| O1 | 1 | -31.2 | 223.2 | -0.10 |
| O2 | 1 | -10.0 | 118.6 | +0.58 |
| O3 | 1 | 20.5 | 151.9 | +0.52 |
| O4 | 1 | -27.3 | 70.6 | +0.62 |
| K1 | 1 | 1199.1 | 13.6 | -0.02 |
| K2 | 1 | 1186.9 | 38.4 | +0.76 |
| K3 | 1 | 1172.1 | 39.3 | -0.35 |
| K4 | 1 | 1200.0 | 45.3 | +0.26 |
| K5 | 1 | 1197.0 | 21.6 | -0.76 |
| K6 | 1 | 1201.8 | 34.2 | -0.39 |
| K7 | 1 | 1184.8 | 38.6 | -0.82 |
| K8 | 1 | 1130.1 | 122.6 | -0.16 |
| K9 | 1 | 1202.3 | 16.0 | +0.50 |
| K10 | 1 | 1185.1 | 40.3 | +0.55 |
| K11 | 1 | 1173.0 | 31.4 | -0.66 |
| K12 | 1 | 1196.5 | 46.6 | +0.44 |
| K13 | 1 | 1198.7 | 18.1 | -0.88 |
| K14 | 1 | 1206.7 | 29.0 | -0.70 |
| K15 | 1 | 1182.9 | 38.5 | -0.86 |
| K16 | 1 | 1129.3 | 120.3 | -0.16 |
| Ca1 | 1 | 1050.6 | 148.0 | +0.20 |
| Br1 | 1 | 2426.9 | 189.0 | -0.40 |
| Br2 | 1 | 2581.4 | 272.2 | -0.22 |
| Br3 | 1 | 2487.7 | 477.5 | +0.44 |
| Br4 | 1 | 2207.6 | 301.8 | +0.02 |
| Br5 | 1 | 2309.3 | 710.0 | +0.51 |
| Br6 | 1 | 2319.9 | 615.4 | -0.68 |
| Br7 | 1 | 2450.1 | 279.2 | +0.66 |
| Br8 | 1 | 2501.2 | 463.8 | -0.09 |
| Br9 | 1 | 2223.3 | 485.5 | +0.47 |
| Br10 | 1 | 2519.2 | 296.0 | +0.05 |
| Br11 | 1 | 2431.2 | 263.0 | +0.71 |
| Br12 | 1 | 2351.4 | 243.2 | -0.10 |
| Br13 | 1 | 2468.8 | 280.0 | +0.58 |
| Br14 | 1 | 2413.9 | 345.5 | +0.56 |
| Br15 | 1 | 2157.6 | 224.4 | +0.30 |
| Br16 | 1 | 2530.4 | 311.5 | +0.38 |
| Br17 | 1 | 2434.5 | 248.2 | -0.79 |
| Br18 | 1 | 2583.5 | 386.6 | -0.11 |
| Br19 | 1 | 2548.8 | 501.1 | +0.20 |
| Br20 | 1 | 2613.4 | 263.6 | -0.46 |
| Br21 | 1 | 2605.0 | 191.1 | -0.45 |
| Br22 | 1 | 2520.1 | 166.1 | -0.47 |
| Br23 | 1 | 2424.4 | 363.4 | +0.46 |
| Br24 | 1 | 2310.0 | 702.7 | +0.30 |
| Br25 | 1 | 2257.0 | 451.8 | +0.68 |
| Br26 | 1 | 2515.6 | 267.2 | +0.08 |
| Br27 | 1 | 2428.4 | 242.8 | +0.50 |
| Br28 | 1 | 2348.6 | 215.3 | -0.14 |
| Br29 | 1 | 2334.2 | 717.1 | +0.59 |
| Br30 | 1 | 2213.7 | 328.6 | -0.17 |
| Br31 | 1 | 2218.8 | 276.9 | -0.85 |
| Br32 | 1 | 2509.5 | 313.5 | +0.45 |
| Pb1 | 1 | 7619.9 | 972.7 | +0.46 |
| Pb2 | 1 | 7461.6 | 1350.3 | +0.64 |
| Pb3 | 1 | 7477.5 | 1153.9 | +0.54 |
| Pb4 | 1 | 7148.8 | 1211.8 | +0.81 |
| Pb5 | 1 | 7661.1 | 566.3 | +0.32 |
| Pb6 | 1 | 7476.8 | 1185.3 | +0.19 |
| Pb7 | 1 | 7612.1 | 987.3 | +0.52 |
| Pb8 | 1 | 7397.4 | 1329.9 | +0.61 |
| Pb9 | 1 | 7428.8 | 1192.5 | +0.58 |
| Pb10 | 1 | 7286.4 | 1279.6 | +0.64 |
| Pb11 | 1 | 7685.0 | 593.4 | +0.36 |

### KBr, a competing phase

Within 0.02 Å its space group is Fm-3m, and its cell of 2 atoms has these vectors in Å, which fix x, y and z: a₁ = (0.0000, 3.2697, 3.2697); a₂ = (3.2697, 0.0000, 3.2697); a₃ = (3.2697, 3.2697, 0.0000). Each atom's number in VASP's tables for this cell (a supercell has its own), its site and its fractional coordinates are:

```
  1 K1    0.00000 0.00000 0.00000
  2 Br1   0.50000 0.50000 0.50000
```

| Site | Atoms in the cell | Neighbours (within 1.2 times either atom's nearest, as they are or scaled by covalent radii, with no atom but hydrogen between; a cation among anions lists only those) |
| --- | --- | --- |
| K1 | 1 | 6 Br at 3.27 Å |
| Br1 | 1 | 6 K at 3.27 Å |

The main mesh makes the crystal repeat after at least 32.7 Å, with 500 k-points. On it r²SCAN-L's least direct gap is 5.16 eV. VASP's susceptibility, in 10⁻⁶ cm³ per mole of cells, and its tensors, in ppm, are:

```
Approximate magnetic susceptibility, vGv (10^-6 cm^3/mole)
     1        -39.587035         -0.000000         -0.000000
     2          0.000000        -39.587035         -0.000000
     3          0.000000          0.000000        -39.587035

CSA tensor (J. Mason, Solid State Nucl. Magn. Reson. 2, 285 (1993))
  for chemical shielding  (including the isotropic core contribution)
  BDIR labels direction of applied magnetic field (i.e. B0)
  For BDIR==1, B0 along x-axis, etc.
  Induced field listed along cartesian directions for each BDIR
 ------------------------------------------------------------------------------------------
                 EXCLUDING G=0 CONTRIBUTION              INCLUDING G=0 CONTRIBUTION
 ------------------------------------------------------------------------------------------
  ion  BDIR            X           Y           Z                X           Y           Z
          (   iso_shield        span        skew ) (   iso_shield        span        skew )
 ------------------------------------------------------------------------------------------
    1     1    1162.9271      0.0000      0.0000        1172.2842      0.0000      0.0000
          2       0.0000   1162.9271      0.0000           0.0000   1172.2842      0.0000
          3      -0.0000      0.0000   1162.9271          -0.0000      0.0000   1172.2842
          (    1162.9271      0.0000      0.0000 ) (    1172.2842      0.0000      0.0000 )
    2     1    2703.8271     -0.0000      0.0000        2713.1842     -0.0000      0.0000
          2      -0.0000   2703.8271     -0.0000          -0.0000   2713.1842     -0.0000
          3      -0.0000     -0.0000   2703.8271          -0.0000     -0.0000   2713.1842
          (    2703.8271      0.0000      0.0000 ) (    2713.1842      0.0000      0.0000 )
```

The susceptibility's mean is -39.6. For a cell of 69.9 Å³ that is -0.940×10⁻⁶ by volume, so the sample's own field adds −(8π/3) × (-0.940) = 7.88 ppm. Atom 1's tensor without that term has the diagonal 1162.93, 1162.93, 1162.93, whose mean is 1162.93. With the term, and averaged over like atoms, K1 has 1170.80 ppm. Like atoms differ by at most 0.00 ppm before they are averaged.

| Site | σ₁₁ | σ₂₂ | σ₃₃ | Isotropic |
| --- | --- | --- | --- | --- |
| K1 | 1170.8 | 1170.8 | 1170.8 | 1170.8 |
| Br1 | 2711.7 | 2711.7 | 2711.7 | 2711.7 |

The coarser mesh makes the crystal repeat after at least 19.6 Å, with 108 k-points. On it r²SCAN-L's least direct gap is 5.60 eV. VASP's susceptibility, in 10⁻⁶ cm³ per mole of cells, and its tensors, in ppm, are:

```
Approximate magnetic susceptibility, vGv (10^-6 cm^3/mole)
     1        -39.535023          0.000000          0.000000
     2          0.000000        -39.535023          0.000000
     3         -0.000000          0.000000        -39.535023

CSA tensor (J. Mason, Solid State Nucl. Magn. Reson. 2, 285 (1993))
  for chemical shielding  (including the isotropic core contribution)
  BDIR labels direction of applied magnetic field (i.e. B0)
  For BDIR==1, B0 along x-axis, etc.
  Induced field listed along cartesian directions for each BDIR
 ------------------------------------------------------------------------------------------
                 EXCLUDING G=0 CONTRIBUTION              INCLUDING G=0 CONTRIBUTION
 ------------------------------------------------------------------------------------------
  ion  BDIR            X           Y           Z                X           Y           Z
          (   iso_shield        span        skew ) (   iso_shield        span        skew )
 ------------------------------------------------------------------------------------------
    1     1    1163.3108     -0.0000      0.0000        1172.6429     -0.0000      0.0000
          2       0.0000   1163.3108     -0.0000           0.0000   1172.6429     -0.0000
          3      -0.0000      0.0000   1163.3108          -0.0000      0.0000   1172.6429
          (    1163.3108      0.0000      0.0000 ) (    1172.6429      0.0000      0.0000 )
    2     1    2710.0540     -0.0000      0.0000        2719.3861     -0.0000      0.0000
          2      -0.0000   2710.0540      0.0000          -0.0000   2719.3861      0.0000
          3      -0.0000     -0.0000   2710.0540          -0.0000     -0.0000   2719.3861
          (    2710.0540      0.0000      0.0000 ) (    2719.3861      0.0000      0.0000 )
```

The susceptibility's mean is -39.5. For a cell of 69.9 Å³ that is -0.939×10⁻⁶ by volume, so the sample's own field adds −(8π/3) × (-0.939) = 7.87 ppm. Atom 1's tensor without that term has the diagonal 1163.31, 1163.31, 1163.31, whose mean is 1163.31. With the term, and averaged over like atoms, K1 has 1171.18 ppm. Like atoms differ by at most 0.00 ppm before they are averaged.

| Site | σ₁₁ | σ₂₂ | σ₃₃ | Isotropic |
| --- | --- | --- | --- | --- |
| K1 | 1171.2 | 1171.2 | 1171.2 | 1171.2 |
| Br1 | 2717.9 | 2717.9 | 2717.9 | 2717.9 |

| Site | Atoms | Isotropic shielding (ppm) | Span (ppm) | Skew |
| --- | --- | --- | --- | --- |
| K1 | 1 | 1170.8 ± 0.4 | 0.0 ± <0.1 | none |
| Br1 | 1 | 2711.7 ± 6.2 | 0.0 ± <0.1 | none |

### Pb9Br10O4, a competing phase

Within 0.02 Å its space group is P4/n, and its cell of 46 atoms has these vectors in Å, which fix x, y and z: a₁ = (0.0000, 0.0000, 8.3312); a₂ = (12.2849, 0.0000, 0.0000); a₃ = (0.0000, 12.2849, 0.0000). Each atom's number in VASP's tables for this cell (a supercell has its own), its site and its fractional coordinates are:

```
  1 O1    0.37442 0.45502 0.39042
  2 O1    0.37442 0.10958 0.95502
  3 O1    0.37442 0.89042 0.04498
  4 O1    0.37442 0.54498 0.60958
  5 O1    0.62558 0.04498 0.10958
  6 O1    0.62558 0.39042 0.54498
  7 O1    0.62558 0.60958 0.45502
  8 O1    0.62558 0.95502 0.89042
  9 Br1   0.88143 0.00000 0.50000
 10 Br1   0.11857 0.50000 0.00000
 11 Br2   0.57924 0.81597 0.62152
 12 Br2   0.57924 0.87848 0.31598
 13 Br2   0.57924 0.12152 0.68403
 14 Br2   0.57924 0.18402 0.37848
 15 Br2   0.42076 0.68402 0.87848
 16 Br2   0.42076 0.62152 0.18403
 17 Br2   0.42076 0.37848 0.81598
 18 Br2   0.42076 0.31597 0.12152
 19 Br3   0.00000 0.00000 0.00000
 20 Br3   0.00000 0.50000 0.50000
 21 Br4   0.87599 0.29106 0.12496
 22 Br4   0.87599 0.37504 0.79106
 23 Br4   0.87599 0.62496 0.20894
 24 Br4   0.87599 0.70894 0.87504
 25 Br4   0.12401 0.20894 0.37504
 26 Br4   0.12401 0.12496 0.70894
 27 Br4   0.12401 0.87504 0.29106
 28 Br4   0.12401 0.79106 0.62496
 29 Pb1   0.21527 0.00000 0.50000
 30 Pb1   0.78473 0.50000 0.00000
 31 Pb2   0.18926 0.42546 0.25833
 32 Pb2   0.18926 0.24167 0.92546
 33 Pb2   0.18926 0.75833 0.07454
 34 Pb2   0.18926 0.57454 0.74167
 35 Pb2   0.81074 0.07454 0.24167
 36 Pb2   0.81074 0.25833 0.57454
 37 Pb2   0.81074 0.74167 0.42546
 38 Pb2   0.81074 0.92546 0.75833
 39 Pb3   0.35366 0.63991 0.44614
 40 Pb3   0.35366 0.05386 0.13991
 41 Pb3   0.35366 0.94614 0.86009
 42 Pb3   0.35366 0.36009 0.55386
 43 Pb3   0.64634 0.86009 0.05386
 44 Pb3   0.64634 0.44614 0.36009
 45 Pb3   0.64634 0.55386 0.63991
 46 Pb3   0.64634 0.13991 0.94614
```

| Site | Atoms in the cell | Neighbours (within 1.2 times either atom's nearest, as they are or scaled by covalent radii, with no atom but hydrogen between; a cation among anions lists only those) |
| --- | --- | --- |
| O1 | 8 | 4 Pb at 2.27–2.38 Å; 3 Br at 3.28–3.68 Å |
| Br1 | 2 | 1 Pb at 2.78 Å; 4 Pb at 3.36 Å; 4 Br at 3.61 Å |
| Br2 | 8 | 3 Pb at 2.89–3.28 Å; 1 O at 3.28 Å |
| Br3 | 2 | 4 O at 3.44 Å; 8 Pb at 3.47–3.48 Å; 4 Br at 4.03 Å |
| Br4 | 8 | 2 Pb at 3.07–3.09 Å; 3 Pb at 3.45–3.63 Å; 1 Br at 3.61 Å; 1 O at 3.68 Å; 1 Br at 4.03 Å |
| Pb1 | 2 | 5 Br at 2.78–3.09 Å |
| Pb2 | 8 | 1 O at 2.27 Å; 7 Br at 2.89–3.63 Å |
| Pb3 | 8 | 3 O at 2.30–2.38 Å; 3 Br at 3.28–3.47 Å |

The main mesh makes the crystal repeat after at least 24.6 Å, with 12 k-points. On it r²SCAN-L's least direct gap is 3.16 eV. VASP's susceptibility, in 10⁻⁶ cm³ per mole of cells, and its tensors, in ppm, are:

```
Approximate magnetic susceptibility, vGv (10^-6 cm^3/mole)
     1       -747.458557         -0.535318          0.000000
     2          0.535318       -747.458557          0.000000
     3          0.000000          0.000000       -758.450479

CSA tensor (J. Mason, Solid State Nucl. Magn. Reson. 2, 285 (1993))
  for chemical shielding  (including the isotropic core contribution)
  BDIR labels direction of applied magnetic field (i.e. B0)
  For BDIR==1, B0 along x-axis, etc.
  Induced field listed along cartesian directions for each BDIR
 ------------------------------------------------------------------------------------------
                 EXCLUDING G=0 CONTRIBUTION              INCLUDING G=0 CONTRIBUTION
 ------------------------------------------------------------------------------------------
  ion  BDIR            X           Y           Z                X           Y           Z
          (   iso_shield        span        skew ) (   iso_shield        span        skew )
 ------------------------------------------------------------------------------------------
    1     1      -3.9618     -1.8808    -10.8842           8.6956     -1.8790    -10.8842
          2      -1.7667      2.4847     20.1645          -1.7685     15.1421     20.1645
          3     -14.8111      3.5322      6.2878         -14.8111      3.5322     19.0761
          (       1.6036     36.1143      0.2965 ) (      14.3046     36.1372      0.2995 )
    2     1       2.4847      1.7667    -20.1645          15.1421      1.7685    -20.1645
          2       1.8808     -3.9618    -10.8842           1.8790      8.6956    -10.8842
          3      -3.5322    -14.8111      6.2878          -3.5322    -14.8111     19.0761
          (       1.6036     36.1143      0.2965 ) (      14.3046     36.1372      0.2995 )
    3     1       2.4847      1.7667     20.1645          15.1421      1.7685     20.1645
          2       1.8808     -3.9618     10.8842           1.8790      8.6956     10.8842
          3       3.5322     14.8111      6.2878           3.5322     14.8111     19.0761
          (       1.6036     36.1143      0.2965 ) (      14.3046     36.1372      0.2995 )
    4     1      -3.9618     -1.8808     10.8842           8.6956     -1.8790     10.8842
          2      -1.7667      2.4847    -20.1645          -1.7685     15.1421    -20.1645
          3      14.8111     -3.5322      6.2878          14.8111     -3.5322     19.0761
          (       1.6036     36.1143      0.2965 ) (      14.3046     36.1372      0.2995 )
    5     1      -3.9618     -1.8808    -10.8842           8.6956     -1.8790    -10.8842
          2      -1.7667      2.4847     20.1645          -1.7685     15.1421     20.1645
          3     -14.8111      3.5322      6.2878         -14.8111      3.5322     19.0761
          (       1.6036     36.1143      0.2965 ) (      14.3046     36.1372      0.2995 )
    6     1       2.4847      1.7667    -20.1645          15.1421      1.7685    -20.1645
          2       1.8808     -3.9618    -10.8842           1.8790      8.6956    -10.8842
          3      -3.5322    -14.8111      6.2878          -3.5322    -14.8111     19.0761
          (       1.6036     36.1143      0.2965 ) (      14.3046     36.1372      0.2995 )
    7     1       2.4847      1.7667     20.1645          15.1421      1.7685     20.1645
          2       1.8808     -3.9618     10.8842           1.8790      8.6956     10.8842
          3       3.5322     14.8111      6.2878           3.5322     14.8111     19.0761
          (       1.6036     36.1143      0.2965 ) (      14.3046     36.1372      0.2995 )
    8     1      -3.9618     -1.8808     10.8842           8.6956     -1.8790     10.8842
          2      -1.7667      2.4847    -20.1645          -1.7685     15.1421    -20.1645
          3      14.8111     -3.5322      6.2878          14.8111     -3.5322     19.0761
          (       1.6036     36.1143      0.2965 ) (      14.3046     36.1372      0.2995 )
    9     1    1837.6272    -18.9271      0.0000        1850.2846    -18.9253      0.0000
          2      18.9271   1837.6272      0.0000          18.9253   1850.2846      0.0000
          3       0.0000      0.0000   2059.9091           0.0000      0.0000   2072.6974
          (    1911.7211    222.2819      1.0000 ) (    1924.4222    222.4128      1.0000 )
   10     1    1837.6272    -18.9271      0.0000        1850.2846    -18.9253      0.0000
          2      18.9271   1837.6272      0.0000          18.9253   1850.2846      0.0000
          3      -0.0000      0.0000   2059.9091          -0.0000      0.0000   2072.6974
          (    1911.7211    222.2819      1.0000 ) (    1924.4222    222.4128      1.0000 )
   11     1    2212.0625     16.1418     15.9941        2224.7199     16.1436     15.9941
          2      10.3572   2122.0454    -57.4420          10.3554   2134.7029    -57.4420
          3      22.7802    -53.1503   2184.0403          22.7802    -53.1503   2196.8286
          (    2172.7161    139.8953     -0.7170 ) (    2185.4171    139.9214     -0.7167 )
   12     1    2122.0454    -10.3572     57.4420        2134.7029    -10.3554     57.4420
          2     -16.1418   2212.0625     15.9941         -16.1436   2224.7199     15.9941
          3      53.1503     22.7802   2184.0403          53.1503     22.7802   2196.8286
          (    2172.7161    139.8953     -0.7170 ) (    2185.4171    139.9214     -0.7167 )
   13     1    2122.0454    -10.3572    -57.4420        2134.7029    -10.3554    -57.4420
          2     -16.1418   2212.0625    -15.9941         -16.1436   2224.7199    -15.9941
          3     -53.1503    -22.7802   2184.0403         -53.1503    -22.7802   2196.8286
          (    2172.7161    139.8953     -0.7170 ) (    2185.4171    139.9214     -0.7167 )
   14     1    2212.0625     16.1418    -15.9941        2224.7199     16.1436    -15.9941
          2      10.3572   2122.0454     57.4420          10.3554   2134.7029     57.4420
          3     -22.7802     53.1503   2184.0403         -22.7802     53.1503   2196.8286
          (    2172.7161    139.8953     -0.7170 ) (    2185.4171    139.9214     -0.7167 )
   15     1    2212.0625     16.1418     15.9941        2224.7199     16.1436     15.9941
          2      10.3572   2122.0454    -57.4420          10.3554   2134.7029    -57.4420
          3      22.7802    -53.1503   2184.0403          22.7802    -53.1503   2196.8286
          (    2172.7161    139.8953     -0.7170 ) (    2185.4171    139.9214     -0.7167 )
   16     1    2122.0454    -10.3572     57.4420        2134.7029    -10.3554     57.4420
          2     -16.1418   2212.0625     15.9941         -16.1436   2224.7199     15.9941
          3      53.1503     22.7802   2184.0403          53.1503     22.7802   2196.8286
          (    2172.7161    139.8953     -0.7170 ) (    2185.4171    139.9214     -0.7167 )
   17     1    2122.0454    -10.3572    -57.4420        2134.7029    -10.3554    -57.4420
          2     -16.1418   2212.0625    -15.9941         -16.1436   2224.7199    -15.9941
          3     -53.1503    -22.7802   2184.0403         -53.1503    -22.7802   2196.8286
          (    2172.7161    139.8953     -0.7170 ) (    2185.4171    139.9214     -0.7167 )
   18     1    2212.0625     16.1418    -15.9941        2224.7199     16.1436    -15.9941
          2      10.3572   2122.0454     57.4420          10.3554   2134.7029     57.4420
          3     -22.7802     53.1503   2184.0403         -22.7802     53.1503   2196.8286
          (    2172.7161    139.8953     -0.7170 ) (    2185.4171    139.9214     -0.7167 )
   19     1    2229.7758    -35.4735      0.0000        2242.4332    -35.4717      0.0000
          2      35.4735   2229.7758     -0.0000          35.4717   2242.4332     -0.0000
          3      -0.0000      0.0000   2206.5040          -0.0000      0.0000   2219.2923
          (    2222.0185     23.2718     -1.0000 ) (    2234.7196     23.1409     -1.0000 )
   20     1    2229.7758    -35.4735      0.0000        2242.4332    -35.4717      0.0000
          2      35.4735   2229.7758     -0.0000          35.4717   2242.4332     -0.0000
          3       0.0000      0.0000   2206.5040           0.0000      0.0000   2219.2923
          (    2222.0185     23.2718     -1.0000 ) (    2234.7196     23.1409     -1.0000 )
   21     1    2365.4859    -71.9944    -90.4159        2378.1433    -71.9927    -90.4159
          2     -92.5420   2207.9963     37.9536         -92.5438   2220.6537     37.9536
          3     -59.6994     31.6751   2278.7907         -59.6994     31.6751   2291.5790
          (    2284.0910    269.6483      0.5231 ) (    2296.7920    269.6748      0.5224 )
   22     1    2207.9963     92.5420    -37.9536        2220.6537     92.5438    -37.9536
          2      71.9944   2365.4859    -90.4159          71.9927   2378.1433    -90.4159
          3     -31.6751    -59.6994   2278.7907         -31.6751    -59.6994   2291.5790
          (    2284.0910    269.6483      0.5231 ) (    2296.7920    269.6748      0.5224 )
   23     1    2207.9963     92.5420     37.9536        2220.6537     92.5438     37.9536
          2      71.9944   2365.4859     90.4159          71.9927   2378.1433     90.4159
          3      31.6751     59.6994   2278.7907          31.6751     59.6994   2291.5790
          (    2284.0910    269.6483      0.5231 ) (    2296.7920    269.6748      0.5224 )
   24     1    2365.4859    -71.9944     90.4159        2378.1433    -71.9927     90.4159
          2     -92.5420   2207.9963    -37.9536         -92.5438   2220.6537    -37.9536
          3      59.6994    -31.6751   2278.7907          59.6994    -31.6751   2291.5790
          (    2284.0910    269.6483      0.5231 ) (    2296.7920    269.6748      0.5224 )
   25     1    2365.4859    -71.9944    -90.4159        2378.1433    -71.9927    -90.4159
          2     -92.5420   2207.9963     37.9536         -92.5438   2220.6537     37.9536
          3     -59.6994     31.6751   2278.7907         -59.6994     31.6751   2291.5790
          (    2284.0910    269.6483      0.5231 ) (    2296.7920    269.6748      0.5224 )
   26     1    2207.9963     92.5420    -37.9536        2220.6537     92.5438    -37.9536
          2      71.9944   2365.4859    -90.4159          71.9927   2378.1433    -90.4159
          3     -31.6751    -59.6994   2278.7907         -31.6751    -59.6994   2291.5790
          (    2284.0910    269.6483      0.5231 ) (    2296.7920    269.6748      0.5224 )
   27     1    2207.9963     92.5420     37.9536        2220.6537     92.5438     37.9536
          2      71.9944   2365.4859     90.4159          71.9927   2378.1433     90.4159
          3      31.6751     59.6994   2278.7907          31.6751     59.6994   2291.5790
          (    2284.0910    269.6483      0.5231 ) (    2296.7920    269.6748      0.5224 )
   28     1    2365.4859    -71.9944     90.4159        2378.1433    -71.9927     90.4159
          2     -92.5420   2207.9963    -37.9536         -92.5438   2220.6537    -37.9536
          3      59.6994    -31.6751   2278.7907          59.6994    -31.6751   2291.5790
          (    2284.0910    269.6483      0.5231 ) (    2296.7920    269.6748      0.5224 )
   29     1    7536.0939      4.2546     -0.0000        7548.7514      4.2564     -0.0000
          2      -4.2546   7536.0939      0.0000          -4.2564   7548.7514      0.0000
          3      -0.0000      0.0000   7534.9862          -0.0000      0.0000   7547.7745
          (    7535.7247      1.1077     -1.0000 ) (    7548.4258      0.9769     -1.0000 )
   30     1    7536.0939      4.2546     -0.0000        7548.7514      4.2564     -0.0000
          2      -4.2546   7536.0939      0.0000          -4.2564   7548.7514      0.0000
          3       0.0000     -0.0000   7534.9862           0.0000     -0.0000   7547.7745
          (    7535.7247      1.1077     -1.0000 ) (    7548.4258      0.9769     -1.0000 )
   31     1    7552.2757    215.8225    -64.3799        7564.9331    215.8242    -64.3799
          2     161.2506   7662.0510    197.1735         161.2489   7674.7084    197.1735
          3    -107.6079    258.9518   8042.4077        -107.6079    258.9518   8055.1961
          (    7752.2448    802.6326     -0.0327 ) (    7764.9459    802.7283     -0.0326 )
   32     1    7662.0510   -161.2506   -197.1735        7674.7084   -161.2489   -197.1735
          2    -215.8225   7552.2757    -64.3799        -215.8242   7564.9331    -64.3799
          3    -258.9518   -107.6079   8042.4077        -258.9518   -107.6079   8055.1961
          (    7752.2448    802.6326     -0.0327 ) (    7764.9459    802.7283     -0.0326 )
   33     1    7662.0510   -161.2506    197.1735        7674.7084   -161.2489    197.1735
          2    -215.8225   7552.2757     64.3799        -215.8242   7564.9331     64.3799
          3     258.9518    107.6079   8042.4077         258.9518    107.6079   8055.1961
          (    7752.2448    802.6326     -0.0327 ) (    7764.9459    802.7283     -0.0326 )
   34     1    7552.2757    215.8225     64.3799        7564.9331    215.8242     64.3799
          2     161.2506   7662.0510   -197.1735         161.2489   7674.7084   -197.1735
          3     107.6079   -258.9518   8042.4077         107.6079   -258.9518   8055.1961
          (    7752.2448    802.6326     -0.0327 ) (    7764.9459    802.7283     -0.0326 )
   35     1    7552.2757    215.8225    -64.3799        7564.9331    215.8242    -64.3799
          2     161.2506   7662.0510    197.1735         161.2489   7674.7084    197.1735
          3    -107.6079    258.9518   8042.4077        -107.6079    258.9518   8055.1961
          (    7752.2448    802.6326     -0.0327 ) (    7764.9459    802.7283     -0.0326 )
   36     1    7662.0510   -161.2506   -197.1735        7674.7084   -161.2489   -197.1735
          2    -215.8225   7552.2757    -64.3799        -215.8242   7564.9331    -64.3799
          3    -258.9518   -107.6079   8042.4077        -258.9518   -107.6079   8055.1961
          (    7752.2448    802.6326     -0.0327 ) (    7764.9459    802.7283     -0.0326 )
   37     1    7662.0510   -161.2506    197.1735        7674.7084   -161.2489    197.1735
          2    -215.8225   7552.2757     64.3799        -215.8242   7564.9331     64.3799
          3     258.9518    107.6079   8042.4077         258.9518    107.6079   8055.1961
          (    7752.2448    802.6326     -0.0327 ) (    7764.9459    802.7283     -0.0326 )
   38     1    7552.2757    215.8225     64.3799        7564.9331    215.8242     64.3799
          2     161.2506   7662.0510   -197.1735         161.2489   7674.7084   -197.1735
          3     107.6079   -258.9518   8042.4077         107.6079   -258.9518   8055.1961
          (    7752.2448    802.6326     -0.0327 ) (    7764.9459    802.7283     -0.0326 )
   39     1    7827.4120   -199.3087   -460.1733        7840.0694   -199.3069   -460.1733
          2    -216.1395   7392.2772    253.0153        -216.1413   7404.9347    253.0153
          3    -400.8681    281.7332   7831.2957        -400.8681    281.7332   7844.0840
          (    7683.6616   1109.2061      0.7396 ) (    7696.3627   1109.2438      0.7396 )
   40     1    7392.2772    216.1395   -253.0153        7404.9347    216.1413   -253.0153
          2     199.3087   7827.4120   -460.1733         199.3069   7840.0694   -460.1733
          3    -281.7332   -400.8681   7831.2957        -281.7332   -400.8681   7844.0840
          (    7683.6616   1109.2061      0.7396 ) (    7696.3627   1109.2438      0.7396 )
   41     1    7392.2772    216.1395    253.0153        7404.9347    216.1413    253.0153
          2     199.3087   7827.4120    460.1733         199.3069   7840.0694    460.1733
          3     281.7332    400.8681   7831.2957         281.7332    400.8681   7844.0840
          (    7683.6616   1109.2061      0.7396 ) (    7696.3627   1109.2438      0.7396 )
   42     1    7827.4120   -199.3087    460.1733        7840.0694   -199.3069    460.1733
          2    -216.1395   7392.2772   -253.0153        -216.1413   7404.9347   -253.0153
          3     400.8681   -281.7332   7831.2957         400.8681   -281.7332   7844.0840
          (    7683.6616   1109.2061      0.7396 ) (    7696.3627   1109.2438      0.7396 )
   43     1    7827.4120   -199.3087   -460.1733        7840.0694   -199.3069   -460.1733
          2    -216.1395   7392.2772    253.0153        -216.1413   7404.9347    253.0153
          3    -400.8681    281.7332   7831.2957        -400.8681    281.7332   7844.0840
          (    7683.6616   1109.2061      0.7396 ) (    7696.3627   1109.2438      0.7396 )
   44     1    7392.2772    216.1395   -253.0153        7404.9347    216.1413   -253.0153
          2     199.3087   7827.4120   -460.1733         199.3069   7840.0694   -460.1733
          3    -281.7332   -400.8681   7831.2957        -281.7332   -400.8681   7844.0840
          (    7683.6616   1109.2061      0.7396 ) (    7696.3627   1109.2438      0.7396 )
   45     1    7392.2772    216.1395    253.0153        7404.9347    216.1413    253.0153
          2     199.3087   7827.4120    460.1733         199.3069   7840.0694    460.1733
          3     281.7332    400.8681   7831.2957         281.7332    400.8681   7844.0840
          (    7683.6616   1109.2061      0.7396 ) (    7696.3627   1109.2438      0.7396 )
   46     1    7827.4120   -199.3087    460.1733        7840.0694   -199.3069    460.1733
          2    -216.1395   7392.2772   -253.0153        -216.1413   7404.9347   -253.0153
          3     400.8681   -281.7332   7831.2957         400.8681   -281.7332   7844.0840
          (    7683.6616   1109.2061      0.7396 ) (    7696.3627   1109.2438      0.7396 )
```

The susceptibility's mean is -751.1. For a cell of 1257.3 Å³ that is -0.992×10⁻⁶ by volume, so the sample's own field adds −(8π/3) × (-0.992) = 8.31 ppm. Atom 1's tensor without that term has the diagonal -3.96, 2.48, 6.29, whose mean is 1.60. With the term, and averaged over like atoms, O1 has 9.91 ppm. Like atoms differ by at most 0.00 ppm before they are averaged.

| Site | σ₁₁ | σ₂₂ | σ₃₃ | Isotropic |
| --- | --- | --- | --- | --- |
| O1 | -6.4 | 6.3 | 29.8 | 9.9 |
| Br1 | 1845.9 | 1845.9 | 2068.3 | 1920.0 |
| Br2 | 2094.4 | 2214.5 | 2234.3 | 2181.0 |
| Br3 | 2214.9 | 2238.0 | 2238.0 | 2230.3 |
| Br4 | 2181.0 | 2245.4 | 2450.7 | 2292.4 |
| Pb1 | 7543.4 | 7544.4 | 7544.4 | 7544.0 |
| Pb2 | 7354.8 | 7769.3 | 8157.6 | 7760.6 |
| Pb3 | 7274.1 | 7418.5 | 8383.3 | 7692.0 |

The coarser mesh makes the crystal repeat after at least 16.7 Å, with 8 k-points. On it r²SCAN-L's least direct gap is 3.21 eV. VASP's susceptibility, in 10⁻⁶ cm³ per mole of cells, and its tensors, in ppm, are:

```
Approximate magnetic susceptibility, vGv (10^-6 cm^3/mole)
     1       -695.740439         -0.789511          0.000000
     2          0.789511       -695.740439          0.000000
     3          0.000000          0.000000       -752.877058

CSA tensor (J. Mason, Solid State Nucl. Magn. Reson. 2, 285 (1993))
  for chemical shielding  (including the isotropic core contribution)
  BDIR labels direction of applied magnetic field (i.e. B0)
  For BDIR==1, B0 along x-axis, etc.
  Induced field listed along cartesian directions for each BDIR
 ------------------------------------------------------------------------------------------
                 EXCLUDING G=0 CONTRIBUTION              INCLUDING G=0 CONTRIBUTION
 ------------------------------------------------------------------------------------------
  ion  BDIR            X           Y           Z                X           Y           Z
          (   iso_shield        span        skew ) (   iso_shield        span        skew )
 ------------------------------------------------------------------------------------------
    1     1      -4.2259     -0.6345     -9.6533           7.9824     -0.6291     -9.6533
          2       2.9201      7.4121     23.1767           2.9147     19.6204     23.1767
          3     -14.8347      3.0393      6.1252         -14.8347      3.0393     18.8891
          (       3.1038     38.1380      0.0319 ) (      15.4973     38.2264      0.0423 )
    2     1       7.4121     -2.9201    -23.1767          19.6204     -2.9147    -23.1767
          2       0.6345     -4.2259     -9.6533           0.6291      7.9824     -9.6533
          3      -3.0393    -14.8347      6.1252          -3.0393    -14.8347     18.8891
          (       3.1038     38.1380      0.0319 ) (      15.4973     38.2264      0.0423 )
    3     1       7.4121     -2.9201     23.1767          19.6204     -2.9147     23.1767
          2       0.6345     -4.2259      9.6533           0.6291      7.9824      9.6533
          3       3.0393     14.8347      6.1252           3.0393     14.8347     18.8891
          (       3.1038     38.1380      0.0319 ) (      15.4973     38.2264      0.0423 )
    4     1      -4.2259     -0.6345      9.6533           7.9824     -0.6291      9.6533
          2       2.9201      7.4121    -23.1767           2.9147     19.6204    -23.1767
          3      14.8347     -3.0393      6.1252          14.8347     -3.0393     18.8891
          (       3.1038     38.1380      0.0319 ) (      15.4973     38.2264      0.0423 )
    5     1      -4.2259     -0.6345     -9.6533           7.9824     -0.6291     -9.6533
          2       2.9201      7.4121     23.1767           2.9147     19.6204     23.1767
          3     -14.8347      3.0393      6.1252         -14.8347      3.0393     18.8891
          (       3.1038     38.1380      0.0319 ) (      15.4973     38.2264      0.0423 )
    6     1       7.4121     -2.9201    -23.1767          19.6204     -2.9147    -23.1767
          2       0.6345     -4.2259     -9.6533           0.6291      7.9824     -9.6533
          3      -3.0393    -14.8347      6.1252          -3.0393    -14.8347     18.8891
          (       3.1038     38.1380      0.0319 ) (      15.4973     38.2264      0.0423 )
    7     1       7.4121     -2.9201     23.1767          19.6204     -2.9147     23.1767
          2       0.6345     -4.2259      9.6533           0.6291      7.9824      9.6533
          3       3.0393     14.8347      6.1252           3.0393     14.8347     18.8891
          (       3.1038     38.1380      0.0319 ) (      15.4973     38.2264      0.0423 )
    8     1      -4.2259     -0.6345      9.6533           7.9824     -0.6291      9.6533
          2       2.9201      7.4121    -23.1767           2.9147     19.6204    -23.1767
          3      14.8347     -3.0393      6.1252          14.8347     -3.0393     18.8891
          (       3.1038     38.1380      0.0319 ) (      15.4973     38.2264      0.0423 )
    9     1    1821.2117    -23.9433      0.0000        1833.4200    -23.9379     -0.0000
          2      23.9433   1821.2117     -0.0000          23.9379   1833.4200     -0.0000
          3      -0.0000     -0.0000   2063.2183          -0.0000     -0.0000   2075.9823
          (    1901.8805    242.0066      1.0000 ) (    1914.2741    242.5623      1.0000 )
   10     1    1821.2117    -23.9433      0.0000        1833.4200    -23.9379     -0.0000
          2      23.9433   1821.2117      0.0000          23.9379   1833.4200      0.0000
          3      -0.0000      0.0000   2063.2183          -0.0000      0.0000   2075.9823
          (    1901.8805    242.0066      1.0000 ) (    1914.2741    242.5623      1.0000 )
   11     1    2176.4467     39.6064     20.0749        2188.6550     39.6118     20.0749
          2      28.9977   2109.3034    -66.7087          28.9923   2121.5117    -66.7087
          3      20.3365    -50.0594   2182.8327          20.3365    -50.0594   2195.5967
          (    2156.1943    152.0086     -0.6746 ) (    2168.5878    152.3235     -0.6697 )
   12     1    2109.3034    -28.9977     66.7087        2121.5117    -28.9923     66.7087
          2     -39.6064   2176.4467     20.0749         -39.6118   2188.6550     20.0749
          3      50.0594     20.3365   2182.8327          50.0594     20.3365   2195.5967
          (    2156.1943    152.0086     -0.6746 ) (    2168.5878    152.3235     -0.6697 )
   13     1    2109.3034    -28.9977    -66.7087        2121.5117    -28.9923    -66.7087
          2     -39.6064   2176.4467    -20.0749         -39.6118   2188.6550    -20.0749
          3     -50.0594    -20.3365   2182.8327         -50.0594    -20.3365   2195.5967
          (    2156.1943    152.0086     -0.6746 ) (    2168.5878    152.3235     -0.6697 )
   14     1    2176.4467     39.6064    -20.0749        2188.6550     39.6118    -20.0749
          2      28.9977   2109.3034     66.7087          28.9923   2121.5117     66.7087
          3     -20.3365     50.0594   2182.8327         -20.3365     50.0594   2195.5967
          (    2156.1943    152.0086     -0.6746 ) (    2168.5878    152.3235     -0.6697 )
   15     1    2176.4467     39.6064     20.0749        2188.6550     39.6118     20.0749
          2      28.9977   2109.3034    -66.7087          28.9923   2121.5117    -66.7087
          3      20.3365    -50.0594   2182.8327          20.3365    -50.0594   2195.5967
          (    2156.1943    152.0086     -0.6746 ) (    2168.5878    152.3235     -0.6697 )
   16     1    2109.3034    -28.9977     66.7087        2121.5117    -28.9923     66.7087
          2     -39.6064   2176.4467     20.0749         -39.6118   2188.6550     20.0749
          3      50.0594     20.3365   2182.8327          50.0594     20.3365   2195.5967
          (    2156.1943    152.0086     -0.6746 ) (    2168.5878    152.3235     -0.6697 )
   17     1    2109.3034    -28.9977    -66.7087        2121.5117    -28.9923    -66.7087
          2     -39.6064   2176.4467    -20.0749         -39.6118   2188.6550    -20.0749
          3     -50.0594    -20.3365   2182.8327         -50.0594    -20.3365   2195.5967
          (    2156.1943    152.0086     -0.6746 ) (    2168.5878    152.3235     -0.6697 )
   18     1    2176.4467     39.6064    -20.0749        2188.6550     39.6118    -20.0749
          2      28.9977   2109.3034     66.7087          28.9923   2121.5117     66.7087
          3     -20.3365     50.0594   2182.8327         -20.3365     50.0594   2195.5967
          (    2156.1943    152.0086     -0.6746 ) (    2168.5878    152.3235     -0.6697 )
   19     1    2362.3531    -28.1735      0.0000        2374.5615    -28.1680     -0.0000
          2      28.1735   2362.3531      0.0000          28.1680   2374.5615      0.0000
          3       0.0000      0.0000   2210.2826           0.0000     -0.0000   2223.0466
          (    2311.6630    152.0705     -1.0000 ) (    2324.0565    151.5149     -1.0000 )
   20     1    2362.3531    -28.1735      0.0000        2374.5615    -28.1680     -0.0000
          2      28.1735   2362.3531      0.0000          28.1680   2374.5615      0.0000
          3       0.0000      0.0000   2210.2826           0.0000     -0.0000   2223.0466
          (    2311.6630    152.0705     -1.0000 ) (    2324.0565    151.5149     -1.0000 )
   21     1    2401.8805    -82.4412    -78.6557        2414.0888    -82.4358    -78.6557
          2    -115.7804   2242.8476     17.5538        -115.7858   2255.0559     17.5538
          3     -59.4350     31.6487   2280.0659         -59.4350     31.6487   2292.8299
          (    2308.2647    282.1205      0.5781 ) (    2320.6582    282.1804      0.5748 )
   22     1    2242.8476    115.7804    -17.5538        2255.0559    115.7858    -17.5538
          2      82.4412   2401.8805    -78.6557          82.4358   2414.0888    -78.6557
          3     -31.6487    -59.4350   2280.0659         -31.6487    -59.4350   2292.8299
          (    2308.2647    282.1205      0.5781 ) (    2320.6582    282.1804      0.5748 )
   23     1    2242.8476    115.7804     17.5538        2255.0559    115.7858     17.5538
          2      82.4412   2401.8805     78.6557          82.4358   2414.0888     78.6557
          3      31.6487     59.4350   2280.0659          31.6487     59.4350   2292.8299
          (    2308.2647    282.1205      0.5781 ) (    2320.6582    282.1804      0.5748 )
   24     1    2401.8805    -82.4412     78.6557        2414.0888    -82.4358     78.6557
          2    -115.7804   2242.8476    -17.5538        -115.7858   2255.0559    -17.5538
          3      59.4350    -31.6487   2280.0659          59.4350    -31.6487   2292.8299
          (    2308.2647    282.1205      0.5781 ) (    2320.6582    282.1804      0.5748 )
   25     1    2401.8805    -82.4412    -78.6557        2414.0888    -82.4358    -78.6557
          2    -115.7804   2242.8476     17.5538        -115.7858   2255.0559     17.5538
          3     -59.4350     31.6487   2280.0659         -59.4350     31.6487   2292.8299
          (    2308.2647    282.1205      0.5781 ) (    2320.6582    282.1804      0.5748 )
   26     1    2242.8476    115.7804    -17.5538        2255.0559    115.7858    -17.5538
          2      82.4412   2401.8805    -78.6557          82.4358   2414.0888    -78.6557
          3     -31.6487    -59.4350   2280.0659         -31.6487    -59.4350   2292.8299
          (    2308.2647    282.1205      0.5781 ) (    2320.6582    282.1804      0.5748 )
   27     1    2242.8476    115.7804     17.5538        2255.0559    115.7858     17.5538
          2      82.4412   2401.8805     78.6557          82.4358   2414.0888     78.6557
          3      31.6487     59.4350   2280.0659          31.6487     59.4350   2292.8299
          (    2308.2647    282.1205      0.5781 ) (    2320.6582    282.1804      0.5748 )
   28     1    2401.8805    -82.4412     78.6557        2414.0888    -82.4358     78.6557
          2    -115.7804   2242.8476    -17.5538        -115.7858   2255.0559    -17.5538
          3      59.4350    -31.6487   2280.0659          59.4350    -31.6487   2292.8299
          (    2308.2647    282.1205      0.5781 ) (    2320.6582    282.1804      0.5748 )
   29     1    7546.0591     -3.7245      0.0000        7558.2675     -3.7190     -0.0000
          2       3.7245   7546.0591     -0.0000           3.7190   7558.2675     -0.0000
          3       0.0000      0.0000   7538.4816           0.0000      0.0000   7551.2455
          (    7543.5333      7.5776     -1.0000 ) (    7555.9268      7.0219     -1.0000 )
   30     1    7546.0591     -3.7245      0.0000        7558.2675     -3.7190     -0.0000
          2       3.7245   7546.0591      0.0000           3.7190   7558.2675      0.0000
          3       0.0000      0.0000   7538.4816           0.0000      0.0000   7551.2455
          (    7543.5333      7.5776     -1.0000 ) (    7555.9268      7.0219     -1.0000 )
   31     1    7565.4867    214.3611    -66.2106        7577.6950    214.3666    -66.2106
          2     158.9682   7663.7274    210.9119         158.9628   7675.9358    210.9119
          3    -106.8429    259.0541   8042.8818        -106.8429    259.0541   8055.6458
          (    7757.3653    802.6564     -0.0258 ) (    7769.7588    803.0553     -0.0253 )
   32     1    7663.7274   -158.9682   -210.9119        7675.9358   -158.9628   -210.9119
          2    -214.3611   7565.4867    -66.2106        -214.3666   7577.6950    -66.2106
          3    -259.0541   -106.8429   8042.8818        -259.0541   -106.8429   8055.6458
          (    7757.3653    802.6564     -0.0258 ) (    7769.7588    803.0553     -0.0253 )
   33     1    7663.7274   -158.9682    210.9119        7675.9358   -158.9628    210.9119
          2    -214.3611   7565.4867     66.2106        -214.3666   7577.6950     66.2106
          3     259.0541    106.8429   8042.8818         259.0541    106.8429   8055.6458
          (    7757.3653    802.6564     -0.0258 ) (    7769.7588    803.0553     -0.0253 )
   34     1    7565.4867    214.3611     66.2106        7577.6950    214.3666     66.2106
          2     158.9682   7663.7274   -210.9119         158.9628   7675.9358   -210.9119
          3     106.8429   -259.0541   8042.8818         106.8429   -259.0541   8055.6458
          (    7757.3653    802.6564     -0.0258 ) (    7769.7588    803.0553     -0.0253 )
   35     1    7565.4867    214.3611    -66.2106        7577.6950    214.3666    -66.2106
          2     158.9682   7663.7274    210.9119         158.9628   7675.9358    210.9119
          3    -106.8429    259.0541   8042.8818        -106.8429    259.0541   8055.6458
          (    7757.3653    802.6564     -0.0258 ) (    7769.7588    803.0553     -0.0253 )
   36     1    7663.7274   -158.9682   -210.9119        7675.9358   -158.9628   -210.9119
          2    -214.3611   7565.4867    -66.2106        -214.3666   7577.6950    -66.2106
          3    -259.0541   -106.8429   8042.8818        -259.0541   -106.8429   8055.6458
          (    7757.3653    802.6564     -0.0258 ) (    7769.7588    803.0553     -0.0253 )
   37     1    7663.7274   -158.9682    210.9119        7675.9358   -158.9628    210.9119
          2    -214.3611   7565.4867     66.2106        -214.3666   7577.6950     66.2106
          3     259.0541    106.8429   8042.8818         259.0541    106.8429   8055.6458
          (    7757.3653    802.6564     -0.0258 ) (    7769.7588    803.0553     -0.0253 )
   38     1    7565.4867    214.3611     66.2106        7577.6950    214.3666     66.2106
          2     158.9682   7663.7274   -210.9119         158.9628   7675.9358   -210.9119
          3     106.8429   -259.0541   8042.8818         106.8429   -259.0541   8055.6458
          (    7757.3653    802.6564     -0.0258 ) (    7769.7588    803.0553     -0.0253 )
   39     1    7839.5703   -218.0609   -471.2617        7851.7786   -218.0555   -471.2617
          2    -230.9446   7346.9418    261.3799        -230.9500   7359.1502    261.3799
          3    -399.3980    280.1997   7833.4585        -399.3980    280.1997   7846.2225
          (    7673.3236   1166.0267      0.6855 ) (    7685.7171   1166.2140      0.6852 )
   40     1    7346.9418    230.9446   -261.3799        7359.1502    230.9500   -261.3799
          2     218.0609   7839.5703   -471.2617         218.0555   7851.7786   -471.2617
          3    -280.1997   -399.3980   7833.4585        -280.1997   -399.3980   7846.2225
          (    7673.3236   1166.0267      0.6855 ) (    7685.7171   1166.2140      0.6852 )
   41     1    7346.9418    230.9446    261.3799        7359.1502    230.9500    261.3799
          2     218.0609   7839.5703    471.2617         218.0555   7851.7786    471.2617
          3     280.1997    399.3980   7833.4585         280.1997    399.3980   7846.2225
          (    7673.3236   1166.0267      0.6855 ) (    7685.7171   1166.2140      0.6852 )
   42     1    7839.5703   -218.0609    471.2617        7851.7786   -218.0555    471.2617
          2    -230.9446   7346.9418   -261.3799        -230.9500   7359.1502   -261.3799
          3     399.3980   -280.1997   7833.4585         399.3980   -280.1997   7846.2225
          (    7673.3236   1166.0267      0.6855 ) (    7685.7171   1166.2140      0.6852 )
   43     1    7839.5703   -218.0609   -471.2617        7851.7786   -218.0555   -471.2617
          2    -230.9446   7346.9418    261.3799        -230.9500   7359.1502    261.3799
          3    -399.3980    280.1997   7833.4585        -399.3980    280.1997   7846.2225
          (    7673.3236   1166.0267      0.6855 ) (    7685.7171   1166.2140      0.6852 )
   44     1    7346.9418    230.9446   -261.3799        7359.1502    230.9500   -261.3799
          2     218.0609   7839.5703   -471.2617         218.0555   7851.7786   -471.2617
          3    -280.1997   -399.3980   7833.4585        -280.1997   -399.3980   7846.2225
          (    7673.3236   1166.0267      0.6855 ) (    7685.7171   1166.2140      0.6852 )
   45     1    7346.9418    230.9446    261.3799        7359.1502    230.9500    261.3799
          2     218.0609   7839.5703    471.2617         218.0555   7851.7786    471.2617
          3     280.1997    399.3980   7833.4585         280.1997    399.3980   7846.2225
          (    7673.3236   1166.0267      0.6855 ) (    7685.7171   1166.2140      0.6852 )
   46     1    7839.5703   -218.0609    471.2617        7851.7786   -218.0555    471.2617
          2    -230.9446   7346.9418   -261.3799        -230.9500   7359.1502   -261.3799
          3     399.3980   -280.1997   7833.4585         399.3980   -280.1997   7846.2225
          (    7673.3236   1166.0267      0.6855 ) (    7685.7171   1166.2140      0.6852 )
```

The susceptibility's mean is -714.8. For a cell of 1257.3 Å³ that is -0.944×10⁻⁶ by volume, so the sample's own field adds −(8π/3) × (-0.944) = 7.91 ppm. Atom 1's tensor without that term has the diagonal -4.23, 7.41, 6.13, whose mean is 3.10. With the term, and averaged over like atoms, O1 has 11.01 ppm. Like atoms differ by at most 0.00 ppm before they are averaged.

| Site | σ₁₁ | σ₂₂ | σ₃₃ | Isotropic |
| --- | --- | --- | --- | --- |
| O1 | -7.8 | 10.5 | 30.4 | 11.0 |
| Br1 | 1828.9 | 1828.9 | 2071.5 | 1909.8 |
| Br2 | 2070.9 | 2198.1 | 2223.3 | 2164.1 |
| Br3 | 2218.6 | 2370.1 | 2370.1 | 2319.6 |
| Br4 | 2202.1 | 2262.1 | 2484.3 | 2316.2 |
| Pb1 | 7546.8 | 7553.8 | 7553.8 | 7551.4 |
| Pb2 | 7360.3 | 7772.0 | 8163.4 | 7765.3 |
| Pb3 | 7231.3 | 7414.9 | 8397.5 | 7681.2 |

| Site | Atoms | Isotropic shielding (ppm) | Span (ppm) | Skew |
| --- | --- | --- | --- | --- |
| O1 | 8 | 9.9 ± 1.1 | 36.1 ± 2.1 | +0.30 |
| Br1 | 2 | 1920.0 ± 10.2 | 222.4 ± 20.2 | +1.00 |
| Br2 | 8 | 2181.0 ± 16.9 | 139.9 ± 12.4 | -0.72 |
| Br3 | 2 | 2230.3 ± 89.2 | 23.2 ± 128.3 | -1.00 |
| Br4 | 8 | 2292.4 ± 23.8 | 269.7 ± 12.5 | +0.52 |
| Pb1 | 2 | 7544.0 ± 7.4 | 1.0 ± 6.0 | -1.00 |
| Pb2 | 8 | 7760.6 ± 4.7 | 802.7 ± 0.4 | -0.03 |
| Pb3 | 8 | 7692.0 ± 10.7 | 1109.2 ± 57.0 | +0.74 |

### KPb2Br5, a competing phase

Within 0.02 Å its space group is P21/c, and its cell of 32 atoms has these vectors in Å, which fix x, y and z: a₁ = (0.0000, 8.3374, 0.0000); a₂ = (9.2334, 0.0000, 0.0000); a₃ = (0.0007, 0.0000, -12.9957). Each atom's number in VASP's tables for this cell (a supercell has its own), its site and its fractional coordinates are:

```
  1 K1    0.94624 0.49183 0.17069
  2 K1    0.44624 0.50817 0.32931
  3 K1    0.05376 0.50817 0.82931
  4 K1    0.55376 0.49183 0.67069
  5 Br1   0.18607 0.23693 0.27866
  6 Br2   0.84763 0.23407 0.68911
  7 Br2   0.34763 0.76594 0.81089
  8 Br2   0.15237 0.76594 0.31089
  9 Br2   0.65237 0.23406 0.18911
 10 Br1   0.81393 0.76307 0.72134
 11 Br1   0.31393 0.23693 0.77866
 12 Br3   0.96255 0.77463 0.99840
 13 Br4   0.83238 0.04210 0.40291
 14 Br4   0.33238 0.95790 0.09709
 15 Br4   0.16762 0.95790 0.59709
 16 Br4   0.66762 0.04210 0.90291
 17 Br3   0.03745 0.22537 0.00160
 18 Br3   0.46255 0.22537 0.50160
 19 Br5   0.68136 0.45806 0.91770
 20 Br3   0.53745 0.77463 0.49840
 21 Br5   0.81864 0.45806 0.41770
 22 Br5   0.31864 0.54194 0.08230
 23 Br5   0.18136 0.54194 0.58230
 24 Br1   0.68607 0.76307 0.22134
 25 Pb1   0.99174 0.98810 0.17589
 26 Pb2   0.93007 0.74425 0.49477
 27 Pb2   0.43007 0.25575 0.00523
 28 Pb2   0.06993 0.25575 0.50523
 29 Pb2   0.56993 0.74425 0.99477
 30 Pb1   0.50826 0.98810 0.67589
 31 Pb1   0.00826 0.01190 0.82411
 32 Pb1   0.49174 0.01190 0.32411
```

| Site | Atoms in the cell | Neighbours (within 1.2 times either atom's nearest, as they are or scaled by covalent radii, with no atom but hydrogen between; a cation among anions lists only those) |
| --- | --- | --- |
| K1 | 4 | 8 Br at 3.34–3.56 Å; 1 Br at 3.97 Å |
| Br1 | 4 | 3 Pb at 3.10–3.34 Å; 2 K at 3.38–3.39 Å; 2 Br at 3.70 Å |
| Br2 | 4 | 2 Pb at 3.01–3.03 Å; 2 K at 3.42–3.56 Å; 1 Br at 3.62 Å |
| Br3 | 4 | 3 Pb at 3.04–3.29 Å; 2 K at 3.39–3.44 Å; 1 Br at 3.70 Å |
| Br4 | 4 | 4 Pb at 3.03–3.27 Å; 2 Br at 3.62–3.70 Å |
| Br5 | 4 | 2 Pb at 2.97–3.03 Å; 2 K at 3.34–3.40 Å; 1 K at 3.97 Å |
| Pb1 | 4 | 7 Br at 3.01–3.34 Å |
| Pb2 | 4 | 7 Br at 2.97–3.29 Å |

The main mesh makes the crystal repeat after at least 18.5 Å, with 12 k-points. On it r²SCAN-L's least direct gap is 3.52 eV. VASP's susceptibility, in 10⁻⁶ cm³ per mole of cells, and its tensors, in ppm, are:

```
Approximate magnetic susceptibility, vGv (10^-6 cm^3/mole)
     1       -631.614511          0.000000         -1.002348
     2          0.000000       -630.555503          0.000000
     3         -2.483434          0.000000       -630.654944

CSA tensor (J. Mason, Solid State Nucl. Magn. Reson. 2, 285 (1993))
  for chemical shielding  (including the isotropic core contribution)
  BDIR labels direction of applied magnetic field (i.e. B0)
  For BDIR==1, B0 along x-axis, etc.
  Induced field listed along cartesian directions for each BDIR
 ------------------------------------------------------------------------------------------
                 EXCLUDING G=0 CONTRIBUTION              INCLUDING G=0 CONTRIBUTION
 ------------------------------------------------------------------------------------------
  ion  BDIR            X           Y           Z                X           Y           Z
          (   iso_shield        span        skew ) (   iso_shield        span        skew )
 ------------------------------------------------------------------------------------------
    1     1    1204.9673     -2.2349      1.1515        1217.3376     -2.2349      1.1592
          2      -2.0671   1202.1662      5.5475          -2.0671   1214.4706      5.5475
          3       0.5111      7.1588   1197.4255           0.5518      7.1588   1209.7433
          (    1201.5197     14.6444     -0.6076 ) (    1213.8505     14.6497     -0.6154 )
    2     1    1204.9673      2.2349      1.1515        1217.3376      2.2349      1.1592
          2       2.0671   1202.1662     -5.5475           2.0671   1214.4706     -5.5475
          3       0.5111     -7.1588   1197.4255           0.5518     -7.1588   1209.7433
          (    1201.5197     14.6444     -0.6076 ) (    1213.8505     14.6497     -0.6154 )
    3     1    1204.9673     -2.2349      1.1515        1217.3376     -2.2349      1.1592
          2      -2.0671   1202.1662      5.5475          -2.0671   1214.4706      5.5475
          3       0.5111      7.1588   1197.4255           0.5518      7.1588   1209.7433
          (    1201.5197     14.6444     -0.6076 ) (    1213.8505     14.6497     -0.6154 )
    4     1    1204.9673      2.2349      1.1515        1217.3376      2.2349      1.1592
          2       2.0671   1202.1662     -5.5475           2.0671   1214.4706     -5.5475
          3       0.5111     -7.1588   1197.4255           0.5518     -7.1588   1209.7433
          (    1201.5197     14.6444     -0.6076 ) (    1213.8505     14.6497     -0.6154 )
    5     1    2302.3003     37.4422    -27.9680        2314.6706     37.4422    -27.9603
          2      25.6026   2387.0650    -14.2746          25.6026   2399.3694    -14.2746
          3     -32.9307    -25.3544   2368.0024         -32.8900    -25.3544   2380.3202
          (    2352.4559    130.8343     -0.0901 ) (    2364.7867    130.7663     -0.0896 )
    6     1    2261.1109    -22.9114     84.5231        2273.4812    -22.9114     84.5308
          2     -10.7790   2394.1651     22.9610         -10.7790   2406.4695     22.9610
          3      64.4937      8.1300   2406.1343          64.5344      8.1300   2418.4521
          (    2353.8034    212.1380     -0.5901 ) (    2366.1342    212.1345     -0.5898 )
    7     1    2261.1109     22.9114     84.5231        2273.4812     22.9114     84.5308
          2      10.7790   2394.1651    -22.9610          10.7790   2406.4695    -22.9610
          3      64.4937     -8.1300   2406.1343          64.5344     -8.1300   2418.4521
          (    2353.8034    212.1380     -0.5901 ) (    2366.1342    212.1345     -0.5898 )
    8     1    2261.1109    -22.9114     84.5231        2273.4812    -22.9114     84.5308
          2     -10.7790   2394.1651     22.9610         -10.7790   2406.4695     22.9610
          3      64.4937      8.1300   2406.1343          64.5344      8.1300   2418.4521
          (    2353.8034    212.1380     -0.5901 ) (    2366.1342    212.1345     -0.5898 )
    9     1    2261.1109     22.9114     84.5231        2273.4812     22.9114     84.5308
          2      10.7790   2394.1651    -22.9610          10.7790   2406.4695    -22.9610
          3      64.4937     -8.1300   2406.1343          64.5344     -8.1300   2418.4521
          (    2353.8034    212.1380     -0.5901 ) (    2366.1342    212.1345     -0.5898 )
   10     1    2302.3003     37.4422    -27.9680        2314.6706     37.4422    -27.9603
          2      25.6026   2387.0650    -14.2746          25.6026   2399.3694    -14.2746
          3     -32.9307    -25.3544   2368.0024         -32.8900    -25.3544   2380.3202
          (    2352.4559    130.8343     -0.0901 ) (    2364.7867    130.7663     -0.0896 )
   11     1    2302.3003    -37.4422    -27.9680        2314.6706    -37.4422    -27.9603
          2     -25.6026   2387.0650     14.2746         -25.6026   2399.3694     14.2746
          3     -32.9307     25.3544   2368.0024         -32.8900     25.3544   2380.3202
          (    2352.4559    130.8343     -0.0901 ) (    2364.7867    130.7663     -0.0896 )
   12     1    2187.1916      2.1073    -12.8861        2199.5618      2.1073    -12.8784
          2     -19.9848   2329.0809    -42.1628         -19.9848   2341.3853    -42.1628
          3     -12.4446     -8.3558   2347.9958         -12.4038     -8.3558   2360.3136
          (    2288.0894    180.3174     -0.4185 ) (    2300.4202    180.2560     -0.4182 )
   13     1    2125.2899      8.4726     -6.3014        2137.6602      8.4726     -6.2938
          2      12.2435   2251.2381    -14.8968          12.2435   2263.5425    -14.8968
          3      -8.9098    -44.8858   2146.9374          -8.8691    -44.8858   2159.2552
          (    2174.4884    137.3828      0.7459 ) (    2186.8193    137.3083      0.7468 )
   14     1    2125.2899     -8.4726     -6.3014        2137.6602     -8.4726     -6.2938
          2     -12.2435   2251.2381     14.8968         -12.2435   2263.5425     14.8968
          3      -8.9098     44.8858   2146.9374          -8.8691     44.8858   2159.2552
          (    2174.4884    137.3828      0.7459 ) (    2186.8193    137.3083      0.7468 )
   15     1    2125.2899      8.4726     -6.3014        2137.6602      8.4726     -6.2938
          2      12.2435   2251.2381    -14.8968          12.2435   2263.5425    -14.8968
          3      -8.9098    -44.8858   2146.9374          -8.8691    -44.8858   2159.2552
          (    2174.4884    137.3828      0.7459 ) (    2186.8193    137.3083      0.7468 )
   16     1    2125.2899     -8.4726     -6.3014        2137.6602     -8.4726     -6.2938
          2     -12.2435   2251.2381     14.8968         -12.2435   2263.5425     14.8968
          3      -8.9098     44.8858   2146.9374          -8.8691     44.8858   2159.2552
          (    2174.4884    137.3828      0.7459 ) (    2186.8193    137.3083      0.7468 )
   17     1    2187.1916      2.1073    -12.8861        2199.5618      2.1073    -12.8784
          2     -19.9848   2329.0809    -42.1628         -19.9848   2341.3853    -42.1628
          3     -12.4446     -8.3558   2347.9958         -12.4038     -8.3558   2360.3136
          (    2288.0894    180.3174     -0.4185 ) (    2300.4202    180.2560     -0.4182 )
   18     1    2187.1916     -2.1073    -12.8861        2199.5618     -2.1073    -12.8784
          2      19.9848   2329.0809     42.1628          19.9848   2341.3853     42.1628
          3     -12.4446      8.3558   2347.9958         -12.4038      8.3558   2360.3136
          (    2288.0894    180.3174     -0.4185 ) (    2300.4202    180.2560     -0.4182 )
   19     1    2386.5124    -18.3161    -10.9353        2398.8827    -18.3161    -10.9277
          2     -23.5132   2292.0137     17.2917         -23.5132   2304.3181     17.2917
          3      -5.3554     29.6064   2325.9480          -5.3147     29.6064   2338.2658
          (    2334.8247    115.6350      0.0461 ) (    2347.1555    115.6851      0.0460 )
   20     1    2187.1916     -2.1073    -12.8861        2199.5618     -2.1073    -12.8784
          2      19.9848   2329.0809     42.1628          19.9848   2341.3853     42.1628
          3     -12.4446      8.3558   2347.9958         -12.4038      8.3558   2360.3136
          (    2288.0894    180.3174     -0.4185 ) (    2300.4202    180.2560     -0.4182 )
   21     1    2386.5124     18.3161    -10.9353        2398.8827     18.3161    -10.9277
          2      23.5132   2292.0137    -17.2917          23.5132   2304.3181    -17.2917
          3      -5.3554    -29.6064   2325.9480          -5.3147    -29.6064   2338.2658
          (    2334.8247    115.6350      0.0461 ) (    2347.1555    115.6851      0.0460 )
   22     1    2386.5124    -18.3161    -10.9353        2398.8827    -18.3161    -10.9277
          2     -23.5132   2292.0137     17.2917         -23.5132   2304.3181     17.2917
          3      -5.3554     29.6064   2325.9480          -5.3147     29.6064   2338.2658
          (    2334.8247    115.6350      0.0461 ) (    2347.1555    115.6851      0.0460 )
   23     1    2386.5124     18.3161    -10.9353        2398.8827     18.3161    -10.9277
          2      23.5132   2292.0137    -17.2917          23.5132   2304.3181    -17.2917
          3      -5.3554    -29.6064   2325.9480          -5.3147    -29.6064   2338.2658
          (    2334.8247    115.6350      0.0461 ) (    2347.1555    115.6851      0.0460 )
   24     1    2302.3003    -37.4422    -27.9680        2314.6706    -37.4422    -27.9603
          2     -25.6026   2387.0650     14.2746         -25.6026   2399.3694     14.2746
          3     -32.9307     25.3544   2368.0024         -32.8900     25.3544   2380.3202
          (    2352.4559    130.8343     -0.0901 ) (    2364.7867    130.7663     -0.0896 )
   25     1    8339.1934   -128.0212    -15.6957        8351.5637   -128.0212    -15.6880
          2    -114.2920   8042.8961   -295.2144        -114.2920   8055.2005   -295.2144
          3     -62.9806   -305.0587   8141.9888         -62.9399   -305.0587   8154.3065
          (    8174.6928    666.3763     -0.6983 ) (    8187.0236    666.4030     -0.6983 )
   26     1    8058.4006     72.0161    -68.2924        8070.7708     72.0161    -68.2848
          2      84.8640   7687.8072    144.7238          84.8640   7700.1116    144.7238
          3     -69.2886    154.2515   8152.3054         -69.2479    154.2515   8164.6232
          (    7966.1711    587.2781     -0.5049 ) (    7978.5019    587.2749     -0.5051 )
   27     1    8058.4006    -72.0161    -68.2924        8070.7708    -72.0161    -68.2848
          2     -84.8640   7687.8072   -144.7238         -84.8640   7700.1116   -144.7238
          3     -69.2886   -154.2515   8152.3054         -69.2479   -154.2515   8164.6232
          (    7966.1711    587.2781     -0.5049 ) (    7978.5019    587.2749     -0.5051 )
   28     1    8058.4006     72.0161    -68.2924        8070.7708     72.0161    -68.2848
          2      84.8640   7687.8072    144.7238          84.8640   7700.1116    144.7238
          3     -69.2886    154.2515   8152.3054         -69.2479    154.2515   8164.6232
          (    7966.1711    587.2781     -0.5049 ) (    7978.5019    587.2749     -0.5051 )
   29     1    8058.4006    -72.0161    -68.2924        8070.7708    -72.0161    -68.2848
          2     -84.8640   7687.8072   -144.7238         -84.8640   7700.1116   -144.7238
          3     -69.2886   -154.2515   8152.3054         -69.2479   -154.2515   8164.6232
          (    7966.1711    587.2781     -0.5049 ) (    7978.5019    587.2749     -0.5051 )
   30     1    8339.1934    128.0212    -15.6957        8351.5637    128.0212    -15.6880
          2     114.2920   8042.8961    295.2144         114.2920   8055.2005    295.2144
          3     -62.9806    305.0587   8141.9888         -62.9399    305.0587   8154.3065
          (    8174.6928    666.3763     -0.6983 ) (    8187.0236    666.4030     -0.6983 )
   31     1    8339.1934   -128.0212    -15.6957        8351.5637   -128.0212    -15.6880
          2    -114.2920   8042.8961   -295.2144        -114.2920   8055.2005   -295.2144
          3     -62.9806   -305.0587   8141.9888         -62.9399   -305.0587   8154.3065
          (    8174.6928    666.3763     -0.6983 ) (    8187.0236    666.4030     -0.6983 )
   32     1    8339.1934    128.0212    -15.6957        8351.5637    128.0212    -15.6880
          2     114.2920   8042.8961    295.2144         114.2920   8055.2005    295.2144
          3     -62.9806    305.0587   8141.9888         -62.9399    305.0587   8154.3065
          (    8174.6928    666.3763     -0.6983 ) (    8187.0236    666.4030     -0.6983 )
```

The susceptibility's mean is -630.9. For a cell of 1000.4 Å³ that is -1.047×10⁻⁶ by volume, so the sample's own field adds −(8π/3) × (-1.047) = 8.77 ppm. Atom 1's tensor without that term has the diagonal 1204.97, 1202.17, 1197.43, whose mean is 1201.52. With the term, and averaged over like atoms, K1 has 1210.29 ppm. Like atoms differ by at most 0.00 ppm before they are averaged.

| Site | σ₁₁ | σ₂₂ | σ₃₃ | Isotropic |
| --- | --- | --- | --- | --- |
| K1 | 1201.5 | 1213.3 | 1216.1 | 1210.3 |
| Br1 | 2293.9 | 2365.1 | 2424.7 | 2361.2 |
| Br2 | 2235.6 | 2404.3 | 2447.8 | 2362.6 |
| Br3 | 2194.1 | 2322.0 | 2374.4 | 2296.9 |
| Br4 | 2131.7 | 2149.1 | 2269.0 | 2183.3 |
| Br5 | 2286.7 | 2341.8 | 2402.3 | 2343.6 |
| Pb1 | 7772.7 | 8338.6 | 8439.1 | 8183.5 |
| Pb2 | 7631.9 | 8073.8 | 8219.1 | 7974.9 |

The coarser mesh makes the crystal repeat after at least 13 Å, with 4 k-points. On it r²SCAN-L's least direct gap is 3.56 eV. VASP's susceptibility, in 10⁻⁶ cm³ per mole of cells, and its tensors, in ppm, are:

```
Approximate magnetic susceptibility, vGv (10^-6 cm^3/mole)
     1       -693.474280          0.000000         -3.618958
     2          0.000000       -651.508769          0.000000
     3         -5.437793          0.000000       -663.320484

CSA tensor (J. Mason, Solid State Nucl. Magn. Reson. 2, 285 (1993))
  for chemical shielding  (including the isotropic core contribution)
  BDIR labels direction of applied magnetic field (i.e. B0)
  For BDIR==1, B0 along x-axis, etc.
  Induced field listed along cartesian directions for each BDIR
 ------------------------------------------------------------------------------------------
                 EXCLUDING G=0 CONTRIBUTION              INCLUDING G=0 CONTRIBUTION
 ------------------------------------------------------------------------------------------
  ion  BDIR            X           Y           Z                X           Y           Z
          (   iso_shield        span        skew ) (   iso_shield        span        skew )
 ------------------------------------------------------------------------------------------
    1     1    1205.4379      0.8776      2.5638        1218.7315      0.8776      2.5963
          2      -3.5491   1197.4841     -2.2182          -3.5491   1210.0327     -2.2182
          3      -0.5462      8.3100   1191.4562          -0.4889      8.3100   1204.2109
          (    1198.1261     15.6271     -0.1013 ) (    1210.9917     16.1894     -0.0478 )
    2     1    1205.4379     -0.8776      2.5638        1218.7315     -0.8776      2.5963
          2       3.5491   1197.4841      2.2182           3.5491   1210.0327      2.2182
          3      -0.5462     -8.3100   1191.4562          -0.4889     -8.3100   1204.2109
          (    1198.1261     15.6271     -0.1013 ) (    1210.9917     16.1894     -0.0478 )
    3     1    1205.4379      0.8776      2.5638        1218.7315      0.8776      2.5963
          2      -3.5491   1197.4841     -2.2182          -3.5491   1210.0327     -2.2182
          3      -0.5462      8.3100   1191.4562          -0.4889      8.3100   1204.2109
          (    1198.1261     15.6271     -0.1013 ) (    1210.9917     16.1894     -0.0478 )
    4     1    1205.4379     -0.8776      2.5638        1218.7315     -0.8776      2.5963
          2       3.5491   1197.4841      2.2182           3.5491   1210.0327      2.2182
          3      -0.5462     -8.3100   1191.4562          -0.4889     -8.3100   1204.2109
          (    1198.1261     15.6271     -0.1013 ) (    1210.9917     16.1894     -0.0478 )
    5     1    2111.9151    -18.8732     -4.7502        2125.2087    -18.8732     -4.7176
          2      -4.8766   2344.4806    -19.0874          -4.8766   2357.0292    -19.0874
          3     -25.4421    -16.3990   2383.4564         -25.3848    -16.3990   2396.2111
          (    2279.9507    280.3031     -0.6299 ) (    2292.8163    279.7355     -0.6281 )
    6     1    2065.4067    -40.9509     12.2874        2078.7003    -40.9509     12.3199
          2    -143.8046   2290.4009     70.1276        -143.8046   2302.9495     70.1276
          3     102.9596     -9.8064   2447.7270         103.0169     -9.8064   2460.4817
          (    2267.8449    435.5001     -0.3792 ) (    2280.7105    435.0864     -0.3780 )
    7     1    2065.4067     40.9509     12.2874        2078.7003     40.9509     12.3199
          2     143.8046   2290.4009    -70.1276         143.8046   2302.9495    -70.1276
          3     102.9596      9.8064   2447.7270         103.0169      9.8064   2460.4817
          (    2267.8449    435.5001     -0.3792 ) (    2280.7105    435.0864     -0.3780 )
    8     1    2065.4067    -40.9509     12.2874        2078.7003    -40.9509     12.3199
          2    -143.8046   2290.4009     70.1276        -143.8046   2302.9495     70.1276
          3     102.9596     -9.8064   2447.7270         103.0169     -9.8064   2460.4817
          (    2267.8449    435.5001     -0.3792 ) (    2280.7105    435.0864     -0.3780 )
    9     1    2065.4067     40.9509     12.2874        2078.7003     40.9509     12.3199
          2     143.8046   2290.4009    -70.1276         143.8046   2302.9495    -70.1276
          3     102.9596      9.8064   2447.7270         103.0169      9.8064   2460.4817
          (    2267.8449    435.5001     -0.3792 ) (    2280.7105    435.0864     -0.3780 )
   10     1    2111.9151    -18.8732     -4.7502        2125.2087    -18.8732     -4.7176
          2      -4.8766   2344.4806    -19.0874          -4.8766   2357.0292    -19.0874
          3     -25.4421    -16.3990   2383.4564         -25.3848    -16.3990   2396.2111
          (    2279.9507    280.3031     -0.6299 ) (    2292.8163    279.7355     -0.6281 )
   11     1    2111.9151     18.8732     -4.7502        2125.2087     18.8732     -4.7176
          2       4.8766   2344.4806     19.0874           4.8766   2357.0292     19.0874
          3     -25.4421     16.3990   2383.4564         -25.3848     16.3990   2396.2111
          (    2279.9507    280.3031     -0.6299 ) (    2292.8163    279.7355     -0.6281 )
   12     1    2111.4417    -27.5614     32.2323        2124.7353    -27.5614     32.2648
          2     -38.0625   2291.4695   -101.6738         -38.0625   2304.0181   -101.6738
          3     -32.3865     31.0928   2334.5564         -32.3292     31.0928   2347.3112
          (    2245.8225    249.9766     -0.3687 ) (    2258.6882    249.4142     -0.3665 )
   13     1    1999.6487     52.4786     10.9308        2012.9423     52.4786     10.9634
          2      30.3054   2336.1549    -24.8327          30.3054   2348.7035    -24.8327
          3      21.4840    -70.7059   2143.3321          21.5412    -70.7059   2156.0868
          (    2159.7119    359.8170      0.1928 ) (    2172.5775    359.1268      0.1939 )
   14     1    1999.6487    -52.4786     10.9308        2012.9423    -52.4786     10.9634
          2     -30.3054   2336.1549     24.8327         -30.3054   2348.7035     24.8327
          3      21.4840     70.7059   2143.3321          21.5412     70.7059   2156.0868
          (    2159.7119    359.8170      0.1928 ) (    2172.5775    359.1268      0.1939 )
   15     1    1999.6487     52.4786     10.9308        2012.9423     52.4786     10.9634
          2      30.3054   2336.1549    -24.8327          30.3054   2348.7035    -24.8327
          3      21.4840    -70.7059   2143.3321          21.5412    -70.7059   2156.0868
          (    2159.7119    359.8170      0.1928 ) (    2172.5775    359.1268      0.1939 )
   16     1    1999.6487    -52.4786     10.9308        2012.9423    -52.4786     10.9634
          2     -30.3054   2336.1549     24.8327         -30.3054   2348.7035     24.8327
          3      21.4840     70.7059   2143.3321          21.5412     70.7059   2156.0868
          (    2159.7119    359.8170      0.1928 ) (    2172.5775    359.1268      0.1939 )
   17     1    2111.4417    -27.5614     32.2323        2124.7353    -27.5614     32.2648
          2     -38.0625   2291.4695   -101.6738         -38.0625   2304.0181   -101.6738
          3     -32.3865     31.0928   2334.5564         -32.3292     31.0928   2347.3112
          (    2245.8225    249.9766     -0.3687 ) (    2258.6882    249.4142     -0.3665 )
   18     1    2111.4417     27.5614     32.2323        2124.7353     27.5614     32.2648
          2      38.0625   2291.4695    101.6738          38.0625   2304.0181    101.6738
          3     -32.3865    -31.0928   2334.5564         -32.3292    -31.0928   2347.3112
          (    2245.8225    249.9766     -0.3687 ) (    2258.6882    249.4142     -0.3665 )
   19     1    2332.8404    -30.1876     -7.9816        2346.1340    -30.1876     -7.9491
          2      16.9923   2257.4885    -30.0055          16.9923   2270.0371    -30.0055
          3     -10.6914     40.1939   2320.2293         -10.6341     40.1939   2332.9841
          (    2303.5194     82.0107     -0.4310 ) (    2316.3851     82.5886     -0.4296 )
   20     1    2111.4417     27.5614     32.2323        2124.7353     27.5614     32.2648
          2      38.0625   2291.4695    101.6738          38.0625   2304.0181    101.6738
          3     -32.3865    -31.0928   2334.5564         -32.3292    -31.0928   2347.3112
          (    2245.8225    249.9766     -0.3687 ) (    2258.6882    249.4142     -0.3665 )
   21     1    2332.8404     30.1876     -7.9816        2346.1340     30.1876     -7.9491
          2     -16.9923   2257.4885     30.0055         -16.9923   2270.0371     30.0055
          3     -10.6914    -40.1939   2320.2293         -10.6341    -40.1939   2332.9841
          (    2303.5194     82.0107     -0.4310 ) (    2316.3851     82.5886     -0.4296 )
   22     1    2332.8404    -30.1876     -7.9816        2346.1340    -30.1876     -7.9491
          2      16.9923   2257.4885    -30.0055          16.9923   2270.0371    -30.0055
          3     -10.6914     40.1939   2320.2293         -10.6341     40.1939   2332.9841
          (    2303.5194     82.0107     -0.4310 ) (    2316.3851     82.5886     -0.4296 )
   23     1    2332.8404     30.1876     -7.9816        2346.1340     30.1876     -7.9491
          2     -16.9923   2257.4885     30.0055         -16.9923   2270.0371     30.0055
          3     -10.6914    -40.1939   2320.2293         -10.6341    -40.1939   2332.9841
          (    2303.5194     82.0107     -0.4310 ) (    2316.3851     82.5886     -0.4296 )
   24     1    2111.9151     18.8732     -4.7502        2125.2087     18.8732     -4.7176
          2       4.8766   2344.4806     19.0874           4.8766   2357.0292     19.0874
          3     -25.4421     16.3990   2383.4564         -25.3848     16.3990   2396.2111
          (    2279.9507    280.3031     -0.6299 ) (    2292.8163    279.7355     -0.6281 )
   25     1    8327.9175   -141.7579    -15.4004        8341.2111   -141.7579    -15.3679
          2    -129.4222   8047.8194   -289.9056        -129.4222   8060.3680   -289.9056
          3     -55.8327   -312.7575   8142.1414         -55.7754   -312.7575   8154.8961
          (    8172.6261    680.1574     -0.6261 ) (    8185.4917    680.3565     -0.6267 )
   26     1    8020.5660     98.4764    -65.2076        8033.8596     98.4764    -65.1750
          2     107.0847   7650.2672    198.9061         107.0847   7662.8157    198.9061
          3     -67.5631    138.3795   8165.0734         -67.5058    138.3795   8177.8282
          (    7945.3022    652.6924     -0.4570 ) (    7958.1678    652.8176     -0.4586 )
   27     1    8020.5660    -98.4764    -65.2076        8033.8596    -98.4764    -65.1750
          2    -107.0847   7650.2672   -198.9061        -107.0847   7662.8157   -198.9061
          3     -67.5631   -138.3795   8165.0734         -67.5058   -138.3795   8177.8282
          (    7945.3022    652.6924     -0.4570 ) (    7958.1678    652.8176     -0.4586 )
   28     1    8020.5660     98.4764    -65.2076        8033.8596     98.4764    -65.1750
          2     107.0847   7650.2672    198.9061         107.0847   7662.8157    198.9061
          3     -67.5631    138.3795   8165.0734         -67.5058    138.3795   8177.8282
          (    7945.3022    652.6924     -0.4570 ) (    7958.1678    652.8176     -0.4586 )
   29     1    8020.5660    -98.4764    -65.2076        8033.8596    -98.4764    -65.1750
          2    -107.0847   7650.2672   -198.9061        -107.0847   7662.8157   -198.9061
          3     -67.5631   -138.3795   8165.0734         -67.5058   -138.3795   8177.8282
          (    7945.3022    652.6924     -0.4570 ) (    7958.1678    652.8176     -0.4586 )
   30     1    8327.9175    141.7579    -15.4004        8341.2111    141.7579    -15.3679
          2     129.4222   8047.8194    289.9056         129.4222   8060.3680    289.9056
          3     -55.8327    312.7575   8142.1414         -55.7754    312.7575   8154.8961
          (    8172.6261    680.1574     -0.6261 ) (    8185.4917    680.3565     -0.6267 )
   31     1    8327.9175   -141.7579    -15.4004        8341.2111   -141.7579    -15.3679
          2    -129.4222   8047.8194   -289.9056        -129.4222   8060.3680   -289.9056
          3     -55.8327   -312.7575   8142.1414         -55.7754   -312.7575   8154.8961
          (    8172.6261    680.1574     -0.6261 ) (    8185.4917    680.3565     -0.6267 )
   32     1    8327.9175    141.7579    -15.4004        8341.2111    141.7579    -15.3679
          2     129.4222   8047.8194    289.9056         129.4222   8060.3680    289.9056
          3     -55.8327    312.7575   8142.1414         -55.7754    312.7575   8154.8961
          (    8172.6261    680.1574     -0.6261 ) (    8185.4917    680.3565     -0.6267 )
```

The susceptibility's mean is -669.4. For a cell of 1000.4 Å³ that is -1.111×10⁻⁶ by volume, so the sample's own field adds −(8π/3) × (-1.111) = 9.31 ppm. Atom 1's tensor without that term has the diagonal 1205.44, 1197.48, 1191.46, whose mean is 1198.13. With the term, and averaged over like atoms, K1 has 1207.43 ppm. Like atoms differ by at most 0.00 ppm before they are averaged.

| Site | σ₁₁ | σ₂₂ | σ₃₃ | Isotropic |
| --- | --- | --- | --- | --- |
| K1 | 1199.2 | 1207.8 | 1215.3 | 1207.4 |
| Br1 | 2120.0 | 2347.9 | 2399.9 | 2289.3 |
| Br2 | 2032.1 | 2332.0 | 2467.3 | 2277.2 |
| Br3 | 2115.1 | 2285.6 | 2364.6 | 2255.1 |
| Br4 | 2001.0 | 2145.8 | 2360.3 | 2169.0 |
| Br5 | 2265.7 | 2324.7 | 2348.1 | 2312.8 |
| Pb1 | 7770.7 | 8324.0 | 8451.1 | 8181.9 |
| Pb2 | 7578.4 | 8054.3 | 8231.1 | 7954.6 |

| Site | Atoms | Isotropic shielding (ppm) | Span (ppm) | Skew |
| --- | --- | --- | --- | --- |
| K1 | 4 | 1210.3 ± 2.9 | 14.6 ± 1.4 | -0.61 |
| Br1 | 4 | 2361.2 ± 72.0 | 130.8 ± 149.1 | -0.09 |
| Br2 | 4 | 2362.6 ± 85.4 | 212.2 ± 223.0 | -0.59 |
| Br3 | 4 | 2296.9 ± 41.7 | 180.3 ± 69.2 | -0.42 |
| Br4 | 4 | 2183.3 ± 14.2 | 137.4 ± 221.9 | +0.75 |
| Br5 | 4 | 2343.6 ± 30.8 | 115.6 ± 33.2 | +0.05 |
| Pb1 | 4 | 8183.5 ± 1.5 | 666.4 ± 13.9 | -0.70 |
| Pb2 | 4 | 7974.9 ± 20.3 | 587.3 ± 65.5 | -0.51 |

### K2CaBr4, a competing phase

Within 0.02 Å its space group is Pbam, and its cell of 14 atoms has these vectors in Å, which fix x, y and z: a₁ = (0.0000, 0.0000, 4.4419); a₂ = (8.0788, 0.0000, 0.0000); a₃ = (0.0000, 13.1097, 0.0000). Each atom's number in VASP's tables for this cell (a supercell has its own), its site and its fractional coordinates are:

```
  1 K1    0.50000 0.91574 0.81999
  2 K1    0.50000 0.08426 0.18001
  3 K1    0.50000 0.41574 0.68001
  4 K1    0.50000 0.58426 0.31999
  5 Ca1   0.00000 0.00000 0.50000
  6 Ca1   0.00000 0.50000 0.00000
  7 Br1   0.00000 0.63002 0.79881
  8 Br1   0.00000 0.36998 0.20119
  9 Br1   0.00000 0.13002 0.70119
 10 Br1   0.00000 0.86998 0.29881
 11 Br2   0.50000 0.77346 0.55068
 12 Br2   0.50000 0.22654 0.44932
 13 Br2   0.50000 0.72654 0.05068
 14 Br2   0.50000 0.27346 0.94932
```

| Site | Atoms in the cell | Neighbours (within 1.2 times either atom's nearest, as they are or scaled by covalent radii, with no atom but hydrogen between; a cation among anions lists only those) |
| --- | --- | --- |
| K1 | 4 | 7 Br at 3.22–3.71 Å |
| Ca1 | 2 | 6 Br at 2.84–2.95 Å |
| Br1 | 4 | 1 Ca at 2.84 Å; 4 K at 3.22 Å |
| Br2 | 4 | 2 Ca at 2.95 Å; 3 K at 3.35–3.71 Å |

The main mesh makes the crystal repeat after at least 26.2 Å, with 56 k-points. On it r²SCAN-L's least direct gap is 5.12 eV. VASP's susceptibility, in 10⁻⁶ cm³ per mole of cells, and its tensors, in ppm, are:

```
Approximate magnetic susceptibility, vGv (10^-6 cm^3/mole)
     1       -264.259385          0.000000          0.000000
     2          0.000000       -263.496811          0.000000
     3          0.000000          0.000000       -263.716641

CSA tensor (J. Mason, Solid State Nucl. Magn. Reson. 2, 285 (1993))
  for chemical shielding  (including the isotropic core contribution)
  BDIR labels direction of applied magnetic field (i.e. B0)
  For BDIR==1, B0 along x-axis, etc.
  Induced field listed along cartesian directions for each BDIR
 ------------------------------------------------------------------------------------------
                 EXCLUDING G=0 CONTRIBUTION              INCLUDING G=0 CONTRIBUTION
 ------------------------------------------------------------------------------------------
  ion  BDIR            X           Y           Z                X           Y           Z
          (   iso_shield        span        skew ) (   iso_shield        span        skew )
 ------------------------------------------------------------------------------------------
    1     1    1187.9949     -8.1553      0.0000        1197.5887     -8.1553      0.0000
          2      -7.8738   1155.3688      0.0000          -7.8738   1164.9606      0.0000
          3       0.0000      0.0000   1184.8330           0.0000      0.0000   1194.4165
          (    1176.0656     36.3509     -0.7236 ) (    1185.6553     36.3527     -0.7230 )
    2     1    1187.9949     -8.1553      0.0000        1197.5887     -8.1553      0.0000
          2      -7.8738   1155.3688      0.0000          -7.8738   1164.9606      0.0000
          3       0.0000      0.0000   1184.8330           0.0000      0.0000   1194.4165
          (    1176.0656     36.3509     -0.7236 ) (    1185.6553     36.3527     -0.7230 )
    3     1    1187.9949      8.1553      0.0000        1197.5887      8.1553      0.0000
          2       7.8738   1155.3688     -0.0000           7.8738   1164.9606     -0.0000
          3       0.0000      0.0000   1184.8330           0.0000      0.0000   1194.4165
          (    1176.0656     36.3509     -0.7236 ) (    1185.6553     36.3527     -0.7230 )
    4     1    1187.9949      8.1553      0.0000        1197.5887      8.1553      0.0000
          2       7.8738   1155.3688     -0.0000           7.8738   1164.9606     -0.0000
          3       0.0000      0.0000   1184.8330           0.0000      0.0000   1194.4165
          (    1176.0656     36.3509     -0.7236 ) (    1185.6553     36.3527     -0.7230 )
    5     1    1024.1326     28.3922      0.0000        1033.7264     28.3922      0.0000
          2      28.7845   1078.3577      0.0000          28.7845   1087.9495      0.0000
          3       0.0000      0.0000   1034.0161           0.0000      0.0000   1043.5996
          (    1045.5021     78.8006      0.4373 ) (    1055.0918     78.7993      0.4375 )
    6     1    1024.1326    -28.3922      0.0000        1033.7264    -28.3922      0.0000
          2     -28.7845   1078.3577      0.0000         -28.7845   1087.9495      0.0000
          3       0.0000      0.0000   1034.0161           0.0000      0.0000   1043.5996
          (    1045.5021     78.8006      0.4373 ) (    1055.0918     78.7993      0.4375 )
    7     1    2456.4834    -63.5314      0.0000        2466.0771    -63.5314      0.0000
          2     -57.5780   2618.1962      0.0000         -57.5780   2627.7880      0.0000
          3      -0.0000     -0.0000   2440.5215          -0.0000     -0.0000   2450.1049
          (    2505.0670    202.0359      0.9584 ) (    2514.6567    202.0344      0.9585 )
    8     1    2456.4834    -63.5314      0.0000        2466.0771    -63.5314      0.0000
          2     -57.5780   2618.1962      0.0000         -57.5780   2627.7880      0.0000
          3      -0.0000     -0.0000   2440.5215          -0.0000     -0.0000   2450.1049
          (    2505.0670    202.0359      0.9584 ) (    2514.6567    202.0344      0.9585 )
    9     1    2456.4834     63.5314      0.0000        2466.0771     63.5314      0.0000
          2      57.5780   2618.1962      0.0000          57.5780   2627.7880      0.0000
          3      -0.0000      0.0000   2440.5215          -0.0000      0.0000   2450.1049
          (    2505.0670    202.0359      0.9584 ) (    2514.6567    202.0344      0.9585 )
   10     1    2456.4834     63.5314      0.0000        2466.0771     63.5314      0.0000
          2      57.5780   2618.1962      0.0000          57.5780   2627.7880      0.0000
          3      -0.0000      0.0000   2440.5215          -0.0000      0.0000   2450.1049
          (    2505.0670    202.0359      0.9584 ) (    2514.6567    202.0344      0.9585 )
   11     1    2538.9944    -76.9983     -0.0000        2548.5882    -76.9983     -0.0000
          2     -80.6829   2431.0013      0.0000         -80.6829   2440.5931      0.0000
          3      -0.0000     -0.0000   2568.7258          -0.0000     -0.0000   2578.3093
          (    2512.9072    191.1175     -0.8762 ) (    2522.4968    191.1186     -0.8761 )
   12     1    2538.9944    -76.9983     -0.0000        2548.5882    -76.9983     -0.0000
          2     -80.6829   2431.0013      0.0000         -80.6829   2440.5931      0.0000
          3      -0.0000     -0.0000   2568.7258          -0.0000     -0.0000   2578.3093
          (    2512.9072    191.1175     -0.8762 ) (    2522.4968    191.1186     -0.8761 )
   13     1    2538.9944     76.9983     -0.0000        2548.5882     76.9983     -0.0000
          2      80.6829   2431.0013      0.0000          80.6829   2440.5931      0.0000
          3      -0.0000      0.0000   2568.7258          -0.0000      0.0000   2578.3093
          (    2512.9072    191.1175     -0.8762 ) (    2522.4968    191.1186     -0.8761 )
   14     1    2538.9944     76.9983     -0.0000        2548.5882     76.9983     -0.0000
          2      80.6829   2431.0013      0.0000          80.6829   2440.5931      0.0000
          3      -0.0000      0.0000   2568.7258          -0.0000      0.0000   2578.3093
          (    2512.9072    191.1175     -0.8762 ) (    2522.4968    191.1186     -0.8761 )
```

The susceptibility's mean is -263.8. For a cell of 470.4 Å³ that is -0.931×10⁻⁶ by volume, so the sample's own field adds −(8π/3) × (-0.931) = 7.80 ppm. Atom 1's tensor without that term has the diagonal 1187.99, 1155.37, 1184.83, whose mean is 1176.07. With the term, and averaged over like atoms, K1 has 1183.87 ppm. Like atoms differ by at most 0.00 ppm before they are averaged.

| Site | σ₁₁ | σ₂₂ | σ₃₃ | Isotropic |
| --- | --- | --- | --- | --- |
| K1 | 1161.3 | 1192.6 | 1197.7 | 1183.9 |
| Ca1 | 1019.7 | 1041.8 | 1098.4 | 1053.3 |
| Br1 | 2444.1 | 2448.3 | 2646.2 | 2512.9 |
| Br2 | 2397.2 | 2576.5 | 2588.4 | 2520.7 |

The coarser mesh makes the crystal repeat after at least 22.2 Å, with 30 k-points. On it r²SCAN-L's least direct gap is 5.25 eV. VASP's susceptibility, in 10⁻⁶ cm³ per mole of cells, and its tensors, in ppm, are:

```
Approximate magnetic susceptibility, vGv (10^-6 cm^3/mole)
     1       -264.118903         -0.000000          0.000000
     2          0.000000       -263.212233          0.000000
     3          0.000000          0.000000       -263.380180

CSA tensor (J. Mason, Solid State Nucl. Magn. Reson. 2, 285 (1993))
  for chemical shielding  (including the isotropic core contribution)
  BDIR labels direction of applied magnetic field (i.e. B0)
  For BDIR==1, B0 along x-axis, etc.
  Induced field listed along cartesian directions for each BDIR
 ------------------------------------------------------------------------------------------
                 EXCLUDING G=0 CONTRIBUTION              INCLUDING G=0 CONTRIBUTION
 ------------------------------------------------------------------------------------------
  ion  BDIR            X           Y           Z                X           Y           Z
          (   iso_shield        span        skew ) (   iso_shield        span        skew )
 ------------------------------------------------------------------------------------------
    1     1    1188.0115     -8.1213      0.0000        1197.5993     -8.1213      0.0000
          2      -7.8584   1155.4789     -0.0000          -7.8584   1165.0592     -0.0000
          3       0.0000     -0.0000   1184.8184           0.0000     -0.0000   1194.3928
          (    1176.1029     36.2452     -0.7214 ) (    1185.6838     36.2519     -0.7207 )
    2     1    1188.0115     -8.1213      0.0000        1197.5993     -8.1213      0.0000
          2      -7.8584   1155.4789     -0.0000          -7.8584   1165.0592     -0.0000
          3       0.0000     -0.0000   1184.8184           0.0000     -0.0000   1194.3928
          (    1176.1029     36.2452     -0.7214 ) (    1185.6838     36.2519     -0.7207 )
    3     1    1188.0115      8.1213      0.0000        1197.5993      8.1213      0.0000
          2       7.8584   1155.4789      0.0000           7.8584   1165.0592      0.0000
          3       0.0000      0.0000   1184.8184           0.0000      0.0000   1194.3928
          (    1176.1029     36.2452     -0.7214 ) (    1185.6838     36.2519     -0.7207 )
    4     1    1188.0115      8.1213      0.0000        1197.5993      8.1213      0.0000
          2       7.8584   1155.4789      0.0000           7.8584   1165.0592      0.0000
          3       0.0000      0.0000   1184.8184           0.0000      0.0000   1194.3928
          (    1176.1029     36.2452     -0.7214 ) (    1185.6838     36.2519     -0.7207 )
    5     1    1024.2369     28.5220      0.0000        1033.8247     28.5220      0.0000
          2      28.9395   1078.8536      0.0000          28.9395   1088.4340      0.0000
          3       0.0000      0.0000   1034.0320           0.0000      0.0000   1043.6064
          (    1045.7075     79.2768      0.4418 ) (    1055.2884     79.2716      0.4421 )
    6     1    1024.2369    -28.5220      0.0000        1033.8247    -28.5220      0.0000
          2     -28.9395   1078.8536      0.0000         -28.9395   1088.4340      0.0000
          3       0.0000      0.0000   1034.0320           0.0000      0.0000   1043.6064
          (    1045.7075     79.2768      0.4418 ) (    1055.2884     79.2716      0.4421 )
    7     1    2457.5100    -63.2854      0.0000        2467.0979    -63.2854      0.0000
          2     -57.3658   2619.1094     -0.0000         -57.3658   2628.6898     -0.0000
          3      -0.0000      0.0000   2440.7224          -0.0000      0.0000   2450.2969
          (    2505.7806    201.6707      0.9678 ) (    2515.3615    201.6647      0.9679 )
    8     1    2457.5100    -63.2854      0.0000        2467.0979    -63.2854      0.0000
          2     -57.3658   2619.1094     -0.0000         -57.3658   2628.6898     -0.0000
          3      -0.0000      0.0000   2440.7224          -0.0000      0.0000   2450.2969
          (    2505.7806    201.6707      0.9678 ) (    2515.3615    201.6647      0.9679 )
    9     1    2457.5100     63.2854      0.0000        2467.0979     63.2854      0.0000
          2      57.3658   2619.1094      0.0000          57.3658   2628.6898      0.0000
          3      -0.0000     -0.0000   2440.7224          -0.0000     -0.0000   2450.2969
          (    2505.7806    201.6707      0.9678 ) (    2515.3615    201.6647      0.9679 )
   10     1    2457.5100     63.2854      0.0000        2467.0979     63.2854      0.0000
          2      57.3658   2619.1094      0.0000          57.3658   2628.6898      0.0000
          3      -0.0000     -0.0000   2440.7224          -0.0000     -0.0000   2450.2969
          (    2505.7806    201.6707      0.9678 ) (    2515.3615    201.6647      0.9679 )
   11     1    2540.2180    -76.6530     -0.0000        2549.8059    -76.6530     -0.0000
          2     -80.2390   2432.7964      0.0000         -80.2390   2442.3768      0.0000
          3       0.0000     -0.0000   2569.0373           0.0000     -0.0000   2578.6117
          (    2514.0172    190.1434     -0.8681 ) (    2523.5981    190.1476     -0.8680 )
   12     1    2540.2180    -76.6530     -0.0000        2549.8059    -76.6530     -0.0000
          2     -80.2390   2432.7964      0.0000         -80.2390   2442.3768      0.0000
          3       0.0000     -0.0000   2569.0373           0.0000     -0.0000   2578.6117
          (    2514.0172    190.1434     -0.8681 ) (    2523.5981    190.1476     -0.8680 )
   13     1    2540.2180     76.6530      0.0000        2549.8059     76.6530      0.0000
          2      80.2390   2432.7964     -0.0000          80.2390   2442.3768     -0.0000
          3       0.0000      0.0000   2569.0373           0.0000      0.0000   2578.6117
          (    2514.0172    190.1434     -0.8681 ) (    2523.5981    190.1476     -0.8680 )
   14     1    2540.2180     76.6530      0.0000        2549.8059     76.6530      0.0000
          2      80.2390   2432.7964     -0.0000          80.2390   2442.3768     -0.0000
          3       0.0000      0.0000   2569.0373           0.0000      0.0000   2578.6117
          (    2514.0172    190.1434     -0.8681 ) (    2523.5981    190.1476     -0.8680 )
```

The susceptibility's mean is -263.6. For a cell of 470.4 Å³ that is -0.930×10⁻⁶ by volume, so the sample's own field adds −(8π/3) × (-0.930) = 7.79 ppm. Atom 1's tensor without that term has the diagonal 1188.01, 1155.48, 1184.82, whose mean is 1176.10. With the term, and averaged over like atoms, K1 has 1183.90 ppm. Like atoms differ by at most 0.00 ppm before they are averaged.

| Site | σ₁₁ | σ₂₂ | σ₃₃ | Isotropic |
| --- | --- | --- | --- | --- |
| K1 | 1161.4 | 1192.6 | 1197.7 | 1183.9 |
| Ca1 | 1019.7 | 1041.8 | 1099.0 | 1053.5 |
| Br1 | 2445.3 | 2448.5 | 2646.9 | 2513.6 |
| Br2 | 2399.2 | 2576.8 | 2589.4 | 2521.8 |

| Site | Atoms | Isotropic shielding (ppm) | Span (ppm) | Skew |
| --- | --- | --- | --- | --- |
| K1 | 4 | 1183.9 ± <0.1 | 36.4 ± 0.1 | -0.72 |
| Ca1 | 2 | 1053.3 ± 0.2 | 78.8 ± 0.5 | +0.44 |
| Br1 | 4 | 2512.9 ± 0.7 | 202.0 ± 0.4 | +0.96 |
| Br2 | 4 | 2520.7 ± 1.1 | 191.1 ± 1.0 | -0.88 |

### Shifts

O's mean shielding in Pb9Br10O4 is 9.9 ppm, so O1 has a shift of 9.9 − (-30.4) = +40.4 ppm. The others follow in the same way.

| Element | Reference | Its mean shielding (ppm) |
| --- | --- | --- |
| O | Pb9Br10O4 | 9.9 |
| K | KBr | 1170.8 |
| Ca | K2CaBr4 | 1053.3 |
| Br | KBr | 2711.7 |
| Pb | Pb9Br10O4 | 7706.0 |

| Phase | Site | Reference | Shift (ppm) |
| --- | --- | --- | --- |
| F1-1 | O1 | Pb9Br10O4 | +40.4 ± 4.1 |
| F1-1 | O2 | Pb9Br10O4 | +29.5 ± 3.2 |
| F1-1 | O3 | Pb9Br10O4 | -0.9 ± 10.0 |
| F1-1 | O4 | Pb9Br10O4 | +19.2 ± 5.3 |
| F1-40 | O1 | Pb9Br10O4 | +41.1 |
| F1-40 | O2 | Pb9Br10O4 | +19.9 |
| F1-40 | O3 | Pb9Br10O4 | -10.5 |
| F1-40 | O4 | Pb9Br10O4 | +37.3 |
| F1-1 | K1 | KBr | -26.4 ± 2.2 |
| F1-1 | K2 | KBr | -12.6 ± 11.6 |
| F1-1 | K3 | KBr | +1.7 ± 8.5 |
| F1-1 | K4 | KBr | -18.3 ± 10.8 |
| F1-1 | K5 | KBr | -25.1 ± 1.4 |
| F1-1 | K6 | KBr | -27.4 ± 9.5 |
| F1-1 | K7 | KBr | -11.0 ± 1.7 |
| F1-1 | K8 | KBr | -23.3 ± 38.4 |
| F1-1 | K9 | KBr | -30.8 ± 7.0 |
| F1-1 | K10 | KBr | -17.9 ± 0.9 |
| F1-1 | K11 | KBr | -6.3 ± 3.0 |
| F1-1 | K12 | KBr | +0.3 ± 7.4 |
| F1-1 | K13 | KBr | -18.6 ± 13.6 |
| F1-1 | K14 | KBr | -11.9 ± 0.3 |
| F1-1 | K15 | KBr | -19.5 ± 7.2 |
| F1-1 | K16 | KBr | -22.0 ± 39.0 |
| F1-40 | K1 | KBr | -28.3 |
| F1-40 | K2 | KBr | -16.1 |
| F1-40 | K3 | KBr | -1.3 |
| F1-40 | K4 | KBr | -29.2 |
| F1-40 | K5 | KBr | -26.2 |
| F1-40 | K6 | KBr | -31.0 |
| F1-40 | K7 | KBr | -14.0 |
| F1-40 | K8 | KBr | +40.7 |
| F1-40 | K9 | KBr | -31.5 |
| F1-40 | K10 | KBr | -14.3 |
| F1-40 | K11 | KBr | -2.2 |
| F1-40 | K12 | KBr | -25.7 |
| F1-40 | K13 | KBr | -27.9 |
| F1-40 | K14 | KBr | -35.9 |
| F1-40 | K15 | KBr | -12.1 |
| F1-40 | K16 | KBr | +41.5 |
| KPb2Br5 | K1 | KBr | -39.5 ± 3.2 |
| K2CaBr4 | K1 | KBr | -13.1 ± 0.3 |
| F1-1 | Ca1 | K2CaBr4 | +12.0 ± 5.7 |
| F1-40 | Ca1 | K2CaBr4 | +2.7 |
| F1-1 | Br1 | KBr | +218.5 ± 5.0 |
| F1-1 | Br2 | KBr | +281.2 ± 15.6 |
| F1-1 | Br3 | KBr | +273.6 ± 98.3 |
| F1-1 | Br4 | KBr | +350.0 ± 11.0 |
| F1-1 | Br5 | KBr | +386.3 ± 18.8 |
| F1-1 | Br6 | KBr | +331.3 ± 15.9 |
| F1-1 | Br7 | KBr | +193.1 ± 68.7 |
| F1-1 | Br8 | KBr | +323.8 ± 36.4 |
| F1-1 | Br9 | KBr | +117.1 ± 8.8 |
| F1-1 | Br10 | KBr | +220.8 ± 7.5 |
| F1-1 | Br11 | KBr | +302.4 ± 113.9 |
| F1-1 | Br12 | KBr | +539.1 ± 20.3 |
| F1-1 | Br13 | KBr | +343.2 ± 0.9 |
| F1-1 | Br14 | KBr | +362.9 ± 27.0 |
| F1-1 | Br15 | KBr | +364.7 ± 19.2 |
| F1-1 | Br16 | KBr | +211.4 ± 31.6 |
| F1-1 | Br17 | KBr | +239.9 ± 2.6 |
| F1-1 | Br18 | KBr | +141.2 ± 29.8 |
| F1-1 | Br19 | KBr | +107.9 ± 121.4 |
| F1-1 | Br20 | KBr | +87.0 ± 0.7 |
| F1-1 | Br21 | KBr | +257.8 ± 1.1 |
| F1-1 | Br22 | KBr | +378.2 ± 55.9 |
| F1-1 | Br23 | KBr | +55.7 ± 46.4 |
| F1-1 | Br24 | KBr | +297.7 ± 121.0 |
| F1-1 | Br25 | KBr | +416.5 ± 79.9 |
| F1-1 | Br26 | KBr | +178.9 ± 2.5 |
| F1-1 | Br27 | KBr | +276.4 ± 83.5 |
| F1-1 | Br28 | KBr | +549.6 ± 171.3 |
| F1-1 | Br29 | KBr | +283.8 ± 12.8 |
| F1-1 | Br30 | KBr | +439.5 ± 67.3 |
| F1-1 | Br31 | KBr | +415.2 ± 21.1 |
| F1-1 | Br32 | KBr | +212.2 ± 16.6 |
| F1-40 | Br1 | KBr | +284.8 |
| F1-40 | Br2 | KBr | +130.3 |
| F1-40 | Br3 | KBr | +224.0 |
| F1-40 | Br4 | KBr | +504.1 |
| F1-40 | Br5 | KBr | +402.4 |
| F1-40 | Br6 | KBr | +391.8 |
| F1-40 | Br7 | KBr | +261.6 |
| F1-40 | Br8 | KBr | +210.5 |
| F1-40 | Br9 | KBr | +488.4 |
| F1-40 | Br10 | KBr | +192.5 |
| F1-40 | Br11 | KBr | +280.5 |
| F1-40 | Br12 | KBr | +360.3 |
| F1-40 | Br13 | KBr | +242.9 |
| F1-40 | Br14 | KBr | +297.8 |
| F1-40 | Br15 | KBr | +554.1 |
| F1-40 | Br16 | KBr | +181.3 |
| F1-40 | Br17 | KBr | +277.2 |
| F1-40 | Br18 | KBr | +128.2 |
| F1-40 | Br19 | KBr | +162.9 |
| F1-40 | Br20 | KBr | +98.3 |
| F1-40 | Br21 | KBr | +106.7 |
| F1-40 | Br22 | KBr | +191.6 |
| F1-40 | Br23 | KBr | +287.3 |
| F1-40 | Br24 | KBr | +401.7 |
| F1-40 | Br25 | KBr | +454.7 |
| F1-40 | Br26 | KBr | +196.2 |
| F1-40 | Br27 | KBr | +283.3 |
| F1-40 | Br28 | KBr | +363.1 |
| F1-40 | Br29 | KBr | +377.5 |
| F1-40 | Br30 | KBr | +498.0 |
| F1-40 | Br31 | KBr | +492.9 |
| F1-40 | Br32 | KBr | +202.2 |
| Pb9Br10O4 | Br1 | KBr | +791.7 ± 16.5 |
| Pb9Br10O4 | Br2 | KBr | +530.7 ± 23.1 |
| Pb9Br10O4 | Br3 | KBr | +481.4 ± 83.0 |
| Pb9Br10O4 | Br4 | KBr | +419.3 ± 17.6 |
| KPb2Br5 | Br1 | KBr | +350.5 ± 78.2 |
| KPb2Br5 | Br2 | KBr | +349.1 ± 91.6 |
| KPb2Br5 | Br3 | KBr | +414.8 ± 47.9 |
| KPb2Br5 | Br4 | KBr | +528.4 ± 20.5 |
| KPb2Br5 | Br5 | KBr | +368.1 ± 37.0 |
| K2CaBr4 | Br1 | KBr | +198.8 ± 5.5 |
| K2CaBr4 | Br2 | KBr | +191.0 ± 5.1 |
| F1-1 | Pb1 | Pb9Br10O4 | +143.3 ± 9.4 |
| F1-1 | Pb2 | Pb9Br10O4 | +348.5 ± 19.6 |
| F1-1 | Pb3 | Pb9Br10O4 | +440.1 ± 44.1 |
| F1-1 | Pb4 | Pb9Br10O4 | +151.8 ± 7.5 |
| F1-1 | Pb5 | Pb9Br10O4 | +176.0 ± 18.1 |
| F1-1 | Pb6 | Pb9Br10O4 | -36.5 ± 0.6 |
| F1-1 | Pb7 | Pb9Br10O4 | +131.5 ± 22.1 |
| F1-1 | Pb8 | Pb9Br10O4 | +486.2 ± 30.0 |
| F1-1 | Pb9 | Pb9Br10O4 | +334.2 ± 3.0 |
| F1-1 | Pb10 | Pb9Br10O4 | +351.3 ± 26.1 |
| F1-1 | Pb11 | Pb9Br10O4 | +96.5 ± 5.4 |
| F1-40 | Pb1 | Pb9Br10O4 | +86.1 |
| F1-40 | Pb2 | Pb9Br10O4 | +244.4 |
| F1-40 | Pb3 | Pb9Br10O4 | +228.5 |
| F1-40 | Pb4 | Pb9Br10O4 | +557.2 |
| F1-40 | Pb5 | Pb9Br10O4 | +44.9 |
| F1-40 | Pb6 | Pb9Br10O4 | +229.2 |
| F1-40 | Pb7 | Pb9Br10O4 | +93.9 |
| F1-40 | Pb8 | Pb9Br10O4 | +308.6 |
| F1-40 | Pb9 | Pb9Br10O4 | +277.2 |
| F1-40 | Pb10 | Pb9Br10O4 | +419.6 |
| F1-40 | Pb11 | Pb9Br10O4 | +21.0 |
| Pb9Br10O4 | Pb1 | Pb9Br10O4 | +162.0 ± 9.3 |
| Pb9Br10O4 | Pb2 | Pb9Br10O4 | -54.5 ± 6.6 |
| Pb9Br10O4 | Pb3 | Pb9Br10O4 | +14.0 ± 8.9 |
| KPb2Br5 | Pb1 | Pb9Br10O4 | -477.4 ± 0.3 |
| KPb2Br5 | Pb2 | Pb9Br10O4 | -268.9 ± 18.5 |

### Pictures

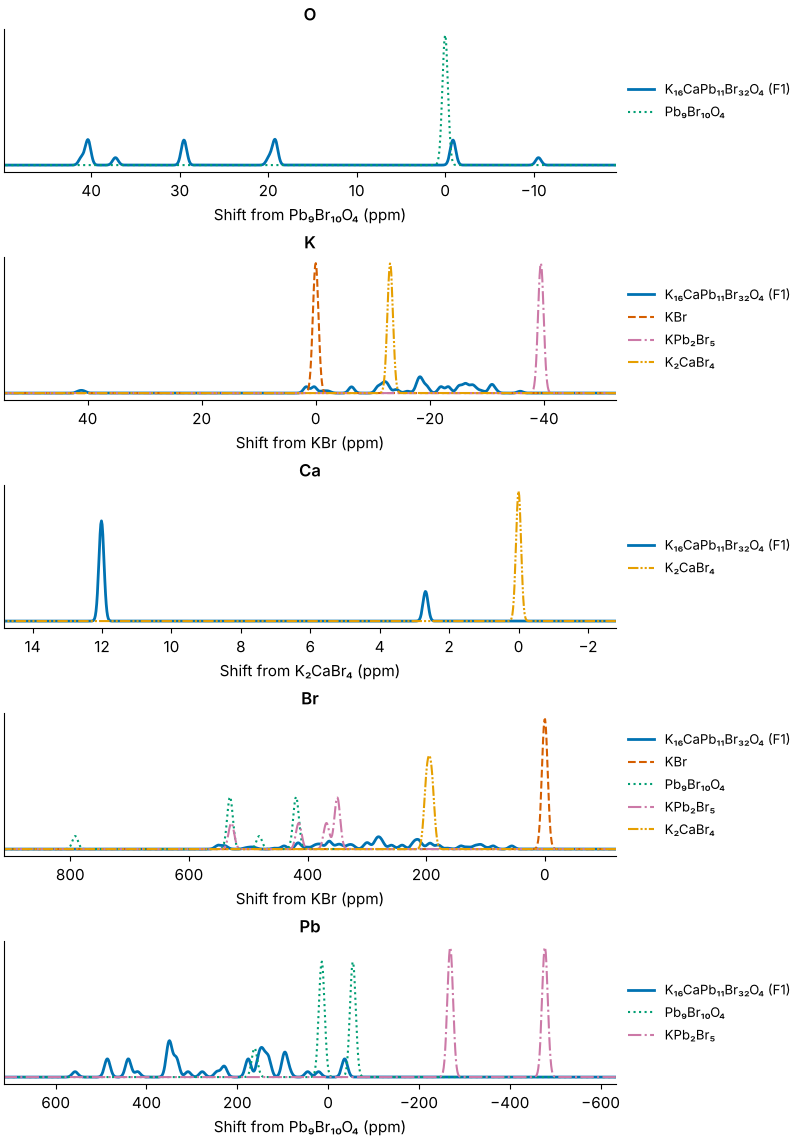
The isotropic NMR lines of K16CaPb11Br32O4 (F1) and of its competing phases, as fast spinning would leave them, in r²SCAN-L. Areas follow the numbers of atoms. The widths are only for drawing, and quadrupolar shifts and broadening are left out.

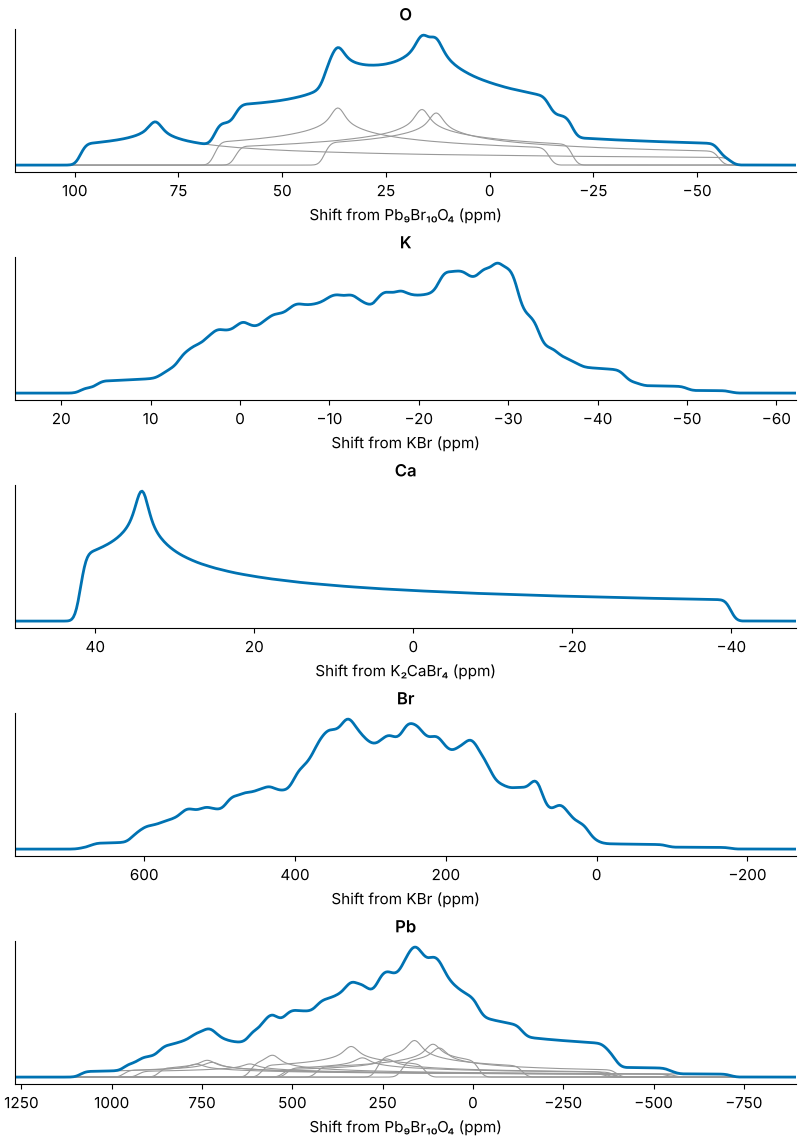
The lines of a powder of K16CaPb11Br32O4 (F1-1) at rest, from the shieldings' anisotropy alone. Thick lines are the sums, and thin ones single sites. Quadrupolar and dipolar broadening are left out.

### Wall times

Each is the whole time from the start to the converged result. Like runs can differ several times over from one machine to another.

```
VASP, r²SCAN-L, NMR shieldings, K16CaPb11Br32O4 (F1-1), 64 atoms, 600 eV, 2 k-points: 248.7 min on 60 virtual CPU cores (AMD EPYC)
VASP, r²SCAN-L, NMR shieldings, K16CaPb11Br32O4 (F1-1), 64 atoms, 600 eV, 1 k-points: 241.0 min on 60 virtual CPU cores (AMD EPYC)
VASP, r²SCAN-L, NMR shieldings, K16CaPb11Br32O4 (F1-40), 64 atoms, 600 eV, 1 k-points: 364.2 min on 16 virtual CPU cores (AMD EPYC)
VASP, r²SCAN-L, NMR shieldings, KBr, 2 atoms, 600 eV, 500 k-points: 0.70 min on 16 virtual CPU cores (AMD EPYC)
VASP, r²SCAN-L, NMR shieldings, KBr, 2 atoms, 600 eV, 108 k-points: 1.2 min on 16 virtual CPU cores (AMD EPYC)
VASP, r²SCAN-L, NMR shieldings, Pb9Br10O4, 46 atoms, 600 eV, 12 k-points: 232.1 min on 16 virtual CPU cores (AMD EPYC)
VASP, r²SCAN-L, NMR shieldings, Pb9Br10O4, 46 atoms, 600 eV, 8 k-points: 63.6 min on 16 virtual CPU cores (AMD EPYC)
VASP, r²SCAN-L, NMR shieldings, KPb2Br5, 32 atoms, 600 eV, 12 k-points: 129.5 min on 16 virtual CPU cores (AMD EPYC)
VASP, r²SCAN-L, NMR shieldings, KPb2Br5, 32 atoms, 600 eV, 4 k-points: 38.2 min on 16 virtual CPU cores (AMD EPYC)
VASP, r²SCAN-L, NMR shieldings, K2CaBr4, 14 atoms, 600 eV, 56 k-points: 16.1 min on 16 virtual CPU cores (Intel(R) Xeon(R) Processor)
VASP, r²SCAN-L, NMR shieldings, K2CaBr4, 14 atoms, 600 eV, 30 k-points: 12.8 min on 16 virtual CPU cores (AMD EPYC)
```

## Core-level photoemission of K16CaPb11Br32O4, polymorph F1

A core electron's binding energy is the cost of taking it out, and has two parts. The first is the depth of its level in the ground state, which follows the electrostatic potential at the atom. The second is the energy that the other electrons gain as they screen the hole. The second's change between crystals can outweigh the first's, so both are calculated. What the hole adds to the depth is E(hole) − E(ground) + the level in that supercell + the images' correction, or in a metal less the Fermi level in place of that correction. Softer PAW files move the zero of all levels, so a supercell's level differs from that in the crystal's own cell.

The depths come from the crystal's own cell, in r²SCAN at a cutoff of 500 eV, on the structure that r²SCAN+rVV10 relaxed. They are repeated in LAK, a meta-GGA of another design, for an error bar. A level includes exchange and correlation, and feels the potential over its own shell, so its shifts differ from shell to shell, and from those of the electrostatic potential at the core. The holes are made one at a time in supercells, in the same functional at 450 eV with the atoms held, and with softer PAW files for the atoms that only screen. They are made on sites that are picked to differ in depth and in neighbours, and each other site takes the screening of the one that is most like it in both.

Every energy with a hole holds a constant of that atom's PAW file, so the sums below aren't binding energies, and only their differences between crystals or sites have meaning. Each crystal's energies are counted from its own valence top, or from its Fermi level if it has no gap. A spectrometer counts from the Fermi level, whose place in a gap depends on the sample, so a measurement would shift all of one insulator's lines together, and their spacings are the safer test. Spin–orbit partners, multiplets and satellites aren't calculated.

Orderings of polymorph F1: F1-1, P1, 64 atoms, standing for orderings with 77% of the polymorph's weight at 300 K; F1-40, P1, 64 atoms, standing for orderings with 23% of the polymorph's weight at 300 K.

For reference, KBr, Pb9Br10O4, KPb2Br5 and K2CaBr4 are relaxed in the same way and put through the same calculation. They made up the lowest mixture of competing phases at 0 K in the learned potential of the structure search. DFT may favour another mixture, so a sample that split could hold other phases, with other spectra.

### K16CaPb11Br32O4, polymorph F1, ordering F1-1

Within 0.02 Å its space group is P1, and its cell of 64 atoms has these vectors in Å, which fix x, y and z: a₁ = (11.7165, -0.0068, 0.0045); a₂ = (-5.1591, 10.8412, 0.0235); a₃ = (-3.2673, -4.8123, 16.1711). Each atom's number in VASP's tables for this cell (a supercell has its own), its site and its fractional coordinates are:

(This output is printed above, under “Field gradients at the nuclei of K16CaPb11Br32O4, polymorph F1”.)

(This table is printed above, under “NMR shieldings of K16CaPb11Br32O4, polymorph F1”.)

The ground state in r²SCAN, on a 3×3×2 mesh, where the highest filled level is at 0.2385 and the lowest empty one at 3.9691 eV. Its core levels, by atom, are:

```
       N       E                     dE             d eps       ncg     rms          rms(c)
DAV:  11    -0.131508643669E+04    0.79359E-05   -0.19502E-05  5168   0.239E-02
   1 F= -.13150864E+04 E0= -.13150864E+04  d E =-.220171-128

the core state eigenenergies are
   1-  1s   -516.9457
   2-  1s   -516.7345
   3-  1s   -516.8240
   4-  1s   -516.8137
   5-  1s  -3553.4319  2s   -357.9308  2p   -284.8853
   6-  1s  -3553.4724  2s   -357.9766  2p   -284.9305
   7-  1s  -3553.4152  2s   -357.9235  2p   -284.8770
   8-  1s  -3553.5198  2s   -358.0206  2p   -284.9749
   9-  1s  -3553.6000  2s   -358.0967  2p   -285.0515
  10-  1s  -3553.6095  2s   -358.1083  2p   -285.0628
  11-  1s  -3553.3896  2s   -357.8927  2p   -284.8468
  12-  1s  -3553.5528  2s   -358.0513  2p   -285.0059
  13-  1s  -3553.6275  2s   -358.1243  2p   -285.0790
  14-  1s  -3553.2316  2s   -357.7346  2p   -284.6887
  15-  1s  -3553.4049  2s   -357.9099  2p   -284.8638
  16-  1s  -3553.3954  2s   -357.9023  2p   -284.8560
  17-  1s  -3553.4581  2s   -357.9581  2p   -284.9125
  18-  1s  -3553.3912  2s   -357.8926  2p   -284.8468
  19-  1s  -3553.5007  2s   -357.9994  2p   -284.9539
  20-  1s  -3553.6138  2s   -358.1125  2p   -285.0670
  21-  1s  -3981.9937  2s   -418.6937  2p   -339.4405
  22-  1s -13386.0689  2s  -1751.5847  2p  -1548.5920  3s   -241.7216  3p   -176.3710
       3d    -67.7884
  23-  1s -13385.6889  2s  -1751.1995  2p  -1548.2075  3s   -241.3255  3p   -175.9744
       3d    -67.3910
  24-  1s -13385.9526  2s  -1751.4646  2p  -1548.4725  3s   -241.5944  3p   -176.2435
       3d    -67.6602
  25-  1s -13385.9879  2s  -1751.4917  2p  -1548.5007  3s   -241.6067  3p   -176.2553
       3d    -67.6708
  26-  1s -13385.9179  2s  -1751.4252  2p  -1548.4337  3s   -241.5488  3p   -176.1977
       3d    -67.6138
  27-  1s -13386.1396  2s  -1751.6528  2p  -1548.6605  3s   -241.7858  3p   -176.4350
       3d    -67.8520
  28-  1s -13385.7301  2s  -1751.2350  2p  -1548.2439  3s   -241.3513  3p   -176.0000
       3d    -67.4157
  29-  1s -13385.8345  2s  -1751.3500  2p  -1548.3574  3s   -241.4861  3p   -176.1354
       3d    -67.5527
  30-  1s -13386.1086  2s  -1751.6164  2p  -1548.6249  3s   -241.7387  3p   -176.3876
       3d    -67.8037
  31-  1s -13386.1732  2s  -1751.6818  2p  -1548.6901  3s   -241.8062  3p   -176.4552
       3d    -67.8714
  32-  1s -13385.7880  2s  -1751.2991  2p  -1548.3071  3s   -241.4266  3p   -176.0756
       3d    -67.4923
  33-  1s -13386.0600  2s  -1751.5731  2p  -1548.5808  3s   -241.7083  3p   -176.3577
       3d    -67.7747
  34-  1s -13385.7437  2s  -1751.2507  2p  -1548.2592  3s   -241.3714  3p   -176.0202
       3d    -67.4362
  35-  1s -13385.7332  2s  -1751.2417  2p  -1548.2501  3s   -241.3651  3p   -176.0140
       3d    -67.4303
  36-  1s -13385.8025  2s  -1751.3218  2p  -1548.3287  3s   -241.4639  3p   -176.1134
       3d    -67.5313
  37-  1s -13385.9459  2s  -1751.4536  2p  -1548.4621  3s   -241.5752  3p   -176.2240
       3d    -67.6401
  38-  1s -13386.1563  2s  -1751.6737  2p  -1548.6809  3s   -241.8119  3p   -176.4613
       3d    -67.8789
  39-  1s -13385.7295  2s  -1751.2406  2p  -1548.2486  3s   -241.3677  3p   -176.0168
       3d    -67.4334
  40-  1s -13385.0990  2s  -1750.6115  2p  -1547.6194  3s   -240.7393  3p   -175.3882
       3d    -66.8051
  41-  1s -13385.8511  2s  -1751.3596  2p  -1548.3680  3s   -241.4808  3p   -176.1296
       3d    -67.5459
  42-  1s -13385.8547  2s  -1751.3560  2p  -1548.3653  3s   -241.4667  3p   -176.1152
       3d    -67.5303
  43-  1s -13386.0905  2s  -1751.6052  2p  -1548.6127  3s   -241.7410  3p   -176.3904
       3d    -67.8076
  44-  1s -13385.2622  2s  -1750.7677  2p  -1547.7765  3s   -240.8830  3p   -175.5316
       3d    -66.9474
  45-  1s -13385.7515  2s  -1751.2679  2p  -1548.2751  3s   -241.4054  3p   -176.0548
       3d    -67.4722
  46-  1s -13385.8620  2s  -1751.3689  2p  -1548.3775  3s   -241.4892  3p   -176.1380
       3d    -67.5540
  47-  1s -13386.3176  2s  -1751.8278  2p  -1548.8359  3s   -241.9553  3p   -176.6043
       3d    -68.0209
  48-  1s -13385.7995  2s  -1751.3102  2p  -1548.3182  3s   -241.4370  3p   -176.0860
       3d    -67.5026
  49-  1s -13385.9769  2s  -1751.4847  2p  -1548.4932  3s   -241.6097  3p   -176.2587
       3d    -67.6748
  50-  1s -13385.9115  2s  -1751.4188  2p  -1548.4273  3s   -241.5428  3p   -176.1918
       3d    -67.6078
  51-  1s -13385.8694  2s  -1751.3779  2p  -1548.3863  3s   -241.5018  3p   -176.1508
       3d    -67.5670
  52-  1s -13385.8738  2s  -1751.3912  2p  -1548.3983  3s   -241.5317  3p   -176.1812
       3d    -67.5988
  53-  1s -13386.0922  2s  -1751.6043  2p  -1548.6122  3s   -241.7327  3p   -176.3817
       3d    -67.7985
  54-  1s -88309.7049  2s -15834.9617  2p -13589.7359  3s  -3817.9021  3p  -3172.4623
       3d  -2516.3137  4s   -872.6234  4p   -660.0258  4d   -413.7985  4f   -141.9278
       5p    -86.5125  5p    -86.5125
  55-  1s -88309.4862  2s -15834.7432  2p -13589.5172  3s  -3817.6859  3p  -3172.2461
       3d  -2516.0973  4s   -872.4099  4p   -659.8125  4d   -413.5853  4f   -141.7149
       5p    -86.3030  5p    -86.3030
  56-  1s -88309.6880  2s -15834.9493  2p -13589.7233  3s  -3817.8927  3p  -3172.4530
       3d  -2516.3042  4s   -872.6178  4p   -660.0207  4d   -413.7938  4f   -141.9236
       5p    -86.5145  5p    -86.5145
  57-  1s -88309.4805  2s -15834.7395  2p -13589.5135  3s  -3817.6826  3p  -3172.2428
       3d  -2516.0939  4s   -872.4081  4p   -659.8110  4d   -413.5841  4f   -141.7139
       5p    -86.3085  5p    -86.3085
  58-  1s -88310.0516  2s -15835.3079  2p -13590.0825  3s  -3818.2430  3p  -3172.8031
       3d  -2516.6552  4s   -872.9567  4p   -660.3584  4d   -414.1306  4f   -142.2590
       5p    -86.8289  5p    -86.8289
  59-  1s -88309.9887  2s -15835.2439  2p -13590.0183  3s  -3818.1815  3p  -3172.7416
       3d  -2516.5933  4s   -872.8991  4p   -660.3011  4d   -414.0735  4f   -142.2024
       5p    -86.7808  5p    -86.7808
  60-  1s -88309.6137  2s -15834.8717  2p -13589.6458  3s  -3817.8127  3p  -3172.3729
       3d  -2516.2243  4s   -872.5350  4p   -659.9375  4d   -413.7103  4f   -141.8398
       5p    -86.4267  5p    -86.4267
  61-  1s -88309.3159  2s -15834.5730  2p -13589.3469  3s  -3817.5167  3p  -3172.0769
       3d  -2515.9280  4s   -872.2418  4p   -659.6444  4d   -413.4173  4f   -141.5470
       5p    -86.1359  5p    -86.1359
  62-  1s -88309.3673  2s -15834.6264  2p -13589.4004  3s  -3817.5702  3p  -3172.1304
       3d  -2515.9815  4s   -872.2964  4p   -659.6994  4d   -413.4725  4f   -141.6024
       5p    -86.1976  5p    -86.1976
  63-  1s -88310.0500  2s -15835.3082  2p -13590.0826  3s  -3818.2446  3p  -3172.8047
       3d  -2516.6568  4s   -872.9598  4p   -660.3617  4d   -414.1340  4f   -142.2626
       5p    -86.8344  5p    -86.8344
  64-  1s -88310.1608  2s -15835.4174  2p -13590.1920  3s  -3818.3524  3p  -3172.9125
       3d  -2516.7646  4s   -873.0664  4p   -660.4682  4d   -414.2404  4f   -142.3689
       5p    -86.9405  5p    -86.9405
```

The ground state in LAK, on a 3×3×2 mesh, where the highest filled level is at 0.3347 and the lowest empty one at 4.1501 eV. Its core levels, by atom, are:

```
       N       E                     dE             d eps       ncg     rms          rms(c)
DAV:  12     0.102785369642E+04    0.13721E-05   -0.45628E-05  6880   0.274E-02
   1 F= 0.10278537E+04 E0= 0.10278537E+04  d E =-.109674E-81

the core state eigenenergies are
   1-  1s   -517.3930
   2-  1s   -517.1864
   3-  1s   -517.2823
   4-  1s   -517.2681
   5-  1s  -3559.4333  2s   -360.8871  2p   -287.8839
   6-  1s  -3559.4646  2s   -360.9241  2p   -287.9204
   7-  1s  -3559.3892  2s   -360.8535  2p   -287.8494
   8-  1s  -3559.5087  2s   -360.9649  2p   -287.9615
   9-  1s  -3559.6372  2s   -361.0890  2p   -288.0861
  10-  1s  -3559.5928  2s   -361.0466  2p   -288.0434
  11-  1s  -3559.3894  2s   -360.8482  2p   -287.8445
  12-  1s  -3559.5431  2s   -360.9968  2p   -287.9937
  13-  1s  -3559.6228  2s   -361.0746  2p   -288.0717
  14-  1s  -3559.2505  2s   -360.7087  2p   -287.7051
  15-  1s  -3559.4012  2s   -360.8615  2p   -287.8577
  16-  1s  -3559.3970  2s   -360.8604  2p   -287.8563
  17-  1s  -3559.4416  2s   -360.8970  2p   -287.8937
  18-  1s  -3559.3988  2s   -360.8555  2p   -287.8520
  19-  1s  -3559.4874  2s   -360.9409  2p   -287.9378
  20-  1s  -3559.5938  2s   -361.0477  2p   -288.0445
  21-  1s  -3988.8012  2s   -421.9621  2p   -342.8574
  22-  1s -13401.0852  2s  -1759.3441  2p  -1557.1893  3s   -245.4425  3p   -179.8080
       3d    -70.5272
  23-  1s -13400.7290  2s  -1758.9805  2p  -1556.8267  3s   -245.0641  3p   -179.4291
       3d    -70.1472
  24-  1s -13400.9905  2s  -1759.2446  2p  -1557.0904  3s   -245.3341  3p   -179.6993
       3d    -70.4178
  25-  1s -13401.0190  2s  -1759.2663  2p  -1557.1131  3s   -245.3435  3p   -179.7085
       3d    -70.4261
  26-  1s -13400.9477  2s  -1759.1997  2p  -1557.0458  3s   -245.2875  3p   -179.6528
       3d    -70.3711
  27-  1s -13401.1346  2s  -1759.3920  2p  -1557.2374  3s   -245.4887  3p   -179.8542
       3d    -70.5731
  28-  1s -13400.7849  2s  -1759.0313  2p  -1556.8782  3s   -245.1059  3p   -179.4706
       3d    -70.1880
  29-  1s -13400.8836  2s  -1759.1408  2p  -1556.9863  3s   -245.2363  3p   -179.6017
       3d    -70.3207
  30-  1s -13401.1390  2s  -1759.3903  2p  -1557.2365  3s   -245.4746  3p   -179.8397
       3d    -70.5576
  31-  1s -13401.1785  2s  -1759.4328  2p  -1557.2786  3s   -245.5230  3p   -179.8883
       3d    -70.6069
  32-  1s -13400.8163  2s  -1759.0692  2p  -1556.9153  3s   -245.1561  3p   -179.5212
       3d    -70.2395
  33-  1s -13401.0463  2s  -1759.3062  2p  -1557.1512  3s   -245.4097  3p   -179.7756
       3d    -70.4952
  34-  1s -13400.7854  2s  -1759.0354  2p  -1556.8818  3s   -245.1175  3p   -179.4826
       3d    -70.2005
  35-  1s -13400.7669  2s  -1759.0188  2p  -1556.8649  3s   -245.1042  3p   -179.4693
       3d    -70.1875
  36-  1s -13400.8155  2s  -1759.0772  2p  -1556.9221  3s   -245.1797  3p   -179.5453
       3d    -70.2648
  37-  1s -13400.9781  2s  -1759.2281  2p  -1557.0745  3s   -245.3099  3p   -179.6749
       3d    -70.3928
  38-  1s -13401.2065  2s  -1759.4641  2p  -1557.3095  3s   -245.5586  3p   -179.9238
       3d    -70.6427
  39-  1s -13400.7708  2s  -1759.0234  2p  -1556.8695  3s   -245.1092  3p   -179.4743
       3d    -70.1925
  40-  1s -13400.1637  2s  -1758.4142  2p  -1556.2606  3s   -244.4947  3p   -178.8594
       3d    -69.5775
  41-  1s -13400.9475  2s  -1759.1937  2p  -1557.0406  3s   -245.2669  3p   -179.6314
       3d    -70.3488
  42-  1s -13400.9120  2s  -1759.1561  2p  -1557.0033  3s   -245.2276  3p   -179.5924
       3d    -70.3096
  43-  1s -13401.0889  2s  -1759.3480  2p  -1557.1931  3s   -245.4475  3p   -179.8130
       3d    -70.5323
  44-  1s -13400.3428  2s  -1758.5861  2p  -1556.4335  3s   -244.6535  3p   -179.0178
       3d    -69.7349
  45-  1s -13400.7916  2s  -1759.0496  2p  -1556.8949  3s   -245.1464  3p   -179.5119
       3d    -70.2310
  46-  1s -13400.8856  2s  -1759.1362  2p  -1556.9825  3s   -245.2192  3p   -179.5842
       3d    -70.3023
  47-  1s -13401.3295  2s  -1759.5849  2p  -1557.4305  3s   -245.6774  3p   -180.0427
       3d    -70.7613
  48-  1s -13400.8315  2s  -1759.0841  2p  -1556.9301  3s   -245.1703  3p   -179.5354
       3d    -70.2537
  49-  1s -13400.9679  2s  -1759.2226  2p  -1557.0683  3s   -245.3159  3p   -179.6816
       3d    -70.4004
  50-  1s -13400.9445  2s  -1759.1967  2p  -1557.0427  3s   -245.2856  3p   -179.6510
       3d    -70.3692
  51-  1s -13400.8950  2s  -1759.1478  2p  -1556.9939  3s   -245.2355  3p   -179.6008
       3d    -70.3193
  52-  1s -13400.8445  2s  -1759.1087  2p  -1556.9532  3s   -245.2171  3p   -179.5830
       3d    -70.3029
  53-  1s -13401.1510  2s  -1759.4030  2p  -1557.2491  3s   -245.4872  3p   -179.8521
       3d    -70.5703
  54-  1s -88344.3444  2s -15857.3591  2p -13614.3721  3s  -3828.1151  3p  -3183.2723
       3d  -2528.4598  4s   -877.4733  4p   -664.8096  4d   -418.6949  4f   -146.3446
       5p    -88.0679  5p    -88.0679
  55-  1s -88344.1062  2s -15857.1208  2p -13614.1335  3s  -3827.8801  3p  -3183.0375
       3d  -2528.2245  4s   -877.2428  4p   -664.5794  4d   -418.4649  4f   -146.1153
       5p    -87.8492  5p    -87.8492
  56-  1s -88344.3305  2s -15857.3504  2p -13614.3632  3s  -3828.1089  3p  -3183.2662
       3d  -2528.4536  4s   -877.4706  4p   -664.8074  4d   -418.6932  4f   -146.3433
       5p    -88.0754  5p    -88.0754
  57-  1s -88344.1046  2s -15857.1222  2p -13614.1350  3s  -3827.8817  3p  -3183.0390
       3d  -2528.2260  4s   -877.2453  4p   -664.5823  4d   -418.4682  4f   -146.1186
       5p    -87.8542  5p    -87.8542
  58-  1s -88344.7225  2s -15857.7375  2p -13614.7509  3s  -3828.4866  3p  -3183.6438
       3d  -2528.8322  4s   -877.8351  4p   -665.1707  4d   -419.0554  4f   -146.7038
       5p    -88.4047  5p    -88.4047
  59-  1s -88344.6515  2s -15857.6653  2p -13614.6785  3s  -3828.4180  3p  -3183.5752
       3d  -2528.7630  4s   -877.7718  4p   -665.1078  4d   -418.9928  4f   -146.6418
       5p    -88.3550  5p    -88.3550
  60-  1s -88344.2598  2s -15857.2760  2p -13614.2890  3s  -3828.0327  3p  -3183.1900
       3d  -2528.3774  4s   -877.3920  4p   -664.7285  4d   -418.6140  4f   -146.2638
       5p    -87.9895  5p    -87.9895
  61-  1s -88343.9360  2s -15856.9504  2p -13613.9630  3s  -3827.7110  3p  -3182.8684
       3d  -2528.0553  4s   -877.0754  4p   -664.4120  4d   -418.2975  4f   -145.9482
       5p    -87.6863  5p    -87.6863
  62-  1s -88343.9880  2s -15857.0056  2p -13614.0183  3s  -3827.7659  3p  -3182.9232
       3d  -2528.1101  4s   -877.1305  4p   -664.4676  4d   -418.3535  4f   -146.0040
       5p    -87.7417  5p    -87.7417
  63-  1s -88344.7175  2s -15857.7342  2p -13614.7474  3s  -3828.4848  3p  -3183.6419
       3d  -2528.8302  4s   -877.8351  4p   -665.1709  4d   -419.0558  4f   -146.7044
       5p    -88.4099  5p    -88.4099
  64-  1s -88344.8587  2s -15857.8745  2p -13614.8880  3s  -3828.6229  3p  -3183.7800
       3d  -2528.9685  4s   -877.9706  4p   -665.3063  4d   -419.1910  4f   -146.8392
       5p    -88.5396  5p    -88.5396
```

A level's depth is the highest filled level less its own energy:

| Site | Shell | Depth in r²SCAN (eV) | Depth in LAK (eV) |
| --- | --- | --- | --- |
| O1 | 1s | 517.184 | 517.728 |
| O2 | 1s | 516.973 | 517.521 |
| O3 | 1s | 517.062 | 517.617 |
| O4 | 1s | 517.052 | 517.603 |
| K1 | 2p | 285.124 | 288.219 |
| K2 | 2p | 285.169 | 288.255 |
| K3 | 2p | 285.115 | 288.184 |
| K4 | 2p | 285.213 | 288.296 |
| K5 | 2p | 285.290 | 288.421 |
| K6 | 2p | 285.301 | 288.378 |
| K7 | 2p | 285.085 | 288.179 |
| K8 | 2p | 285.244 | 288.328 |
| K9 | 2p | 285.317 | 288.406 |
| K10 | 2p | 284.927 | 288.040 |
| K11 | 2p | 285.102 | 288.192 |
| K12 | 2p | 285.094 | 288.191 |
| K13 | 2p | 285.151 | 288.228 |
| K14 | 2p | 285.085 | 288.187 |
| K15 | 2p | 285.192 | 288.272 |
| K16 | 2p | 285.305 | 288.379 |
| Ca1 | 2p | 339.679 | 343.192 |
| Br1 | 3d | 68.027 | 70.862 |
| Br2 | 3d | 67.630 | 70.482 |
| Br3 | 3d | 67.899 | 70.752 |
| Br4 | 3d | 67.909 | 70.761 |
| Br5 | 3d | 67.852 | 70.706 |
| Br6 | 3d | 68.091 | 70.908 |
| Br7 | 3d | 67.654 | 70.523 |
| Br8 | 3d | 67.791 | 70.655 |
| Br9 | 3d | 68.042 | 70.892 |
| Br10 | 3d | 68.110 | 70.942 |
| Br11 | 3d | 67.731 | 70.574 |
| Br12 | 3d | 68.013 | 70.830 |
| Br13 | 3d | 67.675 | 70.535 |
| Br14 | 3d | 67.669 | 70.522 |
| Br15 | 3d | 67.770 | 70.599 |
| Br16 | 3d | 67.879 | 70.727 |
| Br17 | 3d | 68.117 | 70.977 |
| Br18 | 3d | 67.672 | 70.527 |
| Br19 | 3d | 67.044 | 69.912 |
| Br20 | 3d | 67.784 | 70.683 |
| Br21 | 3d | 67.769 | 70.644 |
| Br22 | 3d | 68.046 | 70.867 |
| Br23 | 3d | 67.186 | 70.070 |
| Br24 | 3d | 67.711 | 70.566 |
| Br25 | 3d | 67.793 | 70.637 |
| Br26 | 3d | 68.259 | 71.096 |
| Br27 | 3d | 67.741 | 70.588 |
| Br28 | 3d | 67.913 | 70.735 |
| Br29 | 3d | 67.846 | 70.704 |
| Br30 | 3d | 67.805 | 70.654 |
| Br31 | 3d | 67.837 | 70.638 |
| Br32 | 3d | 68.037 | 70.905 |
| Pb1 | 4f | 142.166 | 146.679 |
| Pb2 | 4f | 141.953 | 146.450 |
| Pb3 | 4f | 142.162 | 146.678 |
| Pb4 | 4f | 141.952 | 146.453 |
| Pb5 | 4f | 142.497 | 147.038 |
| Pb6 | 4f | 142.441 | 146.976 |
| Pb7 | 4f | 142.078 | 146.599 |
| Pb8 | 4f | 141.785 | 146.283 |
| Pb9 | 4f | 141.841 | 146.339 |
| Pb10 | 4f | 142.501 | 147.039 |
| Pb11 | 4f | 142.607 | 147.174 |

Its holes are made in a supercell of 64 atoms, in which a hole's images lie at least 11.7 Å away. The electron leaves the cell, whose charge a uniform background cancels.

The charge's images are screened by the electrons' permittivity, which r²SCAN gives, for independent particles and at zero frequency, as:

```
  frequency dependent      REAL DIELECTRIC FUNCTION (independent particle, no local field effects) density-density
     E(ev)        X           Y           Z
  ------------------------------------------------
    0.000000    3.762939    3.711127    3.759692
```

Only the diagonal is shown and used.

With it, Ewald's sum for a point charge in this supercell gives 0.412 eV, which the images have taken off the hole's energy and is added back.

A hole in O1's 1s shell, on a 2×2×1 mesh. The settings with the hole are below, and then the last cycles without it and with it.

```
ENCUT = 450
LREAL = Auto
NBANDS = 216
ISMEAR = 0
SIGMA = 0.03
METAGGA = R2SCAN
ICORELEVEL = 2
CLNT = 1
CLN = 1
CLL = 0
CLZ = 1
NELECT = 412.0

       N       E                     dE             d eps       ncg     rms          rms(c)
DAV:  13    -0.127323712411E+04    0.30095E-05   -0.73794E-04  2265   0.620E-02    0.374E-02
DAV:  14    -0.127323711142E+04    0.12692E-04   -0.26979E-05  1080   0.152E-02
   1 F= -.12732371E+04 E0= -.12732371E+04  d E =-.324005E-13
the core state eigenenergies are
   1-  1s   -518.1469

       N       E                     dE             d eps       ncg     rms          rms(c)
DAV:  15    -0.140111815440E+04   -0.25842E-04   -0.29264E-03  2145   0.141E-01    0.125E-01
DAV:  16    -0.140111815489E+04   -0.48604E-06   -0.20615E-04  1530   0.340E-02
   1 F= -.14011182E+04 E0= -.14011182E+04  d E =-.953997E-12
```

VASP's list of core levels for the supercell without the hole has it at -518.1469 eV. So the hole adds (-1401.118) − (-1273.237) + (-518.147) + 0.412 = -645.615 eV to the level's depth.

A hole in O2's 1s shell, on a 2×2×1 mesh. The settings with the hole are below, and then the last cycles without it and with it.

```
ENCUT = 450
LREAL = Auto
NBANDS = 216
ISMEAR = 0
SIGMA = 0.03
METAGGA = R2SCAN
ICORELEVEL = 2
CLNT = 1
CLN = 1
CLL = 0
CLZ = 1
NELECT = 412.0

       N       E                     dE             d eps       ncg     rms          rms(c)
DAV:  11    -0.127323910797E+04   -0.11257E-03   -0.18339E-03  2160   0.874E-02    0.104E-01
DAV:  12    -0.127323912289E+04   -0.14924E-04   -0.18203E-04  1605   0.334E-02
   1 F= -.12732391E+04 E0= -.12732391E+04  d E =-.299638E-13
the core state eigenenergies are
   1-  1s   -517.8954

       N       E                     dE             d eps       ncg     rms          rms(c)
DAV:  27    -0.140141545611E+04    0.29407E-03   -0.14578E-03  2400   0.997E-02    0.457E-02
DAV:  28    -0.140141549350E+04   -0.37396E-04   -0.27531E-04  1515   0.392E-02
   1 F= -.14014155E+04 E0= -.14014155E+04  d E =-.529874E-20
```

VASP's list of core levels for the supercell without the hole has it at -517.8954 eV. So the hole adds (-1401.415) − (-1273.239) + (-517.895) + 0.412 = -645.659 eV to the level's depth.

A hole in O3's 1s shell, on a 2×2×1 mesh. The settings with the hole are below, and then the last cycles without it and with it.

```
ENCUT = 450
LREAL = Auto
NBANDS = 216
ISMEAR = 0
SIGMA = 0.03
METAGGA = R2SCAN
ICORELEVEL = 2
CLNT = 1
CLN = 1
CLL = 0
CLZ = 1
NELECT = 412.0

       N       E                     dE             d eps       ncg     rms          rms(c)
DAV:  11    -0.127324070829E+04   -0.10825E-03   -0.18994E-03  1950   0.874E-02    0.107E-01
DAV:  12    -0.127324073044E+04   -0.22149E-04   -0.34425E-04  2010   0.420E-02
   1 F= -.12732407E+04 E0= -.12732407E+04  d E =-.281066E-11
the core state eigenenergies are
   1-  1s   -517.9893

       N       E                     dE             d eps       ncg     rms          rms(c)
DAV:  16    -0.140132322237E+04    0.19516E-05   -0.13324E-03  2040   0.830E-02    0.162E-01
DAV:  17    -0.140132315930E+04    0.63069E-04   -0.16524E-04  1530   0.331E-02
   1 F= -.14013232E+04 E0= -.14013232E+04  d E =-.291046E-24
```

VASP's list of core levels for the supercell without the hole has it at -517.9893 eV. So the hole adds (-1401.323) − (-1273.241) + (-517.989) + 0.412 = -645.659 eV to the level's depth.

A hole in K2's 2p shell, on a 2×2×1 mesh. The settings with the hole are below, and then the last cycles without it and with it.

```
ENCUT = 450
LREAL = Auto
NBANDS = 217
ISMEAR = 0
SIGMA = 0.03
NELECT = 414.0
METAGGA = R2SCAN
ICORELEVEL = 2
CLNT = 2
CLN = 2
CLL = 1
CLZ = 1

       N       E                     dE             d eps       ncg     rms          rms(c)
DAV:  12    -0.127575907723E+04    0.34661E-03   -0.27476E-03  2304   0.115E-01    0.862E-02
DAV:  13    -0.127575906155E+04    0.15680E-04   -0.52961E-04  1664   0.549E-02
   1 F= -.12757591E+04 E0= -.12757591E+04  d E =-.278332E-28
the core state eigenenergies are
   5-  1s  -3554.4907  2s   -359.0012  2p   -285.9545

       N       E                     dE             d eps       ncg     rms          rms(c)
DAV:  33    -0.141287542746E+04   -0.27231E-04   -0.66699E-04  1880   0.505E-02    0.229E-01
DAV:  34    -0.141287542107E+04    0.63963E-05   -0.27385E-05   992   0.166E-02
   1 F= -.14128754E+04 E0= -.14128754E+04  d E =-.268466E-29
```

VASP's list of core levels for the supercell without the hole has it at -285.9545 eV. So the hole adds (-1412.875) − (-1275.759) + (-285.954) + 0.412 = -422.658 eV to the level's depth.

A hole in K3's 2p shell, on a 2×2×1 mesh. The settings with the hole are below, and then the last cycles without it and with it.

```
ENCUT = 450
LREAL = Auto
NBANDS = 217
ISMEAR = 0
SIGMA = 0.03
NELECT = 414.0
METAGGA = R2SCAN
ICORELEVEL = 2
CLNT = 2
CLN = 2
CLL = 1
CLZ = 1

       N       E                     dE             d eps       ncg     rms          rms(c)
DAV:  12    -0.127576594721E+04    0.61283E-04   -0.27223E-03  2344   0.116E-01    0.964E-02
DAV:  13    -0.127576598005E+04   -0.32838E-04   -0.31523E-04  1632   0.461E-02
   1 F= -.12757660E+04 E0= -.12757660E+04  d E =-.268106E-30
the core state eigenenergies are
   5-  1s  -3554.4353  2s   -358.9499  2p   -285.9028

       N       E                     dE             d eps       ncg     rms          rms(c)
DAV:  21    -0.141300100115E+04    0.29880E-04   -0.11280E-03  2200   0.795E-02    0.188E-01
DAV:  22    -0.141300098172E+04    0.19429E-04   -0.32251E-04  1600   0.429E-02
   1 F= -.14130010E+04 E0= -.14130010E+04  d E =-.868671E-23
```

VASP's list of core levels for the supercell without the hole has it at -285.9028 eV. So the hole adds (-1413.001) − (-1275.766) + (-285.903) + 0.412 = -422.725 eV to the level's depth.

A hole in K5's 2p shell, on a 2×2×1 mesh. The settings with the hole are below, and then the last cycles without it and with it.

```
ENCUT = 450
LREAL = Auto
NBANDS = 217
ISMEAR = 0
SIGMA = 0.03
NELECT = 414.0
METAGGA = R2SCAN
ICORELEVEL = 2
CLNT = 2
CLN = 2
CLL = 1
CLZ = 1

       N       E                     dE             d eps       ncg     rms          rms(c)
DAV:  12    -0.127574943843E+04    0.65231E-04   -0.15119E-03  2416   0.924E-02    0.888E-02
DAV:  13    -0.127574946654E+04   -0.28106E-04   -0.20263E-04  1440   0.361E-02
   1 F= -.12757495E+04 E0= -.12757495E+04  d E =-.639119E-12
the core state eigenenergies are
   5-  1s  -3554.6182  2s   -359.1217  2p   -286.0758

       N       E                     dE             d eps       ncg     rms          rms(c)
DAV:  18    -0.141274460281E+04   -0.79427E-04   -0.22939E-03  2248   0.104E-01    0.140E-01
DAV:  19    -0.141274457384E+04    0.28967E-04   -0.37853E-04  1668   0.479E-02
   1 F= -.14127446E+04 E0= -.14127446E+04  d E =-.179077E-19
```

VASP's list of core levels for the supercell without the hole has it at -286.0758 eV. So the hole adds (-1412.745) − (-1275.749) + (-286.076) + 0.412 = -422.658 eV to the level's depth.

A hole in K7's 2p shell, on a 2×2×1 mesh. The settings with the hole are below, and then the last cycles without it and with it.

```
ENCUT = 450
LREAL = Auto
NBANDS = 217
ISMEAR = 0
SIGMA = 0.03
NELECT = 414.0
METAGGA = R2SCAN
ICORELEVEL = 2
CLNT = 2
CLN = 2
CLL = 1
CLZ = 1

       N       E                     dE             d eps       ncg     rms          rms(c)
DAV:  11    -0.127575961798E+04   -0.48419E-03   -0.55469E-03  1856   0.153E-01    0.830E-02
DAV:  12    -0.127575959347E+04    0.24508E-04   -0.19093E-04  1288   0.493E-02
   1 F= -.12757596E+04 E0= -.12757596E+04  d E =-.228828E-11
the core state eigenenergies are
   5-  1s  -3554.4046  2s   -358.9143  2p   -285.8677

       N       E                     dE             d eps       ncg     rms          rms(c)
DAV:  19    -0.141296610265E+04    0.16866E-03   -0.84180E-04  1888   0.827E-02    0.834E-02
DAV:  20    -0.141296611413E+04   -0.11481E-04   -0.57938E-04  1968   0.575E-02
   1 F= -.14129661E+04 E0= -.14129661E+04  d E =-.239385E-29
```

VASP's list of core levels for the supercell without the hole has it at -285.8677 eV. So the hole adds (-1412.966) − (-1275.760) + (-285.868) + 0.412 = -422.662 eV to the level's depth.

A hole in K9's 2p shell, on a 2×2×1 mesh. The settings with the hole are below, and then the last cycles without it and with it.

```
ENCUT = 450
LREAL = Auto
NBANDS = 217
ISMEAR = 0
SIGMA = 0.03
NELECT = 414.0
METAGGA = R2SCAN
ICORELEVEL = 2
CLNT = 2
CLN = 2
CLL = 1
CLZ = 1

       N       E                     dE             d eps       ncg     rms          rms(c)
DAV:  12    -0.127574869082E+04   -0.10492E-04   -0.10097E-03  2416   0.784E-02    0.855E-02
DAV:  13    -0.127574870219E+04   -0.11372E-04   -0.76652E-05  1144   0.270E-02
   1 F= -.12757487E+04 E0= -.12757487E+04  d E =-.486731E-15
the core state eigenenergies are
   5-  1s  -3554.6466  2s   -359.1502  2p   -286.1043

       N       E                     dE             d eps       ncg     rms          rms(c)
DAV:  17    -0.141266198838E+04    0.10733E-03   -0.29818E-03  2256   0.119E-01    0.192E-01
DAV:  18    -0.141266194160E+04    0.46779E-04   -0.47381E-04  1848   0.513E-02
   1 F= -.14126619E+04 E0= -.14126619E+04  d E =-.545182E-24
```

VASP's list of core levels for the supercell without the hole has it at -286.1043 eV. So the hole adds (-1412.662) − (-1275.749) + (-286.104) + 0.412 = -422.605 eV to the level's depth.

A hole in K10's 2p shell, on a 2×2×1 mesh. The settings with the hole are below, and then the last cycles without it and with it.

```
ENCUT = 450
LREAL = Auto
NBANDS = 217
ISMEAR = 0
SIGMA = 0.03
NELECT = 414.0
METAGGA = R2SCAN
ICORELEVEL = 2
CLNT = 2
CLN = 2
CLL = 1
CLZ = 1

       N       E                     dE             d eps       ncg     rms          rms(c)
DAV:  12    -0.127576129924E+04    0.13067E-03   -0.15696E-03  2144   0.985E-02    0.616E-02
DAV:  13    -0.127576133614E+04   -0.36897E-04   -0.36587E-04  1600   0.459E-02
   1 F= -.12757613E+04 E0= -.12757613E+04  d E =-.546593E-16
the core state eigenenergies are
   5-  1s  -3554.2371  2s   -358.7473  2p   -285.7006

       N       E                     dE             d eps       ncg     rms          rms(c)
DAV:  17    -0.141314935469E+04    0.20212E-03   -0.33985E-03  2192   0.116E-01    0.228E-01
DAV:  18    -0.141314941040E+04   -0.55711E-04   -0.52720E-04  1792   0.562E-02
   1 F= -.14131494E+04 E0= -.14131494E+04  d E =-.219328E-15
```

VASP's list of core levels for the supercell without the hole has it at -285.7006 eV. So the hole adds (-1413.149) − (-1275.761) + (-285.701) + 0.412 = -422.676 eV to the level's depth.

A hole in K12's 2p shell, on a 2×2×1 mesh. The settings with the hole are below, and then the last cycles without it and with it.

```
ENCUT = 450
LREAL = Auto
NBANDS = 217
ISMEAR = 0
SIGMA = 0.03
NELECT = 414.0
METAGGA = R2SCAN
ICORELEVEL = 2
CLNT = 2
CLN = 2
CLL = 1
CLZ = 1

       N       E                     dE             d eps       ncg     rms          rms(c)
DAV:  12    -0.127576730311E+04    0.78489E-04   -0.15417E-03  2464   0.863E-02    0.760E-02
DAV:  13    -0.127576732210E+04   -0.18984E-04   -0.20215E-04  1440   0.367E-02
   1 F= -.12757673E+04 E0= -.12757673E+04  d E =-.471770E-12
the core state eigenenergies are
   5-  1s  -3554.4158  2s   -358.9290  2p   -285.8821

       N       E                     dE             d eps       ncg     rms          rms(c)
DAV:  26    -0.141304140675E+04    0.14146E-03   -0.34700E-04  1768   0.531E-02    0.249E-01
DAV:  27    -0.141304137987E+04    0.26877E-04   -0.12715E-04  1184   0.312E-02
   1 F= -.14130414E+04 E0= -.14130414E+04  d E =-.114056E-26
```

VASP's list of core levels for the supercell without the hole has it at -285.8821 eV. So the hole adds (-1413.041) − (-1275.767) + (-285.882) + 0.412 = -422.744 eV to the level's depth.

A hole in K14's 2p shell, on a 2×2×1 mesh. The settings with the hole are below, and then the last cycles without it and with it.

```
ENCUT = 450
LREAL = Auto
NBANDS = 217
ISMEAR = 0
SIGMA = 0.03
NELECT = 414.0
METAGGA = R2SCAN
ICORELEVEL = 2
CLNT = 2
CLN = 2
CLL = 1
CLZ = 1

       N       E                     dE             d eps       ncg     rms          rms(c)
DAV:  12    -0.127575521960E+04   -0.48386E-04   -0.12611E-03  2376   0.807E-02    0.857E-02
DAV:  13    -0.127575523187E+04   -0.12261E-04   -0.13001E-04  1224   0.335E-02
   1 F= -.12757552E+04 E0= -.12757552E+04  d E =-.247684E-16
the core state eigenenergies are
   5-  1s  -3554.4118  2s   -358.9199  2p   -285.8735

       N       E                     dE             d eps       ncg     rms          rms(c)
DAV:  22    -0.141298488265E+04    0.27951E-04   -0.68748E-04  1904   0.510E-02    0.915E-02
DAV:  23    -0.141298487647E+04    0.61807E-05   -0.49899E-05  1088   0.236E-02
   1 F= -.14129849E+04 E0= -.14129849E+04  d E =-.657744E-30
```

VASP's list of core levels for the supercell without the hole has it at -285.8735 eV. So the hole adds (-1412.985) − (-1275.755) + (-285.873) + 0.412 = -422.691 eV to the level's depth.

A hole in Ca1's 2p shell, on a 2×2×1 mesh. The settings with the hole are below, and then the last cycles without it and with it.

```
ENCUT = 450
LREAL = Auto
NBANDS = 217
ISMEAR = 0
SIGMA = 0.03
NELECT = 414.0
METAGGA = R2SCAN
ICORELEVEL = 2
CLNT = 3
CLN = 2
CLL = 1
CLZ = 1

       N       E                     dE             d eps       ncg     rms          rms(c)
DAV:  11    -0.127821871161E+04   -0.91435E-04   -0.52998E-04  2120   0.614E-02    0.907E-02
DAV:  12    -0.127821868410E+04    0.27502E-04   -0.37269E-05  1048   0.265E-02
   1 F= -.12782187E+04 E0= -.12782187E+04  d E =-.826261E-31
the core state eigenenergies are
  21-  1s  -3983.0278  2s   -419.7479  2p   -340.4926

       N       E                     dE             d eps       ncg     rms          rms(c)
DAV: 112    -0.144462372869E+04    0.36411E-04   -0.20800E-03  1952   0.989E-02    0.571E-01
DAV: 113    -0.144462375349E+04   -0.24802E-04   -0.29344E-04  1464   0.412E-02
   1 F= -.14446238E+04 E0= -.14446238E+04  d E =-.528849E-14
```

VASP's list of core levels for the supercell without the hole has it at -340.4926 eV. So the hole adds (-1444.624) − (-1278.219) + (-340.493) + 0.412 = -506.485 eV to the level's depth.

A hole in Br7's 3d shell, on a 2×2×1 mesh. The settings with the hole are below, and then the last cycles without it and with it.

```
ENCUT = 450
LREAL = Auto
NBANDS = 216
ISMEAR = 0
SIGMA = 0.03
METAGGA = R2SCAN
ICORELEVEL = 2
CLNT = 4
CLN = 3
CLL = 2
CLZ = 1
NELECT = 412.0

       N       E                     dE             d eps       ncg     rms          rms(c)
DAV:  12    -0.127325516764E+04    0.12376E-03   -0.17816E-03  1680   0.855E-02    0.173E-02
DAV:  13    -0.127325515959E+04    0.80455E-05   -0.15621E-04  1232   0.338E-02
   1 F= -.12732552E+04 E0= -.12732552E+04  d E =-.768904E-12
the core state eigenenergies are
  22-  1s -13386.8380  2s  -1752.3432  2p  -1549.3520  3s   -242.4598  3p   -177.1085
       3d    -68.5242

       N       E                     dE             d eps       ncg     rms          rms(c)
DAV:  23    -0.133896944691E+04   -0.33343E-03   -0.78295E-04  2144   0.779E-02    0.268E-01
DAV:  24    -0.133896939605E+04    0.50862E-04   -0.24946E-04  1432   0.335E-02
   1 F= -.13389694E+04 E0= -.13389694E+04  d E =-.432256E-17
```

VASP's list of core levels for the supercell without the hole has it at -68.5242 eV. So the hole adds (-1338.969) − (-1273.255) + (-68.524) + 0.412 = -133.826 eV to the level's depth.

A hole in Br9's 3d shell, on a 2×2×1 mesh. The settings with the hole are below, and then the last cycles without it and with it.

```
ENCUT = 450
LREAL = Auto
NBANDS = 216
ISMEAR = 0
SIGMA = 0.03
METAGGA = R2SCAN
ICORELEVEL = 2
CLNT = 4
CLN = 3
CLL = 2
CLZ = 1
NELECT = 412.0

       N       E                     dE             d eps       ncg     rms          rms(c)
DAV:  12    -0.127325509922E+04    0.34062E-04   -0.14695E-03  1640   0.863E-02    0.370E-02
DAV:  13    -0.127325506693E+04    0.32283E-04   -0.19203E-04  1328   0.413E-02
   1 F= -.12732551E+04 E0= -.12732551E+04  d E =-.385133E-12
the core state eigenenergies are
  22-  1s -13387.2225  2s  -1752.7296  2p  -1549.7381  3s   -242.8506  3p   -177.4994
       3d    -68.9154

       N       E                     dE             d eps       ncg     rms          rms(c)
DAV:  19    -0.133866184472E+04   -0.86156E-04   -0.12934E-03  2008   0.665E-02    0.106E-01
DAV:  20    -0.133866185523E+04   -0.10514E-04   -0.35748E-05  1016   0.151E-02
   1 F= -.13386619E+04 E0= -.13386619E+04  d E =-.150203E-15
```

VASP's list of core levels for the supercell without the hole has it at -68.9154 eV. So the hole adds (-1338.662) − (-1273.255) + (-68.915) + 0.412 = -133.910 eV to the level's depth.

A hole in Br10's 3d shell, on a 2×2×1 mesh. The settings with the hole are below, and then the last cycles without it and with it.

```
ENCUT = 450
LREAL = Auto
NBANDS = 216
ISMEAR = 0
SIGMA = 0.03
METAGGA = R2SCAN
ICORELEVEL = 2
CLNT = 4
CLN = 3
CLL = 2
CLZ = 1
NELECT = 412.0

       N       E                     dE             d eps       ncg     rms          rms(c)
DAV:  10    -0.127325567518E+04   -0.22256E-03   -0.16973E-03  1720   0.795E-02    0.141E-01
DAV:  11    -0.127325567787E+04   -0.26930E-05   -0.32277E-04  1472   0.391E-02
   1 F= -.12732557E+04 E0= -.12732557E+04  d E =-.472256E-12
the core state eigenenergies are
  22-  1s -13387.2882  2s  -1752.7957  2p  -1549.8042  3s   -242.9180  3p   -177.5669
       3d    -68.9830

       N       E                     dE             d eps       ncg     rms          rms(c)
DAV:  19    -0.133871889098E+04   -0.27438E-04   -0.10173E-03  1888   0.657E-02    0.136E-01
DAV:  20    -0.133871885597E+04    0.35012E-04   -0.43863E-05  1104   0.174E-02
   1 F= -.13387189E+04 E0= -.13387189E+04  d E =-.537649E-18
```

VASP's list of core levels for the supercell without the hole has it at -68.9830 eV. So the hole adds (-1338.719) − (-1273.256) + (-68.983) + 0.412 = -134.034 eV to the level's depth.

A hole in Br17's 3d shell, on a 2×2×1 mesh. The settings with the hole are below, and then the last cycles without it and with it.

```
ENCUT = 450
LREAL = Auto
NBANDS = 216
ISMEAR = 0
SIGMA = 0.03
METAGGA = R2SCAN
ICORELEVEL = 2
CLNT = 4
CLN = 3
CLL = 2
CLZ = 1
NELECT = 412.0

       N       E                     dE             d eps       ncg     rms          rms(c)
DAV:  12    -0.127325579031E+04   -0.76624E-05   -0.75637E-04  1680   0.582E-02    0.272E-02
DAV:  13    -0.127325578502E+04    0.52838E-05   -0.38183E-05   968   0.203E-02
   1 F= -.12732558E+04 E0= -.12732558E+04  d E =-.226453E-12
the core state eigenenergies are
  22-  1s -13387.2627  2s  -1752.7806  2p  -1549.7876  3s   -242.9195  3p   -177.5689
       3d    -68.9866

       N       E                     dE             d eps       ncg     rms          rms(c)
DAV:  19    -0.133841791523E+04    0.10139E-03   -0.21547E-03  1888   0.940E-02    0.194E-01
DAV:  20    -0.133841789058E+04    0.24647E-04   -0.36333E-04  1880   0.345E-02
   1 F= -.13384179E+04 E0= -.13384179E+04  d E =-.106311E-16
```

VASP's list of core levels for the supercell without the hole has it at -68.9866 eV. So the hole adds (-1338.418) − (-1273.256) + (-68.987) + 0.412 = -133.736 eV to the level's depth.

A hole in Br19's 3d shell, on a 2×2×1 mesh. The settings with the hole are below, and then the last cycles without it and with it.

```
ENCUT = 450
LREAL = Auto
NBANDS = 216
ISMEAR = 0
SIGMA = 0.03
METAGGA = R2SCAN
ICORELEVEL = 2
CLNT = 4
CLN = 3
CLL = 2
CLZ = 1
NELECT = 412.0

       N       E                     dE             d eps       ncg     rms          rms(c)
DAV:  12    -0.127325559306E+04    0.19456E-04   -0.92004E-04  1712   0.635E-02    0.239E-02
DAV:  13    -0.127325559067E+04    0.23937E-05   -0.57425E-05  1008   0.222E-02
   1 F= -.12732556E+04 E0= -.12732556E+04  d E =-.143684E-12
the core state eigenenergies are
  22-  1s -13386.2008  2s  -1751.7145  2p  -1548.7222  3s   -241.8443  3p   -176.4934
       3d    -67.9104

       N       E                     dE             d eps       ncg     rms          rms(c)
DAV:  19    -0.133936299120E+04    0.81327E-04   -0.22199E-04  1344   0.585E-02    0.572E-02
DAV:  20    -0.133936299133E+04   -0.13034E-06   -0.27070E-04  1480   0.345E-02
   1 F= -.13393630E+04 E0= -.13393630E+04  d E =-.556310E-22
```

VASP's list of core levels for the supercell without the hole has it at -67.9104 eV. So the hole adds (-1339.363) − (-1273.256) + (-67.910) + 0.412 = -133.605 eV to the level's depth.

A hole in Br20's 3d shell, on a 2×2×1 mesh. The settings with the hole are below, and then the last cycles without it and with it.

```
ENCUT = 450
LREAL = Auto
NBANDS = 216
ISMEAR = 0
SIGMA = 0.03
METAGGA = R2SCAN
ICORELEVEL = 2
CLNT = 4
CLN = 3
CLL = 2
CLZ = 1
NELECT = 412.0

       N       E                     dE             d eps       ncg     rms          rms(c)
DAV:  12    -0.127325490972E+04    0.11176E-04   -0.76419E-04  1624   0.582E-02    0.229E-02
DAV:  13    -0.127325490886E+04    0.86370E-06   -0.43001E-05   992   0.203E-02
   1 F= -.12732549E+04 E0= -.12732549E+04  d E =-.215870E-12
the core state eigenenergies are
  22-  1s -13386.9549  2s  -1752.4640  2p  -1549.4723  3s   -242.5863  3p   -177.2351
       3d    -68.6514

       N       E                     dE             d eps       ncg     rms          rms(c)
DAV:  18    -0.133858961451E+04   -0.35948E-04   -0.16879E-03  1936   0.814E-02    0.166E-01
DAV:  19    -0.133858958703E+04    0.27484E-04   -0.12605E-04  1288   0.265E-02
   1 F= -.13385896E+04 E0= -.13385896E+04  d E =-.102707E-22
```

VASP's list of core levels for the supercell without the hole has it at -68.6514 eV. So the hole adds (-1338.590) − (-1273.255) + (-68.651) + 0.412 = -133.574 eV to the level's depth.

A hole in Br26's 3d shell, on a 2×2×1 mesh. The settings with the hole are below, and then the last cycles without it and with it.

```
ENCUT = 450
LREAL = Auto
NBANDS = 216
ISMEAR = 0
SIGMA = 0.03
METAGGA = R2SCAN
ICORELEVEL = 2
CLNT = 4
CLN = 3
CLL = 2
CLZ = 1
NELECT = 412.0

       N       E                     dE             d eps       ncg     rms          rms(c)
DAV:  12    -0.127325511514E+04    0.11837E-03   -0.18016E-03  1720   0.863E-02    0.175E-02
DAV:  13    -0.127325510804E+04    0.71034E-05   -0.16999E-04  1272   0.333E-02
   1 F= -.12732551E+04 E0= -.12732551E+04  d E =-.468788E-12
the core state eigenenergies are
  22-  1s -13387.4334  2s  -1752.9428  2p  -1549.9510  3s   -243.0688  3p   -177.7178
       3d    -69.1342

       N       E                     dE             d eps       ncg     rms          rms(c)
DAV:  19    -0.133853479521E+04   -0.11419E-03   -0.16696E-03  1896   0.805E-02    0.126E-01
DAV:  20    -0.133853478928E+04    0.59342E-05   -0.41220E-05  1040   0.192E-02
   1 F= -.13385348E+04 E0= -.13385348E+04  d E =-.117990E-18
```

VASP's list of core levels for the supercell without the hole has it at -69.1342 eV. So the hole adds (-1338.535) − (-1273.255) + (-69.134) + 0.412 = -134.001 eV to the level's depth.

A hole in Br31's 3d shell, on a 2×2×1 mesh. The settings with the hole are below, and then the last cycles without it and with it.

```
ENCUT = 450
LREAL = Auto
NBANDS = 216
ISMEAR = 0
SIGMA = 0.03
METAGGA = R2SCAN
ICORELEVEL = 2
CLNT = 4
CLN = 3
CLL = 2
CLZ = 1
NELECT = 412.0

       N       E                     dE             d eps       ncg     rms          rms(c)
DAV:  12    -0.127325546135E+04    0.62770E-04   -0.22366E-03  1696   0.940E-02    0.286E-02
DAV:  13    -0.127325544191E+04    0.19438E-04   -0.17545E-04  1280   0.358E-02
   1 F= -.12732554E+04 E0= -.12732554E+04  d E =-.520921E-12
the core state eigenenergies are
  22-  1s -13386.9841  2s  -1752.5008  2p  -1549.5080  3s   -242.6400  3p   -177.2894
       3d    -68.7070

       N       E                     dE             d eps       ncg     rms          rms(c)
DAV:  19    -0.133904233740E+04    0.51242E-05   -0.94137E-04  1992   0.682E-02    0.110E-01
DAV:  20    -0.133904235246E+04   -0.15061E-04   -0.16375E-04  1224   0.266E-02
   1 F= -.13390424E+04 E0= -.13390424E+04  d E =-.339390E-22
```

VASP's list of core levels for the supercell without the hole has it at -68.7070 eV. So the hole adds (-1339.042) − (-1273.255) + (-68.707) + 0.412 = -134.081 eV to the level's depth.

A hole in Pb1's 4f shell, on a 2×2×1 mesh. The settings with the hole are below, and then the last cycles without it and with it.

```
ENCUT = 450
LREAL = Auto
NBANDS = 222
ISMEAR = 0
SIGMA = 0.03
NELECT = 424.0
METAGGA = R2SCAN
ICORELEVEL = 2
CLNT = 5
CLN = 4
CLL = 3
CLZ = 1

       N       E                     dE             d eps       ncg     rms          rms(c)
DAV:  13    -0.127294509630E+04    0.15221E-04   -0.66996E-04  2112   0.786E-02    0.617E-02
DAV:  14    -0.127294511610E+04   -0.19802E-04   -0.16456E-04  1226   0.350E-02
   1 F= -.12729451E+04 E0= -.12729451E+04  d E =-.810846E-16
the core state eigenenergies are
  54-  1s -88310.8057  2s -15836.0650  2p -13590.8390  3s  -3819.0088  3p  -3173.5691
       3d  -2517.4201  4s   -873.7353  4p   -661.1383  4d   -414.9114  4f   -143.0412
       5p    -87.6329  5p    -87.6329

       N       E                     dE             d eps       ncg     rms          rms(c)
DAV:  12    -0.154155477372E+04    0.47280E-04   -0.19833E-03  2504   0.121E-01    0.377E-01
DAV:  13    -0.154155475379E+04    0.19932E-04   -0.72887E-05  1056   0.265E-02
   1 F= -.15415548E+04 E0= -.15415548E+04  d E =-.356400E-28
```

VASP's list of core levels for the supercell without the hole has it at -143.0412 eV. So the hole adds (-1541.555) − (-1272.945) + (-143.041) + 0.412 = -411.238 eV to the level's depth.

A hole in Pb3's 4f shell, on a 2×2×1 mesh. The settings with the hole are below, and then the last cycles without it and with it.

```
ENCUT = 450
LREAL = Auto
NBANDS = 222
ISMEAR = 0
SIGMA = 0.03
NELECT = 424.0
METAGGA = R2SCAN
ICORELEVEL = 2
CLNT = 5
CLN = 4
CLL = 3
CLZ = 1

       N       E                     dE             d eps       ncg     rms          rms(c)
DAV:  12    -0.127294486653E+04   -0.12292E-03   -0.14133E-03  1760   0.877E-02    0.601E-02
DAV:  13    -0.127294483061E+04    0.35920E-04   -0.36091E-04  1914   0.682E-02
   1 F= -.12729448E+04 E0= -.12729448E+04  d E =-.302151E-15
the core state eigenenergies are
  54-  1s -88310.7931  2s -15836.0570  2p -13590.8308  3s  -3819.0038  3p  -3173.5641
       3d  -2517.4150  4s   -873.7341  4p   -661.1375  4d   -414.9111  4f   -143.0413
       5p    -87.6392  5p    -87.6392

       N       E                     dE             d eps       ncg     rms          rms(c)
DAV:  19    -0.154158153222E+04    0.10697E-03   -0.20422E-03  2336   0.130E-01    0.599E-02
DAV:  20    -0.154158156275E+04   -0.30524E-04   -0.62557E-04  1656   0.522E-02
   1 F= -.15415816E+04 E0= -.15415816E+04  d E =-.464527E-48
```

VASP's list of core levels for the supercell without the hole has it at -143.0413 eV. So the hole adds (-1541.582) − (-1272.945) + (-143.041) + 0.412 = -411.266 eV to the level's depth.

A hole in Pb4's 4f shell, on a 2×2×1 mesh. The settings with the hole are below, and then the last cycles without it and with it.

```
ENCUT = 450
LREAL = Auto
NBANDS = 222
ISMEAR = 0
SIGMA = 0.03
NELECT = 424.0
METAGGA = R2SCAN
ICORELEVEL = 2
CLNT = 5
CLN = 4
CLL = 3
CLZ = 1

       N       E                     dE             d eps       ncg     rms          rms(c)
DAV:  12    -0.127291997290E+04   -0.34860E-04   -0.66057E-04  1896   0.684E-02    0.691E-02
DAV:  13    -0.127291999448E+04   -0.21577E-04   -0.97524E-05  1128   0.387E-02
   1 F= -.12729200E+04 E0= -.12729200E+04  d E =-.101191E-21
the core state eigenenergies are
  54-  1s -88310.5767  2s -15835.8381  2p -13590.6120  3s  -3818.7846  3p  -3173.3449
       3d  -2517.1956  4s   -873.5153  4p   -660.9188  4d   -414.6923  4f   -142.8225
       5p    -87.4239  5p    -87.4239

       N       E                     dE             d eps       ncg     rms          rms(c)
DAV:  34    -0.154169906417E+04    0.11288E-03   -0.31159E-03  1704   0.116E-01    0.889E-02
DAV:  35    -0.154169909190E+04   -0.27729E-04   -0.49352E-04  1808   0.602E-02
   1 F= -.15416991E+04 E0= -.15416991E+04  d E =-.469349E-23
```

VASP's list of core levels for the supercell without the hole has it at -142.8225 eV. So the hole adds (-1541.699) − (-1272.920) + (-142.822) + 0.412 = -411.189 eV to the level's depth.

A hole in Pb5's 4f shell, on a 2×2×1 mesh. The settings with the hole are below, and then the last cycles without it and with it.

```
ENCUT = 450
LREAL = Auto
NBANDS = 222
ISMEAR = 0
SIGMA = 0.03
NELECT = 424.0
METAGGA = R2SCAN
ICORELEVEL = 2
CLNT = 5
CLN = 4
CLL = 3
CLZ = 1

       N       E                     dE             d eps       ncg     rms          rms(c)
DAV:   9    -0.127295023523E+04    0.11509E-03   -0.13902E-03  1858   0.874E-02    0.450E-02
DAV:  10    -0.127295026574E+04   -0.30516E-04   -0.25398E-04  1480   0.425E-02
   1 F= -.12729503E+04 E0= -.12729503E+04  d E =-.334791E-17
the core state eigenenergies are
  54-  1s -88311.1614  2s -15836.4202  2p -13591.1946  3s  -3819.3586  3p  -3173.9188
       3d  -2517.7705  4s   -874.0775  4p   -661.4798  4d   -415.2524  4f   -143.3813
       5p    -87.9582  5p    -87.9582

       N       E                     dE             d eps       ncg     rms          rms(c)
DAV:  18    -0.154127873768E+04    0.67524E-05   -0.88574E-04  2032   0.753E-02    0.495E-02
DAV:  19    -0.154127873993E+04   -0.22545E-05   -0.36313E-04  1600   0.507E-02
   1 F= -.15412787E+04 E0= -.15412787E+04  d E =-.972703E-37
```

VASP's list of core levels for the supercell without the hole has it at -143.3813 eV. So the hole adds (-1541.279) − (-1272.950) + (-143.381) + 0.412 = -411.297 eV to the level's depth.

A hole in Pb6's 4f shell, on a 2×2×1 mesh. The settings with the hole are below, and then the last cycles without it and with it.

```
ENCUT = 450
LREAL = Auto
NBANDS = 222
ISMEAR = 0
SIGMA = 0.03
NELECT = 424.0
METAGGA = R2SCAN
ICORELEVEL = 2
CLNT = 5
CLN = 4
CLL = 3
CLZ = 1

       N       E                     dE             d eps       ncg     rms          rms(c)
DAV:  12    -0.127293450135E+04   -0.58304E-05   -0.86592E-04  1896   0.736E-02    0.622E-02
DAV:  13    -0.127293452623E+04   -0.24876E-04   -0.19029E-04  1352   0.507E-02
   1 F= -.12729345E+04 E0= -.12729345E+04  d E =-.866747E-15
the core state eigenenergies are
  54-  1s -88311.0928  2s -15836.3505  2p -13591.1247  3s  -3819.2914  3p  -3173.8516
       3d  -2517.7029  4s   -874.0141  4p   -661.4167  4d   -415.1896  4f   -143.3188
       5p    -87.9042  5p    -87.9042

       N       E                     dE             d eps       ncg     rms          rms(c)
DAV:  18    -0.154126211654E+04   -0.51363E-04   -0.11261E-03  1712   0.770E-02    0.133E-01
DAV:  19    -0.154126210153E+04    0.15008E-04   -0.18980E-04  1272   0.436E-02
   1 F= -.15412621E+04 E0= -.15412621E+04  d E =-.185471E-23
```

VASP's list of core levels for the supercell without the hole has it at -143.3188 eV. So the hole adds (-1541.262) − (-1272.935) + (-143.319) + 0.412 = -411.234 eV to the level's depth.

A hole in Pb8's 4f shell, on a 2×2×1 mesh. The settings with the hole are below, and then the last cycles without it and with it.

```
ENCUT = 450
LREAL = Auto
NBANDS = 222
ISMEAR = 0
SIGMA = 0.03
NELECT = 424.0
METAGGA = R2SCAN
ICORELEVEL = 2
CLNT = 5
CLN = 4
CLL = 3
CLZ = 1

       N       E                     dE             d eps       ncg     rms          rms(c)
DAV:  11    -0.127293657922E+04    0.16668E-03   -0.26149E-03  2402   0.135E-01    0.983E-02
DAV:  12    -0.127293661953E+04   -0.40304E-04   -0.37016E-04  1672   0.534E-02
   1 F= -.12729366E+04 E0= -.12729366E+04  d E =-.305487E-21
the core state eigenenergies are
  54-  1s -88310.4085  2s -15835.6682  2p -13590.4419  3s  -3818.6155  3p  -3173.1758
       3d  -2517.0265  4s   -873.3459  4p   -660.7491  4d   -414.5225  4f   -142.6526
       5p    -87.2487  5p    -87.2487

       N       E                     dE             d eps       ncg     rms          rms(c)
DAV:  19    -0.154184467675E+04   -0.31994E-04   -0.70503E-04  1776   0.534E-02    0.938E-02
DAV:  20    -0.154184464250E+04    0.34253E-04   -0.61920E-05  1160   0.272E-02
   1 F= -.15418446E+04 E0= -.15418446E+04  d E =-.407146E-26
```

VASP's list of core levels for the supercell without the hole has it at -142.6526 eV. So the hole adds (-1541.845) − (-1272.937) + (-142.653) + 0.412 = -411.148 eV to the level's depth.

A hole in Pb10's 4f shell, on a 2×2×1 mesh. The settings with the hole are below, and then the last cycles without it and with it.

```
ENCUT = 450
LREAL = Auto
NBANDS = 222
ISMEAR = 0
SIGMA = 0.03
NELECT = 424.0
METAGGA = R2SCAN
ICORELEVEL = 2
CLNT = 5
CLN = 4
CLL = 3
CLZ = 1

       N       E                     dE             d eps       ncg     rms          rms(c)
DAV:   8    -0.127295041090E+04    0.12992E-03   -0.48167E-04  1880   0.630E-02    0.649E-02
DAV:   9    -0.127295043090E+04   -0.20000E-04   -0.46336E-04  1824   0.540E-02
   1 F= -.12729504E+04 E0= -.12729504E+04  d E =-.144839E-16
the core state eigenenergies are
  54-  1s -88311.1605  2s -15836.4212  2p -13591.1954  3s  -3819.3610  3p  -3173.9212
       3d  -2517.7728  4s   -874.0814  4p   -661.4839  4d   -415.2567  4f   -143.3857
       5p    -87.9647  5p    -87.9647

       N       E                     dE             d eps       ncg     rms          rms(c)
DAV:  16    -0.154126055306E+04   -0.23246E-03   -0.31445E-03  2072   0.108E-01    0.132E-01
DAV:  17    -0.154126056730E+04   -0.14238E-04   -0.26904E-04  1672   0.455E-02
   1 F= -.15412606E+04 E0= -.15412606E+04  d E =-.595812E-51
```

VASP's list of core levels for the supercell without the hole has it at -143.3857 eV. So the hole adds (-1541.261) − (-1272.950) + (-143.386) + 0.412 = -411.283 eV to the level's depth.

A hole in Pb11's 4f shell, on a 2×2×1 mesh. The settings with the hole are below, and then the last cycles without it and with it.

```
ENCUT = 450
LREAL = Auto
NBANDS = 222
ISMEAR = 0
SIGMA = 0.03
NELECT = 424.0
METAGGA = R2SCAN
ICORELEVEL = 2
CLNT = 5
CLN = 4
CLL = 3
CLZ = 1

       N       E                     dE             d eps       ncg     rms          rms(c)
DAV:  10    -0.127294531913E+04    0.86264E-04   -0.13972E-03  2184   0.815E-02    0.348E-02
DAV:  11    -0.127294533618E+04   -0.17051E-04   -0.15529E-04  1378   0.350E-02
   1 F= -.12729453E+04 E0= -.12729453E+04  d E =-.456864E-12
the core state eigenenergies are
  54-  1s -88311.2700  2s -15836.5292  2p -13591.3036  3s  -3819.4675  3p  -3174.0277
       3d  -2517.8794  4s   -874.1866  4p   -661.5890  4d   -415.3616  4f   -143.4905
       5p    -88.0692  5p    -88.0692

       N       E                     dE             d eps       ncg     rms          rms(c)
DAV:  16    -0.154116469246E+04   -0.91096E-04   -0.93151E-04  2200   0.660E-02    0.373E-01
DAV:  17    -0.154116463340E+04    0.59062E-04   -0.31463E-05  1050   0.231E-02
   1 F= -.15411646E+04 E0= -.15411646E+04  d E =-.263259E-25
```

VASP's list of core levels for the supercell without the hole has it at -143.4905 eV. So the hole adds (-1541.165) − (-1272.945) + (-143.490) + 0.412 = -411.297 eV to the level's depth.

| Site | Depth (eV) | Hole taken from | What it adds (eV) | Sum (eV) |
| --- | --- | --- | --- | --- |
| O1 | 517.184 | O1 | -645.615 | -128.431 |
| O2 | 516.973 | O2 | -645.659 | -128.686 |
| O3 | 517.062 | O3 | -645.659 | -128.597 |
| O4 | 517.052 | O2 | -645.659 | -128.607 |
| K1 | 285.124 | K9 | -422.605 | -137.481 |
| K2 | 285.169 | K2 | -422.658 | -137.489 |
| K3 | 285.115 | K3 | -422.725 | -137.610 |
| K4 | 285.213 | K9 | -422.605 | -137.392 |
| K5 | 285.290 | K5 | -422.658 | -137.368 |
| K6 | 285.301 | K9 | -422.605 | -137.304 |
| K7 | 285.085 | K7 | -422.662 | -137.576 |
| K8 | 285.244 | K2 | -422.658 | -137.414 |
| K9 | 285.317 | K9 | -422.605 | -137.288 |
| K10 | 284.927 | K10 | -422.676 | -137.749 |
| K11 | 285.102 | K3 | -422.725 | -137.623 |
| K12 | 285.094 | K12 | -422.744 | -137.649 |
| K13 | 285.151 | K2 | -422.658 | -137.507 |
| K14 | 285.085 | K14 | -422.691 | -137.605 |
| K15 | 285.192 | K9 | -422.605 | -137.413 |
| K16 | 285.305 | K2 | -422.658 | -137.353 |
| Ca1 | 339.679 | Ca1 | -506.485 | -166.806 |
| Br1 | 68.027 | Br10 | -134.034 | -66.007 |
| Br2 | 67.630 | Br7 | -133.826 | -66.196 |
| Br3 | 67.899 | Br17 | -133.736 | -65.838 |
| Br4 | 67.909 | Br9 | -133.910 | -66.000 |
| Br5 | 67.852 | Br10 | -134.034 | -66.181 |
| Br6 | 68.091 | Br10 | -134.034 | -65.943 |
| Br7 | 67.654 | Br7 | -133.826 | -66.172 |
| Br8 | 67.791 | Br10 | -134.034 | -66.242 |
| Br9 | 68.042 | Br9 | -133.910 | -65.868 |
| Br10 | 68.110 | Br10 | -134.034 | -65.924 |
| Br11 | 67.731 | Br7 | -133.826 | -66.095 |
| Br12 | 68.013 | Br26 | -134.001 | -65.988 |
| Br13 | 67.675 | Br7 | -133.826 | -66.151 |
| Br14 | 67.669 | Br7 | -133.826 | -66.157 |
| Br15 | 67.770 | Br7 | -133.826 | -66.056 |
| Br16 | 67.879 | Br7 | -133.826 | -65.947 |
| Br17 | 68.117 | Br17 | -133.736 | -65.619 |
| Br18 | 67.672 | Br7 | -133.826 | -66.154 |
| Br19 | 67.044 | Br19 | -133.605 | -66.562 |
| Br20 | 67.784 | Br20 | -133.574 | -65.789 |
| Br21 | 67.769 | Br7 | -133.826 | -66.057 |
| Br22 | 68.046 | Br10 | -134.034 | -65.988 |
| Br23 | 67.186 | Br19 | -133.605 | -66.419 |
| Br24 | 67.711 | Br7 | -133.826 | -66.115 |
| Br25 | 67.793 | Br10 | -134.034 | -66.241 |
| Br26 | 68.259 | Br26 | -134.001 | -65.742 |
| Br27 | 67.741 | Br7 | -133.826 | -66.085 |
| Br28 | 67.913 | Br31 | -134.081 | -66.168 |
| Br29 | 67.846 | Br10 | -134.034 | -66.187 |
| Br30 | 67.805 | Br9 | -133.910 | -66.104 |
| Br31 | 67.837 | Br31 | -134.081 | -66.244 |
| Br32 | 68.037 | Br17 | -133.736 | -65.699 |
| Pb1 | 142.166 | Pb1 | -411.238 | -269.072 |
| Pb2 | 141.953 | Pb4 | -411.189 | -269.236 |
| Pb3 | 142.162 | Pb3 | -411.266 | -269.103 |
| Pb4 | 141.952 | Pb4 | -411.189 | -269.237 |
| Pb5 | 142.497 | Pb5 | -411.297 | -268.800 |
| Pb6 | 142.441 | Pb6 | -411.234 | -268.793 |
| Pb7 | 142.078 | Pb1 | -411.238 | -269.160 |
| Pb8 | 141.785 | Pb8 | -411.148 | -269.363 |
| Pb9 | 141.841 | Pb4 | -411.189 | -269.348 |
| Pb10 | 142.501 | Pb10 | -411.283 | -268.782 |
| Pb11 | 142.607 | Pb11 | -411.297 | -268.690 |

### K16CaPb11Br32O4, polymorph F1, ordering F1-40

Within 0.02 Å its space group is P1, and its cell of 64 atoms has these vectors in Å, which fix x, y and z: a₁ = (11.6373, 0.0012, 0.0001); a₂ = (-5.1807, 10.6635, -0.0037); a₃ = (-3.6587, -4.3918, 16.3222). Each atom's number in VASP's tables for this cell (a supercell has its own), its site and its fractional coordinates are:

(This output is printed above, under “Field gradients at the nuclei of K16CaPb11Br32O4, polymorph F1”.)

(This table is printed above, under “NMR shieldings of K16CaPb11Br32O4, polymorph F1”.)

The ground state in r²SCAN, on a 3×3×2 mesh, where the highest filled level is at 0.3249 and the lowest empty one at 3.8603 eV. Its core levels, by atom, are:

```
       N       E                     dE             d eps       ncg     rms          rms(c)
DAV:  11    -0.131477043326E+04    0.17773E-05   -0.11267E-05  4576   0.196E-02
   1 F= -.13147704E+04 E0= -.13147704E+04  d E =-.487744-115

the core state eigenenergies are
   1-  1s   -516.7776
   2-  1s   -516.7200
   3-  1s   -516.7694
   4-  1s   -516.7259
   5-  1s  -3553.3374  2s   -357.8372  2p   -284.7916
   6-  1s  -3553.0921  2s   -357.5976  2p   -284.5514
   7-  1s  -3553.2409  2s   -357.7495  2p   -284.7030
   8-  1s  -3553.6044  2s   -358.1061  2p   -285.0603
   9-  1s  -3553.4261  2s   -357.9243  2p   -284.8789
  10-  1s  -3553.3618  2s   -357.8606  2p   -284.8152
  11-  1s  -3553.1225  2s   -357.6248  2p   -284.5789
  12-  1s  -3553.4744  2s   -357.9785  2p   -284.9325
  13-  1s  -3553.3788  2s   -357.8778  2p   -284.8323
  14-  1s  -3553.0668  2s   -357.5729  2p   -284.5267
  15-  1s  -3553.2337  2s   -357.7416  2p   -284.6952
  16-  1s  -3553.5715  2s   -358.0741  2p   -285.0282
  17-  1s  -3553.4546  2s   -357.9527  2p   -284.9073
  18-  1s  -3553.3350  2s   -357.8334  2p   -284.7880
  19-  1s  -3553.0552  2s   -357.5580  2p   -284.5121
  20-  1s  -3553.4938  2s   -357.9985  2p   -284.9524
  21-  1s  -3982.3741  2s   -419.0649  2p   -339.8129
  22-  1s -13386.1316  2s  -1751.6494  2p  -1548.6565  3s   -241.7896  3p   -176.4391
       3d    -67.8568
  23-  1s -13385.6286  2s  -1751.1392  2p  -1548.1472  3s   -241.2645  3p   -175.9135
       3d    -67.3300
  24-  1s -13385.9285  2s  -1751.4412  2p  -1548.4490  3s   -241.5732  3p   -176.2224
       3d    -67.6393
  25-  1s -13385.7102  2s  -1751.2218  2p  -1548.2298  3s   -241.3512  3p   -176.0003
       3d    -67.4171
  26-  1s -13385.7415  2s  -1751.2481  2p  -1548.2567  3s   -241.3698  3p   -176.0187
       3d    -67.4346
  27-  1s -13385.7802  2s  -1751.2928  2p  -1548.3006  3s   -241.4225  3p   -176.0716
       3d    -67.4885
  28-  1s -13385.5290  2s  -1751.0408  2p  -1548.0487  3s   -241.1688  3p   -175.8177
       3d    -67.2345
  29-  1s -13385.9281  2s  -1751.4416  2p  -1548.4492  3s   -241.5740  3p   -176.2232
       3d    -67.6402
  30-  1s -13385.8117  2s  -1751.3167  2p  -1548.3255  3s   -241.4338  3p   -176.0825
       3d    -67.4982
  31-  1s -13386.0128  2s  -1751.5132  2p  -1548.5227  3s   -241.6228  3p   -176.2713
       3d    -67.6862
  32-  1s -13385.9804  2s  -1751.4963  2p  -1548.5036  3s   -241.6328  3p   -176.2821
       3d    -67.6995
  33-  1s -13385.7856  2s  -1751.3013  2p  -1548.3087  3s   -241.4384  3p   -176.0877
       3d    -67.5051
  34-  1s -13385.6958  2s  -1751.2022  2p  -1548.2109  3s   -241.3221  3p   -175.9709
       3d    -67.3868
  35-  1s -13385.7642  2s  -1751.2715  2p  -1548.2800  3s   -241.3931  3p   -176.0420
       3d    -67.4580
  36-  1s -13386.0881  2s  -1751.6123  2p  -1548.6184  3s   -241.7659  3p   -176.4158
       3d    -67.8344
  37-  1s -13385.9762  2s  -1751.4882  2p  -1548.4961  3s   -241.6175  3p   -176.2666
       3d    -67.6833
  38-  1s -13386.2045  2s  -1751.7193  2p  -1548.7268  3s   -241.8552  3p   -176.5045
       3d    -67.9218
  39-  1s -13385.6238  2s  -1751.1338  2p  -1548.1420  3s   -241.2581  3p   -175.9070
       3d    -67.3235
  40-  1s -13385.6504  2s  -1751.1699  2p  -1548.1767  3s   -241.3112  3p   -175.9607
       3d    -67.3787
  41-  1s -13385.0517  2s  -1750.5551  2p  -1547.5642  3s   -240.6671  3p   -175.3156
       3d    -66.7310
  42-  1s -13384.9918  2s  -1750.4958  2p  -1547.5048  3s   -240.6088  3p   -175.2573
       3d    -66.6728
  43-  1s -13385.7561  2s  -1751.2676  2p  -1548.2756  3s   -241.3956  3p   -176.0446
       3d    -67.4613
  44-  1s -13385.7323  2s  -1751.2390  2p  -1548.2476  3s   -241.3592  3p   -176.0080
       3d    -67.4239
  45-  1s -13385.8894  2s  -1751.4005  2p  -1548.4085  3s   -241.5304  3p   -176.1795
       3d    -67.5961
  46-  1s -13385.7722  2s  -1751.2788  2p  -1548.2874  3s   -241.3988  3p   -176.0476
       3d    -67.4636
  47-  1s -13386.0461  2s  -1751.5478  2p  -1548.5571  3s   -241.6596  3p   -176.3081
       3d    -67.7233
  48-  1s -13385.9582  2s  -1751.4748  2p  -1548.4821  3s   -241.6126  3p   -176.2620
       3d    -67.6795
  49-  1s -13385.8031  2s  -1751.3160  2p  -1548.3237  3s   -241.4488  3p   -176.0980
       3d    -67.5149
  50-  1s -13385.7850  2s  -1751.2905  2p  -1548.2993  3s   -241.4102  3p   -176.0590
       3d    -67.4748
  51-  1s -13385.7194  2s  -1751.2316  2p  -1548.2395  3s   -241.3622  3p   -176.0113
       3d    -67.4281
  52-  1s -13385.9471  2s  -1751.4758  2p  -1548.4814  3s   -241.6361  3p   -176.2862
       3d    -67.7057
  53-  1s -13386.0147  2s  -1751.5266  2p  -1548.5345  3s   -241.6559  3p   -176.3050
       3d    -67.7218
  54-  1s -88309.7251  2s -15834.9819  2p -13589.7561  3s  -3817.9219  3p  -3172.4820
       3d  -2516.3335  4s   -872.6425  4p   -660.0449  4d   -413.8175  4f   -141.9468
       5p    -86.5303  5p    -86.5303
  55-  1s -88309.3201  2s -15834.5772  2p -13589.3512  3s  -3817.5195  3p  -3172.0797
       3d  -2515.9309  4s   -872.2434  4p   -659.6461  4d   -413.4189  4f   -141.5486
       5p    -86.1383  5p    -86.1383
  56-  1s -88309.7335  2s -15834.9910  2p -13589.7652  3s  -3817.9313  3p  -3172.4915
       3d  -2516.3429  4s   -872.6523  4p   -660.0547  4d   -413.8274  4f   -141.9567
       5p    -86.5409  5p    -86.5409
  57-  1s -88309.3377  2s -15834.5963  2p -13589.3703  3s  -3817.5398  3p  -3172.1001
       3d  -2515.9512  4s   -872.2654  4p   -659.6682  4d   -413.4413  4f   -141.5711
       5p    -86.1635  5p    -86.1635
  58-  1s -88310.0526  2s -15835.3073  2p -13590.0820  3s  -3818.2411  3p  -3172.8012
       3d  -2516.6534  4s   -872.9532  4p   -660.3548  4d   -414.1267  4f   -142.2550
       5p    -86.8221  5p    -86.8221
  59-  1s -88310.0977  2s -15835.3577  2p -13590.1322  3s  -3818.2943  3p  -3172.8544
       3d  -2516.7065  4s   -873.0107  4p   -660.4128  4d   -414.1854  4f   -142.3141
       5p    -86.8906  5p    -86.8906
  60-  1s -88309.6951  2s -15834.9523  2p -13589.7265  3s  -3817.8926  3p  -3172.4527
       3d  -2516.3042  4s   -872.6137  4p   -660.0161  4d   -413.7887  4f   -141.9180
       5p    -86.5024  5p    -86.5024
  61-  1s -88309.2984  2s -15834.5556  2p -13589.3296  3s  -3817.4980  3p  -3172.0582
       3d  -2515.9094  4s   -872.2220  4p   -659.6246  4d   -413.3975  4f   -141.5271
       5p    -86.1166  5p    -86.1166
  62-  1s -88309.7458  2s -15835.0038  2p -13589.7779  3s  -3817.9445  3p  -3172.5047
       3d  -2516.3561  4s   -872.6661  4p   -660.0686  4d   -413.8413  4f   -141.9707
       5p    -86.5557  5p    -86.5557
  63-  1s -88309.3426  2s -15834.6008  2p -13589.3748  3s  -3817.5442  3p  -3172.1044
       3d  -2515.9555  4s   -872.2693  4p   -659.6720  4d   -413.4450  4f   -141.5748
       5p    -86.1657  5p    -86.1657
  64-  1s -88310.1597  2s -15835.4133  2p -13590.1881  3s  -3818.3464  3p  -3172.9065
       3d  -2516.7587  4s   -873.0575  4p   -660.4589  4d   -414.2307  4f   -142.3588
       5p    -86.9240  5p    -86.9240
```

The ground state in LAK, on a 3×3×2 mesh, where the highest filled level is at 0.4283 and the lowest empty one at 4.0397 eV. Its core levels, by atom, are:

```
       N       E                     dE             d eps       ncg     rms          rms(c)
DAV:  11     0.102801498506E+04   -0.50953E-05   -0.11132E-04  8160   0.261E-02
   1 F= 0.10280150E+04 E0= 0.10280150E+04  d E =-.422866E-77

the core state eigenenergies are
   1-  1s   -517.2275
   2-  1s   -517.1598
   3-  1s   -517.2225
   4-  1s   -517.1676
   5-  1s  -3559.3445  2s   -360.7993  2p   -287.7961
   6-  1s  -3559.0957  2s   -360.5568  2p   -287.5529
   7-  1s  -3559.2473  2s   -360.7118  2p   -287.7076
   8-  1s  -3559.5768  2s   -361.0344  2p   -288.0309
   9-  1s  -3559.4453  2s   -360.8989  2p   -287.8958
  10-  1s  -3559.3430  2s   -360.7971  2p   -287.7939
  11-  1s  -3559.1340  2s   -360.5916  2p   -287.5881
  12-  1s  -3559.4383  2s   -360.8984  2p   -287.8946
  13-  1s  -3559.3904  2s   -360.8444  2p   -287.8412
  14-  1s  -3559.0739  2s   -360.5356  2p   -287.5316
  15-  1s  -3559.2406  2s   -360.7045  2p   -287.7003
  16-  1s  -3559.5423  2s   -361.0008  2p   -287.9972
  17-  1s  -3559.4708  2s   -360.9244  2p   -287.9212
  18-  1s  -3559.3207  2s   -360.7741  2p   -287.7710
  19-  1s  -3559.0646  2s   -360.5227  2p   -287.5191
  20-  1s  -3559.4602  2s   -360.9208  2p   -287.9170
  21-  1s  -3989.1776  2s   -422.3290  2p   -343.2254
  22-  1s -13401.1486  2s  -1759.4092  2p  -1557.2541  3s   -245.5103  3p   -179.8758
       3d    -70.5951
  23-  1s -13400.6774  2s  -1758.9280  2p  -1556.7744  3s   -245.0096  3p   -179.3745
       3d    -70.0925
  24-  1s -13400.9591  2s  -1759.2141  2p  -1557.0598  3s   -245.3062  3p   -179.6716
       3d    -70.3903
  25-  1s -13400.7131  2s  -1758.9691  2p  -1556.8147  3s   -245.0622  3p   -179.4276
       3d    -70.1464
  26-  1s -13400.7698  2s  -1759.0205  2p  -1556.8667  3s   -245.1056  3p   -179.4709
       3d    -70.1889
  27-  1s -13400.8058  2s  -1759.0591  2p  -1556.9051  3s   -245.1464  3p   -179.5115
       3d    -70.2299
  28-  1s -13400.5996  2s  -1758.8505  2p  -1556.6968  3s   -244.9328  3p   -179.2976
       3d    -70.0155
  29-  1s -13400.9694  2s  -1759.2250  2p  -1557.0707  3s   -245.3175  3p   -179.6828
       3d    -70.4015
  30-  1s -13400.8248  2s  -1759.0738  2p  -1556.9204  3s   -245.1540  3p   -179.5190
       3d    -70.2368
  31-  1s -13401.0208  2s  -1759.2669  2p  -1557.1138  3s   -245.3422  3p   -179.7071
       3d    -70.4245
  32-  1s -13400.9990  2s  -1759.2574  2p  -1557.1026  3s   -245.3544  3p   -179.7198
       3d    -70.4388
  33-  1s -13400.7826  2s  -1759.0431  2p  -1556.8880  3s   -245.1443  3p   -179.5099
       3d    -70.2292
  34-  1s -13400.7257  2s  -1758.9757  2p  -1556.8220  3s   -245.0579  3p   -179.4231
       3d    -70.1410
  35-  1s -13400.7942  2s  -1759.0451  2p  -1556.8914  3s   -245.1293  3p   -179.4945
       3d    -70.2126
  36-  1s -13401.0673  2s  -1759.3374  2p  -1557.1811  3s   -245.4574  3p   -179.8236
       3d    -70.5445
  37-  1s -13400.9980  2s  -1759.2522  2p  -1557.0980  3s   -245.3414  3p   -179.7066
       3d    -70.4251
  38-  1s -13401.1938  2s  -1759.4541  2p  -1557.2991  3s   -245.5557  3p   -179.9213
       3d    -70.6408
  39-  1s -13400.6751  2s  -1758.9250  2p  -1556.7715  3s   -245.0054  3p   -179.3702
       3d    -70.0881
  40-  1s -13400.7046  2s  -1758.9626  2p  -1556.8080  3s   -245.0577  3p   -179.4229
       3d    -70.1419
  41-  1s -13400.1288  2s  -1758.3716  2p  -1556.2190  3s   -244.4386  3p   -178.8031
       3d    -69.5201
  42-  1s -13400.0694  2s  -1758.3128  2p  -1556.1601  3s   -244.3808  3p   -178.7453
       3d    -69.4624
  43-  1s -13400.7837  2s  -1759.0360  2p  -1556.8821  3s   -245.1215  3p   -179.4866
       3d    -70.2049
  44-  1s -13400.7754  2s  -1759.0240  2p  -1556.8706  3s   -245.1033  3p   -179.4683
       3d    -70.1860
  45-  1s -13400.8875  2s  -1759.1443  2p  -1556.9897  3s   -245.2402  3p   -179.6059
       3d    -70.3249
  46-  1s -13400.7832  2s  -1759.0339  2p  -1556.8802  3s   -245.1170  3p   -179.4821
       3d    -70.2001
  47-  1s -13401.0528  2s  -1759.3001  2p  -1557.1468  3s   -245.3778  3p   -179.7429
       3d    -70.4604
  48-  1s -13400.9744  2s  -1759.2335  2p  -1557.0787  3s   -245.3318  3p   -179.6972
       3d    -70.4163
  49-  1s -13400.7870  2s  -1759.0465  2p  -1556.8916  3s   -245.1469  3p   -179.5126
       3d    -70.2319
  50-  1s -13400.8252  2s  -1759.0744  2p  -1556.9208  3s   -245.1565  3p   -179.5217
       3d    -70.2395
  51-  1s -13400.7187  2s  -1758.9753  2p  -1556.8208  3s   -245.0698  3p   -179.4352
       3d    -70.1541
  52-  1s -13400.9499  2s  -1759.2215  2p  -1557.0650  3s   -245.3430  3p   -179.7091
       3d    -70.4300
  53-  1s -13401.0362  2s  -1759.2905  2p  -1557.1363  3s   -245.3799  3p   -179.7451
       3d    -70.4636
  54-  1s -88344.3736  2s -15857.3886  2p -13614.4016  3s  -3828.1441  3p  -3183.3013
       3d  -2528.4888  4s   -877.5016  4p   -664.8378  4d   -418.7231  4f   -146.3727
       5p    -88.0943  5p    -88.0943
  55-  1s -88343.9377  2s -15856.9528  2p -13613.9656  3s  -3827.7117  3p  -3182.8690
       3d  -2528.0561  4s   -877.0741  4p   -664.4107  4d   -418.2963  4f   -145.9466
       5p    -87.6796  5p    -87.6796
  56-  1s -88344.3757  2s -15857.3916  2p -13614.4047  3s  -3828.1470  3p  -3183.3042
       3d  -2528.4918  4s   -877.5043  4p   -664.8406  4d   -418.7259  4f   -146.3755
       5p    -88.0966  5p    -88.0966
  57-  1s -88343.9388  2s -15856.9552  2p -13613.9679  3s  -3827.7155  3p  -3182.8728
       3d  -2528.0598  4s   -877.0797  4p   -664.4166  4d   -418.3024  4f   -145.9529
       5p    -87.6902  5p    -87.6902
  58-  1s -88344.7269  2s -15857.7403  2p -13614.7538  3s  -3828.4879  3p  -3183.6450
       3d  -2528.8335  4s   -877.8343  4p   -665.1697  4d   -419.0542  4f   -146.7022
       5p    -88.3982  5p    -88.3982
  59-  1s -88344.7757  2s -15857.7951  2p -13614.8084  3s  -3828.5451  3p  -3183.7022
       3d  -2528.8906  4s   -877.8952  4p   -665.2313  4d   -419.1165  4f   -146.7649
       5p    -88.4711  5p    -88.4711
  60-  1s -88344.3398  2s -15857.3552  2p -13614.3682  3s  -3828.1109  3p  -3183.2682
       3d  -2528.4557  4s   -877.4689  4p   -664.8052  4d   -418.6906  4f   -146.3402
       5p    -88.0630  5p    -88.0630
  61-  1s -88343.9136  2s -15856.9287  2p -13613.9415  3s  -3827.6877  3p  -3182.8451
       3d  -2528.0321  4s   -877.0503  4p   -664.3869  4d   -418.2725  4f   -145.9228
       5p    -87.6563  5p    -87.6563
  62-  1s -88344.3870  2s -15857.4034  2p -13614.4164  3s  -3828.1593  3p  -3183.3166
       3d  -2528.5041  4s   -877.5173  4p   -664.8537  4d   -418.7391  4f   -146.3887
       5p    -88.1116  5p    -88.1116
  63-  1s -88343.9458  2s -15856.9616  2p -13613.9743  3s  -3827.7216  3p  -3182.8789
       3d  -2528.0659  4s   -877.0854  4p   -664.4221  4d   -418.3078  4f   -145.9583
       5p    -87.6943  5p    -87.6943
  64-  1s -88344.8400  2s -15857.8523  2p -13614.8659  3s  -3828.5991  3p  -3183.7562
       3d  -2528.9448  4s   -877.9443  4p   -665.2796  4d   -419.1639  4f   -146.8119
       5p    -88.5049  5p    -88.5049
```

A level's depth is the highest filled level less its own energy:

| Site | Shell | Depth in r²SCAN (eV) | Depth in LAK (eV) |
| --- | --- | --- | --- |
| O1 | 1s | 517.102 | 517.656 |
| O2 | 1s | 517.045 | 517.588 |
| O3 | 1s | 517.094 | 517.651 |
| O4 | 1s | 517.051 | 517.596 |
| K1 | 2p | 285.117 | 288.224 |
| K2 | 2p | 284.876 | 287.981 |
| K3 | 2p | 285.028 | 288.136 |
| K4 | 2p | 285.385 | 288.459 |
| K5 | 2p | 285.204 | 288.324 |
| K6 | 2p | 285.140 | 288.222 |
| K7 | 2p | 284.904 | 288.016 |
| K8 | 2p | 285.257 | 288.323 |
| K9 | 2p | 285.157 | 288.269 |
| K10 | 2p | 284.852 | 287.960 |
| K11 | 2p | 285.020 | 288.129 |
| K12 | 2p | 285.353 | 288.425 |
| K13 | 2p | 285.232 | 288.349 |
| K14 | 2p | 285.113 | 288.199 |
| K15 | 2p | 284.837 | 287.947 |
| K16 | 2p | 285.277 | 288.345 |
| Ca1 | 2p | 340.138 | 343.654 |
| Br1 | 3d | 68.182 | 71.023 |
| Br2 | 3d | 67.655 | 70.521 |
| Br3 | 3d | 67.964 | 70.819 |
| Br4 | 3d | 67.742 | 70.575 |
| Br5 | 3d | 67.760 | 70.617 |
| Br6 | 3d | 67.813 | 70.658 |
| Br7 | 3d | 67.559 | 70.444 |
| Br8 | 3d | 67.965 | 70.830 |
| Br9 | 3d | 67.823 | 70.665 |
| Br10 | 3d | 68.011 | 70.853 |
| Br11 | 3d | 68.024 | 70.867 |
| Br12 | 3d | 67.830 | 70.657 |
| Br13 | 3d | 67.712 | 70.569 |
| Br14 | 3d | 67.783 | 70.641 |
| Br15 | 3d | 68.159 | 70.973 |
| Br16 | 3d | 68.008 | 70.853 |
| Br17 | 3d | 68.247 | 71.069 |
| Br18 | 3d | 67.648 | 70.516 |
| Br19 | 3d | 67.704 | 70.570 |
| Br20 | 3d | 67.056 | 69.948 |
| Br21 | 3d | 66.998 | 69.891 |
| Br22 | 3d | 67.786 | 70.633 |
| Br23 | 3d | 67.749 | 70.614 |
| Br24 | 3d | 67.921 | 70.753 |
| Br25 | 3d | 67.788 | 70.628 |
| Br26 | 3d | 68.048 | 70.889 |
| Br27 | 3d | 68.004 | 70.845 |
| Br28 | 3d | 67.840 | 70.660 |
| Br29 | 3d | 67.800 | 70.668 |
| Br30 | 3d | 67.753 | 70.582 |
| Br31 | 3d | 68.031 | 70.858 |
| Br32 | 3d | 68.047 | 70.892 |
| Pb1 | 4f | 142.272 | 146.801 |
| Pb2 | 4f | 141.874 | 146.375 |
| Pb3 | 4f | 142.282 | 146.804 |
| Pb4 | 4f | 141.896 | 146.381 |
| Pb5 | 4f | 142.580 | 147.131 |
| Pb6 | 4f | 142.639 | 147.193 |
| Pb7 | 4f | 142.243 | 146.769 |
| Pb8 | 4f | 141.852 | 146.351 |
| Pb9 | 4f | 142.296 | 146.817 |
| Pb10 | 4f | 141.900 | 146.387 |
| Pb11 | 4f | 142.684 | 147.240 |

Its holes are made in a supercell of 64 atoms, in which a hole's images lie at least 11.6 Å away. The electron leaves the cell, whose charge a uniform background cancels.

The charge's images are screened by the electrons' permittivity, which r²SCAN gives, for independent particles and at zero frequency, as:

```
  frequency dependent      REAL DIELECTRIC FUNCTION (independent particle, no local field effects) density-density
     E(ev)        X           Y           Z
  ------------------------------------------------
    0.000000    3.859829    3.761490    3.835371
```

Only the diagonal is shown and used.

With it, Ewald's sum for a point charge in this supercell gives 0.404 eV, which the images have taken off the hole's energy and is added back.

A hole in O4's 1s shell, on a 2×2×1 mesh. The settings with the hole are below, and then the last cycles without it and with it.

```
ENCUT = 450
LREAL = Auto
NBANDS = 216
ISMEAR = 0
SIGMA = 0.03
METAGGA = R2SCAN
ICORELEVEL = 2
CLNT = 1
CLN = 1
CLL = 0
CLZ = 1
NELECT = 412.0

       N       E                     dE             d eps       ncg     rms          rms(c)
DAV:  10    -0.127289266434E+04    0.26205E-03   -0.35750E-03  2175   0.138E-01    0.102E-01
DAV:  11    -0.127289272365E+04   -0.59310E-04   -0.46901E-04  1950   0.471E-02
   1 F= -.12728927E+04 E0= -.12728927E+04  d E =-.911119E-16
the core state eigenenergies are
   1-  1s   -517.8954

       N       E                     dE             d eps       ncg     rms          rms(c)
DAV:  16    -0.140106264383E+04    0.11307E-04   -0.68624E-03  2070   0.153E-01    0.428E-01
DAV:  17    -0.140106270217E+04   -0.58332E-04   -0.41661E-04  1860   0.423E-02
   1 F= -.14010627E+04 E0= -.14010627E+04  d E =-.633327E-22
```

VASP's list of core levels for the supercell without the hole has it at -517.8954 eV. So the hole adds (-1401.063) − (-1272.893) + (-517.895) + 0.404 = -645.661 eV to the level's depth.

A hole in K1's 2p shell, on a 2×2×1 mesh. The settings with the hole are below, and then the last cycles without it and with it.

```
ENCUT = 450
LREAL = Auto
NBANDS = 217
ISMEAR = 0
SIGMA = 0.03
NELECT = 414.0
METAGGA = R2SCAN
ICORELEVEL = 2
CLNT = 2
CLN = 2
CLL = 1
CLZ = 1

       N       E                     dE             d eps       ncg     rms          rms(c)
DAV:   9    -0.127540495861E+04    0.97015E-05   -0.10328E-03  1928   0.728E-02    0.506E-02
DAV:  10    -0.127540493578E+04    0.22831E-04   -0.93971E-05  1144   0.335E-02
   1 F= -.12754049E+04 E0= -.12754049E+04  d E =-.102228E-27
the core state eigenenergies are
   5-  1s  -3554.3698  2s   -358.8767  2p   -285.8304

       N       E                     dE             d eps       ncg     rms          rms(c)
DAV:  19    -0.141264256579E+04    0.87109E-04   -0.93348E-04  1824   0.871E-02    0.889E-02
DAV:  20    -0.141264253432E+04    0.31465E-04   -0.31096E-04  1600   0.483E-02
   1 F= -.14126425E+04 E0= -.14126425E+04  d E =-.111595E-11
```

VASP's list of core levels for the supercell without the hole has it at -285.8304 eV. So the hole adds (-1412.643) − (-1275.405) + (-285.830) + 0.404 = -422.664 eV to the level's depth.

A hole in K2's 2p shell, on a 2×2×1 mesh. The settings with the hole are below, and then the last cycles without it and with it.

```
ENCUT = 450
LREAL = Auto
NBANDS = 217
ISMEAR = 0
SIGMA = 0.03
NELECT = 414.0
METAGGA = R2SCAN
ICORELEVEL = 2
CLNT = 2
CLN = 2
CLL = 1
CLZ = 1

       N       E                     dE             d eps       ncg     rms          rms(c)
DAV:   9    -0.127541794767E+04    0.95613E-04   -0.10786E-03  1664   0.705E-02    0.600E-02
DAV:  10    -0.127541791302E+04    0.34648E-04   -0.40311E-04  1904   0.495E-02
   1 F= -.12754179E+04 E0= -.12754179E+04  d E =-.166770E-13
the core state eigenenergies are
   5-  1s  -3554.1145  2s   -358.6274  2p   -285.5805

       N       E                     dE             d eps       ncg     rms          rms(c)
DAV:  22    -0.141293711124E+04    0.60993E-04   -0.66110E-04  1928   0.580E-02    0.331E-01
DAV:  23    -0.141293709116E+04    0.20085E-04   -0.10778E-04  1176   0.330E-02
   1 F= -.14129371E+04 E0= -.14129371E+04  d E =-.781749E-30
```

VASP's list of core levels for the supercell without the hole has it at -285.5805 eV. So the hole adds (-1412.937) − (-1275.418) + (-285.580) + 0.404 = -422.696 eV to the level's depth.

A hole in K4's 2p shell, on a 2×2×1 mesh. The settings with the hole are below, and then the last cycles without it and with it.

```
ENCUT = 450
LREAL = Auto
NBANDS = 217
ISMEAR = 0
SIGMA = 0.03
NELECT = 414.0
METAGGA = R2SCAN
ICORELEVEL = 2
CLNT = 2
CLN = 2
CLL = 1
CLZ = 1

       N       E                     dE             d eps       ncg     rms          rms(c)
DAV:   9    -0.127540987886E+04    0.11536E-03   -0.14336E-03  1664   0.799E-02    0.577E-02
DAV:  10    -0.127540985239E+04    0.26470E-04   -0.13630E-04  1184   0.359E-02
   1 F= -.12754099E+04 E0= -.12754099E+04  d E =-.156301E-22
the core state eigenenergies are
   5-  1s  -3554.6387  2s   -359.1478  2p   -286.1013

       N       E                     dE             d eps       ncg     rms          rms(c)
DAV:  17    -0.141240932746E+04   -0.60420E-04   -0.32539E-03  2208   0.124E-01    0.176E-01
DAV:  18    -0.141240937992E+04   -0.52459E-04   -0.39288E-04  1688   0.435E-02
   1 F= -.14124094E+04 E0= -.14124094E+04  d E =-.149126E-33
```

VASP's list of core levels for the supercell without the hole has it at -286.1013 eV. So the hole adds (-1412.409) − (-1275.410) + (-286.101) + 0.404 = -422.697 eV to the level's depth.

A hole in K7's 2p shell, on a 2×2×1 mesh. The settings with the hole are below, and then the last cycles without it and with it.

```
ENCUT = 450
LREAL = Auto
NBANDS = 217
ISMEAR = 0
SIGMA = 0.03
NELECT = 414.0
METAGGA = R2SCAN
ICORELEVEL = 2
CLNT = 2
CLN = 2
CLL = 1
CLZ = 1

       N       E                     dE             d eps       ncg     rms          rms(c)
DAV:   9    -0.127541144456E+04    0.78152E-04   -0.11025E-03  1648   0.705E-02    0.519E-02
DAV:  10    -0.127541144250E+04    0.20661E-05   -0.35493E-04  1808   0.472E-02
   1 F= -.12754114E+04 E0= -.12754114E+04  d E =-.263467E-13
the core state eigenenergies are
   5-  1s  -3554.1449  2s   -358.6547  2p   -285.6081

       N       E                     dE             d eps       ncg     rms          rms(c)
DAV:  22    -0.141289923048E+04    0.11986E-03   -0.11212E-03  1904   0.668E-02    0.763E-02
DAV:  23    -0.141289924287E+04   -0.12390E-04   -0.96574E-05  1216   0.264E-02
   1 F= -.14128992E+04 E0= -.14128992E+04  d E =-.229222E-25
```

VASP's list of core levels for the supercell without the hole has it at -285.6081 eV. So the hole adds (-1412.899) − (-1275.411) + (-285.608) + 0.404 = -422.692 eV to the level's depth.

A hole in K8's 2p shell, on a 2×2×1 mesh. The settings with the hole are below, and then the last cycles without it and with it.

```
ENCUT = 450
LREAL = Auto
NBANDS = 217
ISMEAR = 0
SIGMA = 0.03
NELECT = 414.0
METAGGA = R2SCAN
ICORELEVEL = 2
CLNT = 2
CLN = 2
CLL = 1
CLZ = 1

       N       E                     dE             d eps       ncg     rms          rms(c)
DAV:   9    -0.127541252421E+04    0.10437E-03   -0.10744E-03  1776   0.660E-02    0.652E-02
DAV:  10    -0.127541246936E+04    0.54848E-04   -0.22180E-04  1448   0.420E-02
   1 F= -.12754125E+04 E0= -.12754125E+04  d E =-.384670E-24
the core state eigenenergies are
   5-  1s  -3554.5068  2s   -359.0185  2p   -285.9717

       N       E                     dE             d eps       ncg     rms          rms(c)
DAV:  18    -0.141251511422E+04    0.89381E-04   -0.14984E-03  2256   0.980E-02    0.774E-02
DAV:  19    -0.141251510121E+04    0.13012E-04   -0.38462E-04  1648   0.441E-02
   1 F= -.14125151E+04 E0= -.14125151E+04  d E =-.661797E-33
```

VASP's list of core levels for the supercell without the hole has it at -285.9717 eV. So the hole adds (-1412.515) − (-1275.412) + (-285.972) + 0.404 = -422.670 eV to the level's depth.

A hole in K9's 2p shell, on a 2×2×1 mesh. The settings with the hole are below, and then the last cycles without it and with it.

```
ENCUT = 450
LREAL = Auto
NBANDS = 217
ISMEAR = 0
SIGMA = 0.03
NELECT = 414.0
METAGGA = R2SCAN
ICORELEVEL = 2
CLNT = 2
CLN = 2
CLL = 1
CLZ = 1

       N       E                     dE             d eps       ncg     rms          rms(c)
DAV:   8    -0.127540362156E+04   -0.97978E-04   -0.15743E-03  2336   0.912E-02    0.766E-02
DAV:   9    -0.127540362286E+04   -0.12971E-05   -0.11083E-04  1120   0.365E-02
   1 F= -.12754036E+04 E0= -.12754036E+04  d E =-.209222E-26
the core state eigenenergies are
   5-  1s  -3554.4065  2s   -358.9133  2p   -285.8670

       N       E                     dE             d eps       ncg     rms          rms(c)
DAV:  21    -0.141259514248E+04    0.11570E-03   -0.39644E-04  1680   0.451E-02    0.917E-02
DAV:  22    -0.141259509733E+04    0.45143E-04   -0.10577E-04  1224   0.312E-02
   1 F= -.14125951E+04 E0= -.14125951E+04  d E =-.426731E-35
```

VASP's list of core levels for the supercell without the hole has it at -285.8670 eV. So the hole adds (-1412.595) − (-1275.404) + (-285.867) + 0.404 = -422.654 eV to the level's depth.

A hole in K14's 2p shell, on a 2×2×1 mesh. The settings with the hole are below, and then the last cycles without it and with it.

```
ENCUT = 450
LREAL = Auto
NBANDS = 217
ISMEAR = 0
SIGMA = 0.03
NELECT = 414.0
METAGGA = R2SCAN
ICORELEVEL = 2
CLNT = 2
CLN = 2
CLL = 1
CLZ = 1

       N       E                     dE             d eps       ncg     rms          rms(c)
DAV:  10    -0.127540299613E+04    0.13152E-04   -0.70925E-04  1808   0.629E-02    0.198E-02
DAV:  11    -0.127540300643E+04   -0.10300E-04   -0.63582E-05  1080   0.284E-02
   1 F= -.12754030E+04 E0= -.12754030E+04  d E =-.466984E-25
the core state eigenenergies are
   5-  1s  -3554.3667  2s   -358.8724  2p   -285.8262

       N       E                     dE             d eps       ncg     rms          rms(c)
DAV:  19    -0.141262355235E+04    0.63061E-04   -0.11592E-03  1912   0.730E-02    0.151E-01
DAV:  20    -0.141262349754E+04    0.54809E-04   -0.13008E-04  1160   0.288E-02
   1 F= -.14126235E+04 E0= -.14126235E+04  d E =-.222514E-32
```

VASP's list of core levels for the supercell without the hole has it at -285.8262 eV. So the hole adds (-1412.623) − (-1275.403) + (-285.826) + 0.404 = -422.643 eV to the level's depth.

A hole in K15's 2p shell, on a 2×2×1 mesh. The settings with the hole are below, and then the last cycles without it and with it.

```
ENCUT = 450
LREAL = Auto
NBANDS = 217
ISMEAR = 0
SIGMA = 0.03
NELECT = 414.0
METAGGA = R2SCAN
ICORELEVEL = 2
CLNT = 2
CLN = 2
CLL = 1
CLZ = 1

       N       E                     dE             d eps       ncg     rms          rms(c)
DAV:   8    -0.127541196713E+04    0.95565E-04   -0.48783E-04  1912   0.676E-02    0.609E-02
DAV:   9    -0.127541197417E+04   -0.70385E-05   -0.63276E-04  1712   0.629E-02
   1 F= -.12754120E+04 E0= -.12754120E+04  d E =-.272883E-14
the core state eigenenergies are
   5-  1s  -3554.0771  2s   -358.5874  2p   -285.5408

       N       E                     dE             d eps       ncg     rms          rms(c)
DAV:  11    -0.141297347828E+04    0.53073E-03   -0.11772E-02  2480   0.236E-01    0.719E-01
DAV:  12    -0.141297351068E+04   -0.32403E-04   -0.50228E-04  1928   0.587E-02
   1 F= -.14129735E+04 E0= -.14129735E+04  d E =-.334107E-20
```

VASP's list of core levels for the supercell without the hole has it at -285.5408 eV. So the hole adds (-1412.974) − (-1275.412) + (-285.541) + 0.404 = -422.698 eV to the level's depth.

A hole in Ca1's 2p shell, on a 2×2×1 mesh. The settings with the hole are below, and then the last cycles without it and with it.

```
ENCUT = 450
LREAL = Auto
NBANDS = 217
ISMEAR = 0
SIGMA = 0.03
NELECT = 414.0
METAGGA = R2SCAN
ICORELEVEL = 2
CLNT = 3
CLN = 2
CLL = 1
CLZ = 1

       N       E                     dE             d eps       ncg     rms          rms(c)
DAV:  12    -0.127785842324E+04    0.13718E-03   -0.12694E-04  1144   0.443E-02    0.784E-02
DAV:  13    -0.127785838781E+04    0.35431E-04   -0.58126E-04  1784   0.485E-02
   1 F= -.12778584E+04 E0= -.12778584E+04  d E =-.551272E-16
the core state eigenenergies are
  21-  1s  -3983.4329  2s   -420.1440  2p   -340.8898

       N       E                     dE             d eps       ncg     rms          rms(c)
DAV:  97    -0.144399094935E+04    0.28265E-03   -0.11153E-03  2464   0.112E-01    0.207E-01
DAV:  98    -0.144399094323E+04    0.61190E-05   -0.56060E-04  1768   0.700E-02
   1 F= -.14439909E+04 E0= -.14439909E+04  d E =-.156411E-45
```

VASP's list of core levels for the supercell without the hole has it at -340.8898 eV. So the hole adds (-1443.991) − (-1277.858) + (-340.890) + 0.404 = -506.618 eV to the level's depth.

A hole in Br1's 3d shell, on a 2×2×1 mesh. The settings with the hole are below, and then the last cycles without it and with it.

```
ENCUT = 450
LREAL = Auto
NBANDS = 216
ISMEAR = 0
SIGMA = 0.03
METAGGA = R2SCAN
ICORELEVEL = 2
CLNT = 4
CLN = 3
CLL = 2
CLZ = 1
NELECT = 412.0

       N       E                     dE             d eps       ncg     rms          rms(c)
DAV:  11    -0.127290718934E+04   -0.92711E-04   -0.32639E-04  1472   0.375E-02    0.123E-01
DAV:  12    -0.127290714305E+04    0.46290E-04   -0.51555E-05  1016   0.257E-02
   1 F= -.12729071E+04 E0= -.12729071E+04  d E =-.193333E-14
the core state eigenenergies are
  22-  1s -13387.2610  2s  -1752.7783  2p  -1549.7854  3s   -242.9175  3p   -177.5669
       3d    -68.9846

       N       E                     dE             d eps       ncg     rms          rms(c)
DAV:  18    -0.133822089108E+04   -0.74036E-04   -0.12419E-03  1920   0.672E-02    0.960E-02
DAV:  19    -0.133822089195E+04   -0.87192E-06   -0.47474E-05  1032   0.195E-02
   1 F= -.13382209E+04 E0= -.13382209E+04  d E =-.468771E-15
```

VASP's list of core levels for the supercell without the hole has it at -68.9846 eV. So the hole adds (-1338.221) − (-1272.907) + (-68.985) + 0.404 = -133.894 eV to the level's depth.

A hole in Br8's 3d shell, on a 2×2×1 mesh. The settings with the hole are below, and then the last cycles without it and with it.

```
ENCUT = 450
LREAL = Auto
NBANDS = 216
ISMEAR = 0
SIGMA = 0.03
METAGGA = R2SCAN
ICORELEVEL = 2
CLNT = 4
CLN = 3
CLL = 2
CLZ = 1
NELECT = 412.0

       N       E                     dE             d eps       ncg     rms          rms(c)
DAV:  10    -0.127290716140E+04   -0.13741E-03   -0.48496E-03  1656   0.149E-01    0.137E-01
DAV:  11    -0.127290720491E+04   -0.43512E-04   -0.60963E-04  1928   0.441E-02
   1 F= -.12729072E+04 E0= -.12729072E+04  d E =-.376789E-13
the core state eigenenergies are
  22-  1s -13387.0612  2s  -1752.5737  2p  -1549.5815  3s   -242.7045  3p   -177.3536
       3d    -68.7705

       N       E                     dE             d eps       ncg     rms          rms(c)
DAV:  17    -0.133843895109E+04    0.29993E-04   -0.20168E-03  1976   0.103E-01    0.870E-02
DAV:  18    -0.133843897348E+04   -0.22385E-04   -0.40046E-04  1584   0.436E-02
   1 F= -.13384390E+04 E0= -.13384390E+04  d E =-.443770E-23
```

VASP's list of core levels for the supercell without the hole has it at -68.7705 eV. So the hole adds (-1338.439) − (-1272.907) + (-68.770) + 0.404 = -133.898 eV to the level's depth.

A hole in Br9's 3d shell, on a 2×2×1 mesh. The settings with the hole are below, and then the last cycles without it and with it.

```
ENCUT = 450
LREAL = Auto
NBANDS = 216
ISMEAR = 0
SIGMA = 0.03
METAGGA = R2SCAN
ICORELEVEL = 2
CLNT = 4
CLN = 3
CLL = 2
CLZ = 1
NELECT = 412.0

       N       E                     dE             d eps       ncg     rms          rms(c)
DAV:  11    -0.127290763055E+04   -0.11445E-03   -0.58407E-04  1848   0.456E-02    0.121E-01
DAV:  12    -0.127290761697E+04    0.13589E-04   -0.40681E-05  1032   0.205E-02
   1 F= -.12729076E+04 E0= -.12729076E+04  d E =-.263402E-14
the core state eigenenergies are
  22-  1s -13386.9422  2s  -1752.4465  2p  -1549.4554  3s   -242.5623  3p   -177.2110
       3d    -68.6265

       N       E                     dE             d eps       ncg     rms          rms(c)
DAV:  18    -0.133866763723E+04    0.18431E-04   -0.22176E-03  2072   0.965E-02    0.144E-01
DAV:  19    -0.133866763312E+04    0.41093E-05   -0.32233E-04  1584   0.372E-02
   1 F= -.13386676E+04 E0= -.13386676E+04  d E =-.684238E-12
```

VASP's list of core levels for the supercell without the hole has it at -68.6265 eV. So the hole adds (-1338.668) − (-1272.908) + (-68.626) + 0.404 = -133.982 eV to the level's depth.

A hole in Br17's 3d shell, on a 2×2×1 mesh. The settings with the hole are below, and then the last cycles without it and with it.

```
ENCUT = 450
LREAL = Auto
NBANDS = 216
ISMEAR = 0
SIGMA = 0.03
METAGGA = R2SCAN
ICORELEVEL = 2
CLNT = 4
CLN = 3
CLL = 2
CLZ = 1
NELECT = 412.0

       N       E                     dE             d eps       ncg     rms          rms(c)
DAV:  11    -0.127290725369E+04   -0.84160E-04   -0.39844E-04  1664   0.396E-02    0.113E-01
DAV:  12    -0.127290722319E+04    0.30503E-04   -0.45813E-05  1024   0.228E-02
   1 F= -.12729072E+04 E0= -.12729072E+04  d E =-.368199E-14
the core state eigenenergies are
  22-  1s -13387.3337  2s  -1752.8477  2p  -1549.8553  3s   -242.9821  3p   -177.6314
       3d    -69.0485

       N       E                     dE             d eps       ncg     rms          rms(c)
DAV:  19    -0.133830283088E+04    0.92236E-04   -0.21557E-03  2016   0.106E-01    0.165E-01
DAV:  20    -0.133830285615E+04   -0.25275E-04   -0.43934E-04  1728   0.431E-02
   1 F= -.13383029E+04 E0= -.13383029E+04  d E =-.913810E-20
```

VASP's list of core levels for the supercell without the hole has it at -69.0485 eV. So the hole adds (-1338.303) − (-1272.907) + (-69.049) + 0.404 = -134.040 eV to the level's depth.

A hole in Br18's 3d shell, on a 2×2×1 mesh. The settings with the hole are below, and then the last cycles without it and with it.

```
ENCUT = 450
LREAL = Auto
NBANDS = 216
ISMEAR = 0
SIGMA = 0.03
METAGGA = R2SCAN
ICORELEVEL = 2
CLNT = 4
CLN = 3
CLL = 2
CLZ = 1
NELECT = 412.0

       N       E                     dE             d eps       ncg     rms          rms(c)
DAV:  13    -0.127290738849E+04    0.95610E-04   -0.45241E-04  1536   0.439E-02    0.465E-02
DAV:  14    -0.127290738130E+04    0.71914E-05   -0.63366E-05   960   0.215E-02
   1 F= -.12729074E+04 E0= -.12729074E+04  d E =-.531776E-14
the core state eigenenergies are
  22-  1s -13386.7443  2s  -1752.2547  2p  -1549.2628  3s   -242.3797  3p   -177.0286
       3d    -68.4452

       N       E                     dE             d eps       ncg     rms          rms(c)
DAV:  17    -0.133861778419E+04    0.16146E-03   -0.12835E-03  1792   0.819E-02    0.127E-01
DAV:  18    -0.133861778991E+04   -0.57186E-05   -0.59998E-04  1992   0.508E-02
   1 F= -.13386178E+04 E0= -.13386178E+04  d E =-.108590E-15
```

VASP's list of core levels for the supercell without the hole has it at -68.4452 eV. So the hole adds (-1338.618) − (-1272.907) + (-68.445) + 0.404 = -133.752 eV to the level's depth.

A hole in Br19's 3d shell, on a 2×2×1 mesh. The settings with the hole are below, and then the last cycles without it and with it.

```
ENCUT = 450
LREAL = Auto
NBANDS = 216
ISMEAR = 0
SIGMA = 0.03
METAGGA = R2SCAN
ICORELEVEL = 2
CLNT = 4
CLN = 3
CLL = 2
CLZ = 1
NELECT = 412.0

       N       E                     dE             d eps       ncg     rms          rms(c)
DAV:  11    -0.127290768702E+04   -0.22752E-03   -0.11027E-03  2184   0.675E-02    0.140E-01
DAV:  12    -0.127290765574E+04    0.31286E-04   -0.12124E-04  1184   0.270E-02
   1 F= -.12729077E+04 E0= -.12729077E+04  d E =-.486710E-14
the core state eigenenergies are
  22-  1s -13386.7765  2s  -1752.2965  2p  -1549.3033  3s   -242.4387  3p   -177.0882
       3d    -68.5063

       N       E                     dE             d eps       ncg     rms          rms(c)
DAV:  17    -0.133844128778E+04    0.13519E-03   -0.90177E-04  1984   0.736E-02    0.102E-01
DAV:  18    -0.133844127430E+04    0.13475E-04   -0.55543E-04  1816   0.632E-02
   1 F= -.13384413E+04 E0= -.13384413E+04  d E =-.354293E-17
```

VASP's list of core levels for the supercell without the hole has it at -68.5063 eV. So the hole adds (-1338.441) − (-1272.908) + (-68.506) + 0.404 = -133.636 eV to the level's depth.

A hole in Br21's 3d shell, on a 2×2×1 mesh. The settings with the hole are below, and then the last cycles without it and with it.

```
ENCUT = 450
LREAL = Auto
NBANDS = 216
ISMEAR = 0
SIGMA = 0.03
METAGGA = R2SCAN
ICORELEVEL = 2
CLNT = 4
CLN = 3
CLL = 2
CLZ = 1
NELECT = 412.0

       N       E                     dE             d eps       ncg     rms          rms(c)
DAV:  11    -0.127290669110E+04   -0.12214E-03   -0.34357E-04  1440   0.412E-02    0.118E-01
DAV:  12    -0.127290668098E+04    0.10125E-04   -0.61799E-05  1032   0.245E-02
   1 F= -.12729067E+04 E0= -.12729067E+04  d E =-.306917E-14
the core state eigenenergies are
  22-  1s -13386.1172  2s  -1751.6210  2p  -1548.6301  3s   -241.7337  3p   -176.3823
       3d    -67.7978

       N       E                     dE             d eps       ncg     rms          rms(c)
DAV:  20    -0.133926674003E+04    0.83459E-04   -0.77964E-04  1776   0.643E-02    0.555E-02
DAV:  21    -0.133926672686E+04    0.13170E-04   -0.10078E-04  1128   0.249E-02
   1 F= -.13392667E+04 E0= -.13392667E+04  d E =-.759685E-14
```

VASP's list of core levels for the supercell without the hole has it at -67.7978 eV. So the hole adds (-1339.267) − (-1272.907) + (-67.798) + 0.404 = -133.754 eV to the level's depth.

A hole in Br32's 3d shell, on a 2×2×1 mesh. The settings with the hole are below, and then the last cycles without it and with it.

```
ENCUT = 450
LREAL = Auto
NBANDS = 216
ISMEAR = 0
SIGMA = 0.03
METAGGA = R2SCAN
ICORELEVEL = 2
CLNT = 4
CLN = 3
CLL = 2
CLZ = 1
NELECT = 412.0

       N       E                     dE             d eps       ncg     rms          rms(c)
DAV:  11    -0.127290785278E+04   -0.83373E-04   -0.39844E-04  1656   0.399E-02    0.110E-01
DAV:  12    -0.127290783805E+04    0.14724E-04   -0.42049E-05  1016   0.209E-02
   1 F= -.12729078E+04 E0= -.12729078E+04  d E =-.140906E-14
the core state eigenenergies are
  22-  1s -13387.1406  2s  -1752.6524  2p  -1549.6603  3s   -242.7813  3p   -177.4304
       3d    -68.8472

       N       E                     dE             d eps       ncg     rms          rms(c)
DAV:  23    -0.133836934622E+04   -0.70482E-04   -0.74478E-04  1728   0.538E-02    0.338E-02
DAV:  24    -0.133836934126E+04    0.49595E-05   -0.39594E-05   960   0.181E-02
   1 F= -.13383693E+04 E0= -.13383693E+04  d E =-.374250E-20
```

VASP's list of core levels for the supercell without the hole has it at -68.8472 eV. So the hole adds (-1338.369) − (-1272.908) + (-68.847) + 0.404 = -133.905 eV to the level's depth.

A hole in Pb1's 4f shell, on a 2×2×1 mesh. The settings with the hole are below, and then the last cycles without it and with it.

```
ENCUT = 450
LREAL = Auto
NBANDS = 222
ISMEAR = 0
SIGMA = 0.03
NELECT = 424.0
METAGGA = R2SCAN
ICORELEVEL = 2
CLNT = 5
CLN = 4
CLL = 3
CLZ = 1

       N       E                     dE             d eps       ncg     rms          rms(c)
DAV:  11    -0.127259323342E+04    0.74177E-04   -0.80581E-04  1864   0.808E-02    0.295E-02
DAV:  12    -0.127259324575E+04   -0.12331E-04   -0.34089E-04  1784   0.491E-02
   1 F= -.12725932E+04 E0= -.12725932E+04  d E =-.885653E-12
the core state eigenenergies are
  54-  1s -88310.8417  2s -15836.1009  2p -13590.8750  3s  -3819.0445  3p  -3173.6047
       3d  -2517.4558  4s   -873.7705  4p   -661.1734  4d   -414.9465  4f   -143.0761
       5p    -87.6670  5p    -87.6670

       N       E                     dE             d eps       ncg     rms          rms(c)
DAV:  24    -0.154117709114E+04    0.22663E-03   -0.10662E-03  1920   0.684E-02    0.265E-01
DAV:  25    -0.154117712076E+04   -0.29626E-04   -0.92512E-05  1072   0.354E-02
   1 F= -.15411771E+04 E0= -.15411771E+04  d E =-.249548E-25
```

VASP's list of core levels for the supercell without the hole has it at -143.0761 eV. So the hole adds (-1541.177) − (-1272.593) + (-143.076) + 0.404 = -411.256 eV to the level's depth.

A hole in Pb6's 4f shell, on a 2×2×1 mesh. The settings with the hole are below, and then the last cycles without it and with it.

```
ENCUT = 450
LREAL = Auto
NBANDS = 222
ISMEAR = 0
SIGMA = 0.03
NELECT = 424.0
METAGGA = R2SCAN
ICORELEVEL = 2
CLNT = 5
CLN = 4
CLL = 3
CLZ = 1

       N       E                     dE             d eps       ncg     rms          rms(c)
DAV:  10    -0.127259207680E+04    0.17124E-03   -0.25483E-03  2152   0.105E-01    0.485E-02
DAV:  11    -0.127259212114E+04   -0.44339E-04   -0.37794E-04  1532   0.510E-02
   1 F= -.12725921E+04 E0= -.12725921E+04  d E =-.279334-138
the core state eigenenergies are
  54-  1s -88311.2253  2s -15836.4878  2p -13591.2621  3s  -3819.4278  3p  -3173.9880
       3d  -2517.8396  4s   -874.1493  4p   -661.5520  4d   -415.3250  4f   -143.4542
       5p    -88.0376  5p    -88.0376

       N       E                     dE             d eps       ncg     rms          rms(c)
DAV:  16    -0.154087410905E+04   -0.49818E-04   -0.41771E-03  2056   0.129E-01    0.190E-01
DAV:  17    -0.154087415817E+04   -0.49117E-04   -0.26226E-04  1560   0.457E-02
   1 F= -.15408742E+04 E0= -.15408742E+04  d E =-.102329E-11
```

VASP's list of core levels for the supercell without the hole has it at -143.4542 eV. So the hole adds (-1540.874) − (-1272.592) + (-143.454) + 0.404 = -411.332 eV to the level's depth.

A hole in Pb8's 4f shell, on a 2×2×1 mesh. The settings with the hole are below, and then the last cycles without it and with it.

```
ENCUT = 450
LREAL = Auto
NBANDS = 222
ISMEAR = 0
SIGMA = 0.03
NELECT = 424.0
METAGGA = R2SCAN
ICORELEVEL = 2
CLNT = 5
CLN = 4
CLL = 3
CLZ = 1

       N       E                     dE             d eps       ncg     rms          rms(c)
DAV:  10    -0.127257519166E+04   -0.36510E-04   -0.87221E-04  2312   0.773E-02    0.552E-02
DAV:  11    -0.127257517773E+04    0.13935E-04   -0.52150E-05  1120   0.286E-02
   1 F= -.12725752E+04 E0= -.12725752E+04  d E =-.765650E-12
the core state eigenenergies are
  54-  1s -88310.4089  2s -15835.6686  2p -13590.4424  3s  -3818.6144  3p  -3173.1747
       3d  -2517.0255  4s   -873.3436  4p   -660.7468  4d   -414.5201  4f   -142.6502
       5p    -87.2466  5p    -87.2466

       N       E                     dE             d eps       ncg     rms          rms(c)
DAV:  19    -0.154152118375E+04   -0.21677E-03   -0.21872E-03  1880   0.822E-02    0.879E-02
DAV:  20    -0.154152118253E+04    0.12145E-05   -0.65803E-05  1056   0.314E-02
   1 F= -.15415212E+04 E0= -.15415212E+04  d E =-.224307-133
```

VASP's list of core levels for the supercell without the hole has it at -142.6502 eV. So the hole adds (-1541.521) − (-1272.575) + (-142.650) + 0.404 = -411.192 eV to the level's depth.

A hole in Pb10's 4f shell, on a 2×2×1 mesh. The settings with the hole are below, and then the last cycles without it and with it.

```
ENCUT = 450
LREAL = Auto
NBANDS = 222
ISMEAR = 0
SIGMA = 0.03
NELECT = 424.0
METAGGA = R2SCAN
ICORELEVEL = 2
CLNT = 5
CLN = 4
CLL = 3
CLZ = 1

       N       E                     dE             d eps       ncg     rms          rms(c)
DAV:  12    -0.127258378932E+04    0.27191E-04   -0.11027E-03  2440   0.886E-02    0.105E-01
DAV:  13    -0.127258380122E+04   -0.11905E-04   -0.16831E-04  1328   0.379E-02
   1 F= -.12725838E+04 E0= -.12725838E+04  d E =-.196453E-12
the core state eigenenergies are
  54-  1s -88310.4545  2s -15835.7153  2p -13590.4891  3s  -3818.6621  3p  -3173.2224
       3d  -2517.0732  4s   -873.3926  4p   -660.7959  4d   -414.5693  4f   -142.6995
       5p    -87.2975  5p    -87.2975

       N       E                     dE             d eps       ncg     rms          rms(c)
DAV:  21    -0.154145530970E+04    0.18217E-03   -0.84656E-04  2120   0.680E-02    0.707E-01
DAV:  22    -0.154145530160E+04    0.81051E-05   -0.36397E-05  1056   0.298E-02
   1 F= -.15414553E+04 E0= -.15414553E+04  d E =-.302827-142
```

VASP's list of core levels for the supercell without the hole has it at -142.6995 eV. So the hole adds (-1541.455) − (-1272.584) + (-142.700) + 0.404 = -411.167 eV to the level's depth.

A hole in Pb11's 4f shell, on a 2×2×1 mesh. The settings with the hole are below, and then the last cycles without it and with it.

```
ENCUT = 450
LREAL = Auto
NBANDS = 222
ISMEAR = 0
SIGMA = 0.03
NELECT = 424.0
METAGGA = R2SCAN
ICORELEVEL = 2
CLNT = 5
CLN = 4
CLL = 3
CLZ = 1

       N       E                     dE             d eps       ncg     rms          rms(c)
DAV:  11    -0.127260659419E+04   -0.81826E-04   -0.93498E-04  1734   0.731E-02    0.800E-02
DAV:  12    -0.127260659350E+04    0.69091E-06   -0.55514E-05  1040   0.318E-02
   1 F= -.12726066E+04 E0= -.12726066E+04  d E =-.101579-128
the core state eigenenergies are
  54-  1s -88311.2873  2s -15836.5434  2p -13591.3179  3s  -3819.4798  3p  -3174.0400
       3d  -2517.8918  4s   -874.1960  4p   -661.5980  4d   -415.3703  4f   -143.4988
       5p    -88.0711  5p    -88.0711

       N       E                     dE             d eps       ncg     rms          rms(c)
DAV:  16    -0.154082348435E+04    0.22186E-04   -0.85192E-04  2000   0.657E-02    0.122E-01
DAV:  17    -0.154082344151E+04    0.42844E-04   -0.53386E-05  1056   0.288E-02
   1 F= -.15408234E+04 E0= -.15408234E+04  d E =-.254789E-37
```

VASP's list of core levels for the supercell without the hole has it at -143.4988 eV. So the hole adds (-1540.823) − (-1272.607) + (-143.499) + 0.404 = -411.312 eV to the level's depth.

| Site | Depth (eV) | Hole taken from | What it adds (eV) | Sum (eV) |
| --- | --- | --- | --- | --- |
| O1 | 517.102 | O4 | -645.661 | -128.559 |
| O2 | 517.045 | O4 | -645.661 | -128.616 |
| O3 | 517.094 | O4 | -645.661 | -128.567 |
| O4 | 517.051 | O4 | -645.661 | -128.610 |
| K1 | 285.117 | K1 | -422.664 | -137.547 |
| K2 | 284.876 | K2 | -422.696 | -137.819 |
| K3 | 285.028 | K14 | -422.643 | -137.615 |
| K4 | 285.385 | K4 | -422.697 | -137.312 |
| K5 | 285.204 | K9 | -422.654 | -137.451 |
| K6 | 285.140 | K14 | -422.643 | -137.502 |
| K7 | 284.904 | K7 | -422.692 | -137.788 |
| K8 | 285.257 | K8 | -422.670 | -137.413 |
| K9 | 285.157 | K9 | -422.654 | -137.497 |
| K10 | 284.852 | K2 | -422.696 | -137.844 |
| K11 | 285.020 | K14 | -422.643 | -137.622 |
| K12 | 285.353 | K4 | -422.697 | -137.344 |
| K13 | 285.232 | K9 | -422.654 | -137.422 |
| K14 | 285.113 | K14 | -422.643 | -137.530 |
| K15 | 284.837 | K15 | -422.698 | -137.861 |
| K16 | 285.277 | K8 | -422.670 | -137.393 |
| Ca1 | 340.138 | Ca1 | -506.618 | -166.480 |
| Br1 | 68.182 | Br1 | -133.894 | -65.713 |
| Br2 | 67.655 | Br18 | -133.752 | -66.097 |
| Br3 | 67.964 | Br32 | -133.905 | -65.940 |
| Br4 | 67.742 | Br9 | -133.982 | -66.240 |
| Br5 | 67.760 | Br9 | -133.982 | -66.223 |
| Br6 | 67.813 | Br18 | -133.752 | -65.938 |
| Br7 | 67.559 | Br19 | -133.636 | -66.076 |
| Br8 | 67.965 | Br8 | -133.898 | -65.933 |
| Br9 | 67.823 | Br9 | -133.982 | -66.159 |
| Br10 | 68.011 | Br32 | -133.905 | -65.894 |
| Br11 | 68.024 | Br32 | -133.905 | -65.880 |
| Br12 | 67.830 | Br8 | -133.898 | -66.068 |
| Br13 | 67.712 | Br9 | -133.982 | -66.271 |
| Br14 | 67.783 | Br9 | -133.982 | -66.200 |
| Br15 | 68.159 | Br17 | -134.040 | -65.881 |
| Br16 | 68.008 | Br32 | -133.905 | -65.896 |
| Br17 | 68.247 | Br17 | -134.040 | -65.793 |
| Br18 | 67.648 | Br18 | -133.752 | -66.103 |
| Br19 | 67.704 | Br19 | -133.636 | -65.932 |
| Br20 | 67.056 | Br21 | -133.754 | -66.698 |
| Br21 | 66.998 | Br21 | -133.754 | -66.756 |
| Br22 | 67.786 | Br18 | -133.752 | -65.965 |
| Br23 | 67.749 | Br32 | -133.905 | -66.156 |
| Br24 | 67.921 | Br9 | -133.982 | -66.061 |
| Br25 | 67.788 | Br9 | -133.982 | -66.194 |
| Br26 | 68.048 | Br32 | -133.905 | -65.856 |
| Br27 | 68.004 | Br32 | -133.905 | -65.900 |
| Br28 | 67.840 | Br9 | -133.982 | -66.143 |
| Br29 | 67.800 | Br9 | -133.982 | -66.183 |
| Br30 | 67.753 | Br9 | -133.982 | -66.229 |
| Br31 | 68.031 | Br1 | -133.894 | -65.864 |
| Br32 | 68.047 | Br32 | -133.905 | -65.858 |
| Pb1 | 142.272 | Pb1 | -411.256 | -268.984 |
| Pb2 | 141.874 | Pb10 | -411.167 | -269.293 |
| Pb3 | 142.282 | Pb1 | -411.256 | -268.974 |
| Pb4 | 141.896 | Pb10 | -411.167 | -269.271 |
| Pb5 | 142.580 | Pb11 | -411.312 | -268.732 |
| Pb6 | 142.639 | Pb6 | -411.332 | -268.693 |
| Pb7 | 142.243 | Pb1 | -411.256 | -269.013 |
| Pb8 | 141.852 | Pb8 | -411.192 | -269.340 |
| Pb9 | 142.296 | Pb1 | -411.256 | -268.960 |
| Pb10 | 141.900 | Pb10 | -411.167 | -269.267 |
| Pb11 | 142.684 | Pb11 | -411.312 | -268.628 |

### KBr, a competing phase

Within 0.02 Å its space group is Fm-3m, and its cell of 2 atoms has these vectors in Å, which fix x, y and z: a₁ = (0.0000, 3.2697, 3.2697); a₂ = (3.2697, 0.0000, 3.2697); a₃ = (3.2697, 3.2697, 0.0000). Each atom's number in VASP's tables for this cell (a supercell has its own), its site and its fractional coordinates are:

```
  1 K1    0.00000 0.00000 0.00000
  2 Br1   0.50000 0.50000 0.50000
```

| Site | Atoms in the cell | Neighbours (within 1.2 times either atom's nearest, as they are or scaled by covalent radii, with no atom but hydrogen between; a cation among anions lists only those) |
| --- | --- | --- |
| K1 | 1 | 6 Br at 3.27 Å |
| Br1 | 1 | 6 K at 3.27 Å |

The ground state in r²SCAN, on a 6×6×6 mesh, where the highest filled level is at -0.8664 and the lowest empty one at 4.2903 eV. Its core levels, by atom, are:

```
       N       E                     dE             d eps       ncg     rms          rms(c)
DAV:   8    -0.257001278848E+02   -0.18508E-06   -0.15987E-07   768   0.303E-03
   1 F= -.25700128E+02 E0= -.25700128E+02  d E =-.103949E-14

the core state eigenenergies are
   1-  1s  -3553.6012  2s   -358.1094  2p   -285.0630
   2-  1s -13385.9433  2s  -1751.4542  2p  -1548.4622  3s   -241.5784  3p   -176.2272
       3d    -67.6438
```

The ground state in LAK, on a 6×6×6 mesh, where the highest filled level is at -0.8934 and the lowest empty one at 4.1936 eV. Its core levels, by atom, are:

```
       N       E                     dE             d eps       ncg     rms          rms(c)
DAV:   7     0.133250775059E+02    0.32584E-06   -0.84016E-07   544   0.748E-03
   1 F= 0.13325078E+02 E0= 0.13325078E+02  d E =-.126062E-19

the core state eigenenergies are
   1-  1s  -3559.6433  2s   -361.1063  2p   -288.1022
   2-  1s -13401.1131  2s  -1759.3600  2p  -1557.2069  3s   -245.4333  3p   -179.7977
       3d    -70.5154
```

A level's depth is the highest filled level less its own energy:

| Site | Shell | Depth in r²SCAN (eV) | Depth in LAK (eV) |
| --- | --- | --- | --- |
| K1 | 2p | 284.197 | 287.209 |
| Br1 | 3d | 66.777 | 69.622 |

Its holes are made in a supercell of 26 atoms, in which a hole's images lie at least 10.3 Å away. The electron leaves the cell, whose charge a uniform background cancels.

The charge's images are screened by the electrons' permittivity, which r²SCAN gives, for independent particles and at zero frequency, as:

```
  frequency dependent      REAL DIELECTRIC FUNCTION (independent particle, no local field effects) density-density
     E(ev)        X           Y           Z          XY          YZ          ZX
  --------------------------------------------------------------------------------------------------------------
    0.000000    2.679189    2.679189    2.679189    0.000000    0.000000    0.000000
```

With it, Ewald's sum for a point charge in this supercell gives 0.800 eV, which the images have taken off the hole's energy and is added back.

A hole in K1's 2p shell, on a 2×2×2 mesh. The settings with the hole are below, and then the last cycles without it and with it.

```
ENCUT = 450
LREAL = Auto
NBANDS = 100
ISMEAR = 0
SIGMA = 0.03
NELECT = 184.0
METAGGA = R2SCAN
ICORELEVEL = 2
CLNT = 1
CLN = 2
CLL = 1
CLZ = 1

       N       E                     dE             d eps       ncg     rms          rms(c)
DAV:   6    -0.303926134764E+03   -0.42630E-04   -0.24376E-04  1072   0.661E-02    0.465E-02
DAV:   7    -0.303926159411E+03   -0.24648E-04   -0.19550E-04   784   0.523E-02
   1 F= -.30392616E+03 E0= -.30392616E+03  d E =-.133199E-22
the core state eigenenergies are
   1-  1s  -3555.7022  2s   -360.2197  2p   -287.1724

       N       E                     dE             d eps       ncg     rms          rms(c)
DAV:  13    -0.439969628384E+03    0.75144E-04   -0.26088E-04   736   0.693E-02    0.409E-02
DAV:  14    -0.439969647526E+03   -0.19141E-04   -0.22686E-04   800   0.678E-02
   1 F= -.43996965E+03 E0= -.43996965E+03  d E =-.334794E-13
```

VASP's list of core levels for the supercell without the hole has it at -287.1724 eV. So the hole adds (-439.970) − (-303.926) + (-287.172) + 0.800 = -422.416 eV to the level's depth.

A hole in Br1's 3d shell, on a 2×2×2 mesh. The settings with the hole are below, and then the last cycles without it and with it.

```
ENCUT = 450
LREAL = Auto
NBANDS = 99
ISMEAR = 0
SIGMA = 0.03
METAGGA = R2SCAN
ICORELEVEL = 2
CLNT = 2
CLN = 3
CLL = 2
CLZ = 1
NELECT = 182.0

       N       E                     dE             d eps       ncg     rms          rms(c)
DAV:   5    -0.301422809774E+03   -0.42327E-03   -0.17955E-04   700   0.467E-02    0.178E-02
DAV:   6    -0.301422799476E+03    0.10298E-04   -0.10719E-05   520   0.117E-02
   1 F= -.30142280E+03 E0= -.30142280E+03  d E =-.341613E-18
the core state eigenenergies are
  14-  1s -13388.2444  2s  -1753.7558  2p  -1550.7638  3s   -243.8809  3p   -178.5298
       3d    -69.9464

       N       E                     dE             d eps       ncg     rms          rms(c)
DAV:  12    -0.365605435028E+03    0.12135E-03   -0.17578E-04   672   0.321E-02    0.211E-02
DAV:  13    -0.365605422211E+03    0.12817E-04   -0.16709E-05   512   0.134E-02
   1 F= -.36560542E+03 E0= -.36560542E+03  d E =-.117350E-14
```

VASP's list of core levels for the supercell without the hole has it at -69.9464 eV. So the hole adds (-365.605) − (-301.423) + (-69.946) + 0.800 = -133.329 eV to the level's depth.

| Site | Depth (eV) | Hole taken from | What it adds (eV) | Sum (eV) |
| --- | --- | --- | --- | --- |
| K1 | 284.197 | K1 | -422.416 | -138.219 |
| Br1 | 66.777 | Br1 | -133.329 | -66.551 |

### Pb9Br10O4, a competing phase

Within 0.02 Å its space group is P4/n, and its cell of 46 atoms has these vectors in Å, which fix x, y and z: a₁ = (0.0000, 0.0000, 8.3312); a₂ = (12.2849, 0.0000, 0.0000); a₃ = (0.0000, 12.2849, 0.0000). Each atom's number in VASP's tables for this cell (a supercell has its own), its site and its fractional coordinates are:

(This output is printed above, under “NMR shieldings of K16CaPb11Br32O4, polymorph F1”.)

(This table is printed above, under “NMR shieldings of K16CaPb11Br32O4, polymorph F1”.)

The ground state in r²SCAN, on a 3×2×2 mesh, where the highest filled level is at 0.7181 and the lowest empty one at 3.8920 eV. Its core levels, by atom, are:

```
       N       E                     dE             d eps       ncg     rms          rms(c)
DAV:  11    -0.137667134024E+04   -0.25362E-05   -0.13376E-05  2352   0.212E-02
   1 F= -.13766713E+04 E0= -.13766713E+04  d E =-.125117E-10

the core state eigenenergies are
   1-  1s   -516.4559
   2-  1s   -516.4559
   3-  1s   -516.4559
   4-  1s   -516.4559
   5-  1s   -516.4559
   6-  1s   -516.4559
   7-  1s   -516.4559
   8-  1s   -516.4559
   9-  1s -13385.5638  2s  -1751.0851  2p  -1548.0916  3s   -241.2394  3p   -175.8894
       3d    -67.3076
  10-  1s -13385.5638  2s  -1751.0851  2p  -1548.0916  3s   -241.2394  3p   -175.8894
       3d    -67.3076
  11-  1s -13385.4948  2s  -1751.0033  2p  -1548.0116  3s   -241.1309  3p   -175.7800
       3d    -67.1963
  12-  1s -13385.4948  2s  -1751.0033  2p  -1548.0116  3s   -241.1309  3p   -175.7800
       3d    -67.1963
  13-  1s -13385.4948  2s  -1751.0033  2p  -1548.0116  3s   -241.1309  3p   -175.7800
       3d    -67.1963
  14-  1s -13385.4948  2s  -1751.0033  2p  -1548.0116  3s   -241.1309  3p   -175.7800
       3d    -67.1963
  15-  1s -13385.4948  2s  -1751.0033  2p  -1548.0116  3s   -241.1309  3p   -175.7800
       3d    -67.1963
  16-  1s -13385.4948  2s  -1751.0033  2p  -1548.0116  3s   -241.1309  3p   -175.7800
       3d    -67.1963
  17-  1s -13385.4948  2s  -1751.0033  2p  -1548.0116  3s   -241.1309  3p   -175.7800
       3d    -67.1963
  18-  1s -13385.4948  2s  -1751.0033  2p  -1548.0116  3s   -241.1309  3p   -175.7800
       3d    -67.1963
  19-  1s -13385.5147  2s  -1751.0180  2p  -1548.0271  3s   -241.1338  3p   -175.7825
       3d    -67.1980
  20-  1s -13385.5147  2s  -1751.0180  2p  -1548.0271  3s   -241.1338  3p   -175.7825
       3d    -67.1980
  21-  1s -13385.5532  2s  -1751.0586  2p  -1548.0674  3s   -241.1796  3p   -175.8285
       3d    -67.2442
  22-  1s -13385.5532  2s  -1751.0586  2p  -1548.0674  3s   -241.1796  3p   -175.8285
       3d    -67.2442
  23-  1s -13385.5532  2s  -1751.0586  2p  -1548.0674  3s   -241.1796  3p   -175.8285
       3d    -67.2442
  24-  1s -13385.5532  2s  -1751.0586  2p  -1548.0674  3s   -241.1796  3p   -175.8285
       3d    -67.2442
  25-  1s -13385.5532  2s  -1751.0586  2p  -1548.0674  3s   -241.1796  3p   -175.8285
       3d    -67.2442
  26-  1s -13385.5532  2s  -1751.0586  2p  -1548.0674  3s   -241.1796  3p   -175.8285
       3d    -67.2442
  27-  1s -13385.5532  2s  -1751.0586  2p  -1548.0674  3s   -241.1796  3p   -175.8285
       3d    -67.2442
  28-  1s -13385.5532  2s  -1751.0586  2p  -1548.0674  3s   -241.1796  3p   -175.8285
       3d    -67.2442
  29-  1s -88309.9128  2s -15835.1659  2p -13589.9405  3s  -3818.0992  3p  -3172.6593
       3d  -2516.5115  4s   -872.8101  4p   -660.2114  4d   -413.9831  4f   -142.1113
       5p    -86.6743  5p    -86.6743
  30-  1s -88309.9128  2s -15835.1659  2p -13589.9405  3s  -3818.0992  3p  -3172.6593
       3d  -2516.5115  4s   -872.8101  4p   -660.2114  4d   -413.9831  4f   -142.1113
       5p    -86.6743  5p    -86.6743
  31-  1s -88309.2858  2s -15834.5417  2p -13589.3161  3s  -3817.4802  3p  -3172.0403
       3d  -2515.8919  4s   -872.1990  4p   -659.6012  4d   -413.3737  4f   -141.5027
       5p    -86.0837  5p    -86.0837
  32-  1s -88309.2858  2s -15834.5417  2p -13589.3161  3s  -3817.4802  3p  -3172.0403
       3d  -2515.8919  4s   -872.1990  4p   -659.6012  4d   -413.3737  4f   -141.5027
       5p    -86.0837  5p    -86.0837
  33-  1s -88309.2858  2s -15834.5417  2p -13589.3161  3s  -3817.4802  3p  -3172.0403
       3d  -2515.8919  4s   -872.1990  4p   -659.6012  4d   -413.3737  4f   -141.5027
       5p    -86.0837  5p    -86.0837
  34-  1s -88309.2858  2s -15834.5417  2p -13589.3161  3s  -3817.4802  3p  -3172.0403
       3d  -2515.8919  4s   -872.1990  4p   -659.6012  4d   -413.3737  4f   -141.5027
       5p    -86.0837  5p    -86.0837
  35-  1s -88309.2858  2s -15834.5417  2p -13589.3161  3s  -3817.4802  3p  -3172.0403
       3d  -2515.8919  4s   -872.1990  4p   -659.6012  4d   -413.3737  4f   -141.5027
       5p    -86.0837  5p    -86.0837
  36-  1s -88309.2858  2s -15834.5417  2p -13589.3161  3s  -3817.4802  3p  -3172.0403
       3d  -2515.8919  4s   -872.1990  4p   -659.6012  4d   -413.3737  4f   -141.5027
       5p    -86.0837  5p    -86.0837
  37-  1s -88309.2858  2s -15834.5417  2p -13589.3161  3s  -3817.4802  3p  -3172.0403
       3d  -2515.8919  4s   -872.1990  4p   -659.6012  4d   -413.3737  4f   -141.5027
       5p    -86.0837  5p    -86.0837
  38-  1s -88309.2858  2s -15834.5417  2p -13589.3161  3s  -3817.4802  3p  -3172.0403
       3d  -2515.8919  4s   -872.1990  4p   -659.6012  4d   -413.3737  4f   -141.5027
       5p    -86.0837  5p    -86.0837
  39-  1s -88308.7191  2s -15833.9748  2p -13588.7488  3s  -3816.9187  3p  -3171.4789
       3d  -2515.3298  4s   -871.6447  4p   -659.0475  4d   -412.8204  4f   -140.9503
       5p    -85.5448  5p    -85.5448
  40-  1s -88308.7191  2s -15833.9748  2p -13588.7488  3s  -3816.9187  3p  -3171.4789
       3d  -2515.3298  4s   -871.6447  4p   -659.0475  4d   -412.8204  4f   -140.9503
       5p    -85.5448  5p    -85.5448
  41-  1s -88308.7191  2s -15833.9748  2p -13588.7488  3s  -3816.9187  3p  -3171.4789
       3d  -2515.3298  4s   -871.6447  4p   -659.0475  4d   -412.8204  4f   -140.9503
       5p    -85.5448  5p    -85.5448
  42-  1s -88308.7191  2s -15833.9748  2p -13588.7488  3s  -3816.9187  3p  -3171.4789
       3d  -2515.3298  4s   -871.6447  4p   -659.0475  4d   -412.8204  4f   -140.9503
       5p    -85.5448  5p    -85.5448
  43-  1s -88308.7191  2s -15833.9748  2p -13588.7488  3s  -3816.9187  3p  -3171.4789
       3d  -2515.3298  4s   -871.6447  4p   -659.0475  4d   -412.8204  4f   -140.9503
       5p    -85.5448  5p    -85.5448
  44-  1s -88308.7191  2s -15833.9748  2p -13588.7488  3s  -3816.9187  3p  -3171.4789
       3d  -2515.3298  4s   -871.6447  4p   -659.0475  4d   -412.8204  4f   -140.9503
       5p    -85.5448  5p    -85.5448
  45-  1s -88308.7191  2s -15833.9748  2p -13588.7488  3s  -3816.9187  3p  -3171.4789
       3d  -2515.3298  4s   -871.6447  4p   -659.0475  4d   -412.8204  4f   -140.9503
       5p    -85.5448  5p    -85.5448
  46-  1s -88308.7191  2s -15833.9748  2p -13588.7488  3s  -3816.9187  3p  -3171.4789
       3d  -2515.3298  4s   -871.6447  4p   -659.0475  4d   -412.8204  4f   -140.9503
       5p    -85.5448  5p    -85.5448
```

The ground state in LAK, on a 3×2×2 mesh, where the highest filled level is at 0.8878 and the lowest empty one at 4.2008 eV. Its core levels, by atom, are:

```
       N       E                     dE             d eps       ncg     rms          rms(c)
DAV:  14     0.123176094399E+04    0.47729E-05   -0.39902E-06  2112   0.119E-02
   1 F= 0.12317609E+04 E0= 0.12317609E+04  d E =-.410753E-29

the core state eigenenergies are
   1-  1s   -516.7871
   2-  1s   -516.7871
   3-  1s   -516.7871
   4-  1s   -516.7871
   5-  1s   -516.7871
   6-  1s   -516.7871
   7-  1s   -516.7871
   8-  1s   -516.7871
   9-  1s -13400.3838  2s  -1758.6585  2p  -1556.5014  3s   -244.7924  3p   -179.1593
       3d    -69.8815
  10-  1s -13400.3838  2s  -1758.6585  2p  -1556.5014  3s   -244.7924  3p   -179.1593
       3d    -69.8815
  11-  1s -13400.3546  2s  -1758.6136  2p  -1556.4587  3s   -244.7155  3p   -179.0814
       3d    -69.8008
  12-  1s -13400.3546  2s  -1758.6136  2p  -1556.4587  3s   -244.7155  3p   -179.0814
       3d    -69.8008
  13-  1s -13400.3546  2s  -1758.6136  2p  -1556.4587  3s   -244.7155  3p   -179.0814
       3d    -69.8008
  14-  1s -13400.3546  2s  -1758.6136  2p  -1556.4587  3s   -244.7155  3p   -179.0814
       3d    -69.8008
  15-  1s -13400.3546  2s  -1758.6136  2p  -1556.4587  3s   -244.7155  3p   -179.0814
       3d    -69.8008
  16-  1s -13400.3546  2s  -1758.6136  2p  -1556.4587  3s   -244.7155  3p   -179.0814
       3d    -69.8008
  17-  1s -13400.3546  2s  -1758.6136  2p  -1556.4587  3s   -244.7155  3p   -179.0814
       3d    -69.8008
  18-  1s -13400.3546  2s  -1758.6136  2p  -1556.4587  3s   -244.7155  3p   -179.0814
       3d    -69.8008
  19-  1s -13400.3692  2s  -1758.6233  2p  -1556.4691  3s   -244.7140  3p   -179.0794
       3d    -69.7978
  20-  1s -13400.3692  2s  -1758.6233  2p  -1556.4691  3s   -244.7140  3p   -179.0794
       3d    -69.7978
  21-  1s -13400.4200  2s  -1758.6761  2p  -1556.5216  3s   -244.7716  3p   -179.1373
       3d    -69.8561
  22-  1s -13400.4200  2s  -1758.6761  2p  -1556.5216  3s   -244.7716  3p   -179.1373
       3d    -69.8561
  23-  1s -13400.4200  2s  -1758.6761  2p  -1556.5216  3s   -244.7716  3p   -179.1373
       3d    -69.8561
  24-  1s -13400.4200  2s  -1758.6761  2p  -1556.5216  3s   -244.7716  3p   -179.1373
       3d    -69.8561
  25-  1s -13400.4200  2s  -1758.6761  2p  -1556.5216  3s   -244.7716  3p   -179.1373
       3d    -69.8561
  26-  1s -13400.4200  2s  -1758.6761  2p  -1556.5216  3s   -244.7716  3p   -179.1373
       3d    -69.8561
  27-  1s -13400.4200  2s  -1758.6761  2p  -1556.5216  3s   -244.7716  3p   -179.1373
       3d    -69.8561
  28-  1s -13400.4200  2s  -1758.6761  2p  -1556.5216  3s   -244.7716  3p   -179.1373
       3d    -69.8561
  29-  1s -88344.5047  2s -15857.5158  2p -13614.5294  3s  -3828.2637  3p  -3183.4208
       3d  -2528.6092  4s   -877.6098  4p   -664.9450  4d   -418.8293  4f   -146.4775
       5p    -88.1731  5p    -88.1731
  30-  1s -88344.5047  2s -15857.5158  2p -13614.5294  3s  -3828.2637  3p  -3183.4208
       3d  -2528.6092  4s   -877.6098  4p   -664.9450  4d   -418.8293  4f   -146.4775
       5p    -88.1731  5p    -88.1731
  31-  1s -88343.8543  2s -15856.8692  2p -13613.8823  3s  -3827.6230  3p  -3182.7802
       3d  -2527.9679  4s   -876.9783  4p   -664.3145  4d   -418.1997  4f   -145.8490
       5p    -87.5653  5p    -87.5653
  32-  1s -88343.8543  2s -15856.8692  2p -13613.8823  3s  -3827.6230  3p  -3182.7802
       3d  -2527.9679  4s   -876.9783  4p   -664.3145  4d   -418.1997  4f   -145.8490
       5p    -87.5653  5p    -87.5653
  33-  1s -88343.8543  2s -15856.8692  2p -13613.8823  3s  -3827.6230  3p  -3182.7802
       3d  -2527.9679  4s   -876.9783  4p   -664.3145  4d   -418.1997  4f   -145.8490
       5p    -87.5653  5p    -87.5653
  34-  1s -88343.8543  2s -15856.8692  2p -13613.8823  3s  -3827.6230  3p  -3182.7802
       3d  -2527.9679  4s   -876.9783  4p   -664.3145  4d   -418.1997  4f   -145.8490
       5p    -87.5653  5p    -87.5653
  35-  1s -88343.8543  2s -15856.8692  2p -13613.8823  3s  -3827.6230  3p  -3182.7802
       3d  -2527.9679  4s   -876.9783  4p   -664.3145  4d   -418.1997  4f   -145.8490
       5p    -87.5653  5p    -87.5653
  36-  1s -88343.8543  2s -15856.8692  2p -13613.8823  3s  -3827.6230  3p  -3182.7802
       3d  -2527.9679  4s   -876.9783  4p   -664.3145  4d   -418.1997  4f   -145.8490
       5p    -87.5653  5p    -87.5653
  37-  1s -88343.8543  2s -15856.8692  2p -13613.8823  3s  -3827.6230  3p  -3182.7802
       3d  -2527.9679  4s   -876.9783  4p   -664.3145  4d   -418.1997  4f   -145.8490
       5p    -87.5653  5p    -87.5653
  38-  1s -88343.8543  2s -15856.8692  2p -13613.8823  3s  -3827.6230  3p  -3182.7802
       3d  -2527.9679  4s   -876.9783  4p   -664.3145  4d   -418.1997  4f   -145.8490
       5p    -87.5653  5p    -87.5653
  39-  1s -88343.2542  2s -15856.2684  2p -13613.2811  3s  -3827.0299  3p  -3182.1873
       3d  -2527.3739  4s   -876.3961  4p   -663.7330  4d   -417.6188  4f   -145.2696
       5p    -87.0130  5p    -87.0130
  40-  1s -88343.2542  2s -15856.2684  2p -13613.2811  3s  -3827.0299  3p  -3182.1873
       3d  -2527.3739  4s   -876.3961  4p   -663.7330  4d   -417.6188  4f   -145.2696
       5p    -87.0130  5p    -87.0130
  41-  1s -88343.2542  2s -15856.2684  2p -13613.2811  3s  -3827.0299  3p  -3182.1873
       3d  -2527.3739  4s   -876.3961  4p   -663.7330  4d   -417.6188  4f   -145.2696
       5p    -87.0130  5p    -87.0130
  42-  1s -88343.2542  2s -15856.2684  2p -13613.2811  3s  -3827.0299  3p  -3182.1873
       3d  -2527.3739  4s   -876.3961  4p   -663.7330  4d   -417.6188  4f   -145.2696
       5p    -87.0130  5p    -87.0130
  43-  1s -88343.2542  2s -15856.2684  2p -13613.2811  3s  -3827.0299  3p  -3182.1873
       3d  -2527.3739  4s   -876.3961  4p   -663.7330  4d   -417.6188  4f   -145.2696
       5p    -87.0130  5p    -87.0130
  44-  1s -88343.2542  2s -15856.2684  2p -13613.2811  3s  -3827.0299  3p  -3182.1873
       3d  -2527.3739  4s   -876.3961  4p   -663.7330  4d   -417.6188  4f   -145.2696
       5p    -87.0130  5p    -87.0130
  45-  1s -88343.2542  2s -15856.2684  2p -13613.2811  3s  -3827.0299  3p  -3182.1873
       3d  -2527.3739  4s   -876.3961  4p   -663.7330  4d   -417.6188  4f   -145.2696
       5p    -87.0130  5p    -87.0130
  46-  1s -88343.2542  2s -15856.2684  2p -13613.2811  3s  -3827.0299  3p  -3182.1873
       3d  -2527.3739  4s   -876.3961  4p   -663.7330  4d   -417.6188  4f   -145.2696
       5p    -87.0130  5p    -87.0130
```

A level's depth is the highest filled level less its own energy:

| Site | Shell | Depth in r²SCAN (eV) | Depth in LAK (eV) |
| --- | --- | --- | --- |
| O1 | 1s | 517.174 | 517.675 |
| Br1 | 3d | 68.026 | 70.769 |
| Br2 | 3d | 67.914 | 70.689 |
| Br3 | 3d | 67.916 | 70.686 |
| Br4 | 3d | 67.962 | 70.744 |
| Pb1 | 4f | 142.829 | 147.365 |
| Pb2 | 4f | 142.221 | 146.737 |
| Pb3 | 4f | 141.668 | 146.157 |

Its holes are made in a supercell of 92 atoms, in which a hole's images lie at least 14.8 Å away. The electron leaves the cell, whose charge a uniform background cancels.

The charge's images are screened by the electrons' permittivity, which r²SCAN gives, for independent particles and at zero frequency, as:

```
  frequency dependent      REAL DIELECTRIC FUNCTION (independent particle, no local field effects) density-density
     E(ev)        X           Y           Z          XY          YZ          ZX
  --------------------------------------------------------------------------------------------------------------
    0.000000    5.496123    5.496123    5.211610   -0.000284   -0.000000   -0.000000
```

With it, Ewald's sum for a point charge in this supercell gives 0.283 eV, which the images have taken off the hole's energy and is added back.

A hole in O1's 1s shell, on a 2×2×2 mesh. The settings with the hole are below, and then the last cycles without it and with it.

```
ENCUT = 450
LREAL = Auto
NBANDS = 274
ISMEAR = 0
SIGMA = 0.03
METAGGA = R2SCAN
ICORELEVEL = 2
CLNT = 1
CLN = 1
CLL = 0
CLZ = 1
NELECT = 520.0

       N       E                     dE             d eps       ncg     rms          rms(c)
DAV:  11    -0.276505844875E+04    0.29134E-04   -0.94781E-03  6180   0.198E-01    0.257E-01
DAV:  12    -0.276505836910E+04    0.79653E-04   -0.61929E-04  5880   0.608E-02
   1 F= -.27650584E+04 E0= -.27650584E+04  d E =-.104904E-21
the core state eigenenergies are
   1-  1s   -516.0551

       N       E                     dE             d eps       ncg     rms          rms(c)
DAV:  19    -0.289514945752E+04    0.77746E-03   -0.23056E-03  4935   0.990E-02    0.475E-01
DAV:  20    -0.289514941718E+04    0.40333E-04   -0.13251E-04  3240   0.209E-02
   1 F= -.28951494E+04 E0= -.28951494E+04  d E =-.488692E-19
```

VASP's list of core levels for the supercell without the hole has it at -516.0551 eV. So the hole adds (-2895.149) − (-2765.058) + (-516.055) + 0.283 = -645.863 eV to the level's depth.

A hole in Br1's 3d shell, on a 2×2×2 mesh. The settings with the hole are below, and then the last cycles without it and with it.

```
ENCUT = 450
LREAL = Auto
NBANDS = 274
ISMEAR = 0
SIGMA = 0.03
METAGGA = R2SCAN
ICORELEVEL = 2
CLNT = 2
CLN = 3
CLL = 2
CLZ = 1
NELECT = 520.0

       N       E                     dE             d eps       ncg     rms          rms(c)
DAV:  12    -0.276507637804E+04    0.10900E-03   -0.19022E-04  1504   0.437E-02    0.463E-02
DAV:  13    -0.276507639583E+04   -0.17789E-04   -0.45879E-04  1776   0.367E-02
   1 F= -.27650764E+04 E0= -.27650764E+04  d E =-.512740E-17
the core state eigenenergies are
  17-  1s -13385.1237  2s  -1750.6439  2p  -1547.6505  3s   -240.7957  3p   -175.4456
       3d    -66.8637

       N       E                     dE             d eps       ncg     rms          rms(c)
DAV:  15    -0.283291953758E+04    0.43720E-03   -0.50535E-03  2200   0.143E-01    0.211E-01
DAV:  16    -0.283291956382E+04   -0.26244E-04   -0.55345E-04  1968   0.446E-02
   1 F= -.28329196E+04 E0= -.28329196E+04  d E =-.537383E-17
```

VASP's list of core levels for the supercell without the hole has it at -66.8637 eV. So the hole adds (-2832.920) − (-2765.076) + (-66.864) + 0.283 = -134.424 eV to the level's depth.

A hole in Br2's 3d shell, on a 2×2×2 mesh. The settings with the hole are below, and then the last cycles without it and with it.

```
ENCUT = 450
LREAL = Auto
NBANDS = 274
ISMEAR = 0
SIGMA = 0.03
METAGGA = R2SCAN
ICORELEVEL = 2
CLNT = 2
CLN = 3
CLL = 2
CLZ = 1
NELECT = 520.0

       N       E                     dE             d eps       ncg     rms          rms(c)
DAV:  11    -0.276507662683E+04   -0.57553E-04   -0.10735E-03  4288   0.608E-02    0.534E-02
DAV:  12    -0.276507655329E+04    0.73539E-04   -0.11918E-04  2520   0.369E-02
   1 F= -.27650766E+04 E0= -.27650766E+04  d E =-.459169E-11
the core state eigenenergies are
  17-  1s -13385.0537  2s  -1750.5611  2p  -1547.5696  3s   -240.6865  3p   -175.3356
       3d    -66.7516

       N       E                     dE             d eps       ncg     rms          rms(c)
DAV:  15    -0.283298699453E+04   -0.84898E-04   -0.10924E-03  4344   0.578E-02    0.146E-01
DAV:  16    -0.283298702316E+04   -0.28627E-04   -0.42723E-04  4064   0.450E-02
   1 F= -.28329870E+04 E0= -.28329870E+04  d E =-.120711E-11
```

VASP's list of core levels for the supercell without the hole has it at -66.7516 eV. So the hole adds (-2832.987) − (-2765.077) + (-66.752) + 0.283 = -134.379 eV to the level's depth.

A hole in Br3's 3d shell, on a 2×2×2 mesh. The settings with the hole are below, and then the last cycles without it and with it.

```
ENCUT = 450
LREAL = Auto
NBANDS = 274
ISMEAR = 0
SIGMA = 0.03
METAGGA = R2SCAN
ICORELEVEL = 2
CLNT = 2
CLN = 3
CLL = 2
CLZ = 1
NELECT = 520.0

       N       E                     dE             d eps       ncg     rms          rms(c)
DAV:  11    -0.276507539808E+04   -0.51862E-04   -0.10829E-03  2144   0.612E-02    0.559E-02
DAV:  12    -0.276507534532E+04    0.52763E-04   -0.82120E-05  1248   0.311E-02
   1 F= -.27650753E+04 E0= -.27650753E+04  d E =-.302048E-17
the core state eigenenergies are
  17-  1s -13385.0811  2s  -1750.5826  2p  -1547.5919  3s   -240.6954  3p   -175.3440
       3d    -66.7592

       N       E                     dE             d eps       ncg     rms          rms(c)
DAV:  15    -0.283298128240E+04   -0.26243E-03   -0.23951E-03  2360   0.936E-02    0.333E-01
DAV:  16    -0.283298122030E+04    0.62106E-04   -0.45027E-04  2048   0.387E-02
   1 F= -.28329812E+04 E0= -.28329812E+04  d E =-.335334E-21
```

VASP's list of core levels for the supercell without the hole has it at -66.7592 eV. So the hole adds (-2832.981) − (-2765.075) + (-66.759) + 0.283 = -134.382 eV to the level's depth.

A hole in Pb1's 4f shell, on a 2×2×2 mesh. The settings with the hole are below, and then the last cycles without it and with it.

```
ENCUT = 450
LREAL = Auto
NBANDS = 280
ISMEAR = 0
SIGMA = 0.03
NELECT = 532.0
METAGGA = R2SCAN
ICORELEVEL = 2
CLNT = 3
CLN = 4
CLL = 3
CLZ = 1

       N       E                     dE             d eps       ncg     rms          rms(c)
DAV:  12    -0.276477714381E+04    0.20111E-03   -0.71807E-04  2344   0.734E-02    0.134E-01
DAV:  13    -0.276477715255E+04   -0.87456E-05   -0.20308E-04  1352   0.365E-02
   1 F= -.27647772E+04 E0= -.27647772E+04  d E =-.100985E-27
the core state eigenenergies are
  57-  1s -88309.4672  2s -15834.7227  2p -13589.4972  3s  -3817.6595  3p  -3172.2196
       3d  -2516.0715  4s   -872.3756  4p   -659.7775  4d   -413.5497  4f   -141.6783
       5p    -86.2486  5p    -86.2486

       N       E                     dE             d eps       ncg     rms          rms(c)
DAV:  14    -0.303491933945E+04    0.81157E-05   -0.14533E-03  2736   0.826E-02    0.769E-02
DAV:  15    -0.303491934734E+04   -0.78912E-05   -0.17390E-04  1440   0.404E-02
   1 F= -.30349193E+04 E0= -.30349193E+04  d E =-.190839E-42
```

VASP's list of core levels for the supercell without the hole has it at -141.6783 eV. So the hole adds (-3034.919) − (-2764.777) + (-141.678) + 0.283 = -411.537 eV to the level's depth.

A hole in Pb2's 4f shell, on a 2×2×2 mesh. The settings with the hole are below, and then the last cycles without it and with it.

```
ENCUT = 450
LREAL = Auto
NBANDS = 280
ISMEAR = 0
SIGMA = 0.03
NELECT = 532.0
METAGGA = R2SCAN
ICORELEVEL = 2
CLNT = 3
CLN = 4
CLL = 3
CLZ = 1

       N       E                     dE             d eps       ncg     rms          rms(c)
DAV:  11    -0.276475472253E+04   -0.17817E-03   -0.19843E-03  5176   0.917E-02    0.186E-01
DAV:  12    -0.276475470406E+04    0.18475E-04   -0.97167E-05  2592   0.451E-02
   1 F= -.27647547E+04 E0= -.27647547E+04  d E =-.452037E-34
the core state eigenenergies are
  57-  1s -88308.8317  2s -15834.0901  2p -13588.8642  3s  -3817.0318  3p  -3171.5920
       3d  -2515.4432  4s   -871.7555  4p   -659.1582  4d   -412.9312  4f   -141.0605
       5p    -85.6479  5p    -85.6479

       N       E                     dE             d eps       ncg     rms          rms(c)
DAV:  14    -0.303542117579E+04    0.15762E-04   -0.17074E-03  6480   0.106E-01    0.760E-02
DAV:  15    -0.303542120268E+04   -0.26896E-04   -0.30815E-04  3752   0.404E-02
   1 F= -.30354212E+04 E0= -.30354212E+04  d E =-.595155E-34
```

VASP's list of core levels for the supercell without the hole has it at -141.0605 eV. So the hole adds (-3035.421) − (-2764.755) + (-141.060) + 0.283 = -411.444 eV to the level's depth.

A hole in Pb3's 4f shell, on a 2×2×2 mesh. The settings with the hole are below, and then the last cycles without it and with it.

```
ENCUT = 450
LREAL = Auto
NBANDS = 280
ISMEAR = 0
SIGMA = 0.03
NELECT = 532.0
METAGGA = R2SCAN
ICORELEVEL = 2
CLNT = 3
CLN = 4
CLL = 3
CLZ = 1

       N       E                     dE             d eps       ncg     rms          rms(c)
DAV:  12    -0.276471063154E+04   -0.33459E-03   -0.19345E-03  6816   0.112E-01    0.303E-01
DAV:  13    -0.276471071854E+04   -0.86996E-04   -0.38855E-04  4064   0.453E-02
   1 F= -.27647107E+04 E0= -.27647107E+04  d E =-.803199E-36
the core state eigenenergies are
  57-  1s -88308.2553  2s -15833.5132  2p -13588.2871  3s  -3816.4599  3p  -3171.0202
       3d  -2514.8708  4s   -871.1902  4p   -658.5935  4d   -412.3668  4f   -140.4969
       5p    -85.0962  5p    -85.0962

       N       E                     dE             d eps       ncg     rms          rms(c)
DAV:  15    -0.303581600593E+04   -0.26175E-03   -0.19952E-03  4664   0.923E-02    0.244E-01
DAV:  16    -0.303581605715E+04   -0.51219E-04   -0.52128E-04  4432   0.538E-02
   1 F= -.30358161E+04 E0= -.30358161E+04  d E =-.524711E-31
```

VASP's list of core levels for the supercell without the hole has it at -140.4969 eV. So the hole adds (-3035.816) − (-2764.711) + (-140.497) + 0.283 = -411.319 eV to the level's depth.

| Site | Depth (eV) | Hole taken from | What it adds (eV) | Sum (eV) |
| --- | --- | --- | --- | --- |
| O1 | 517.174 | O1 | -645.863 | -128.689 |
| Br1 | 68.026 | Br1 | -134.424 | -66.398 |
| Br2 | 67.914 | Br2 | -134.379 | -66.464 |
| Br3 | 67.916 | Br3 | -134.382 | -66.466 |
| Br4 | 67.962 | Br1 | -134.424 | -66.461 |
| Pb1 | 142.829 | Pb1 | -411.537 | -268.708 |
| Pb2 | 142.221 | Pb2 | -411.444 | -269.223 |
| Pb3 | 141.668 | Pb3 | -411.319 | -269.651 |

### KPb2Br5, a competing phase

Within 0.02 Å its space group is P21/c, and its cell of 32 atoms has these vectors in Å, which fix x, y and z: a₁ = (0.0000, -8.3374, 0.0000); a₂ = (-9.2334, 0.0000, -0.0051); a₃ = (0.0065, 0.0000, -12.9957). Each atom's number in VASP's tables for this cell (a supercell has its own), its site and its fractional coordinates are:

(This output is printed above, under “Field gradients at the nuclei of K16CaPb11Br32O4, polymorph F1”.)

(This table is printed above, under “NMR shieldings of K16CaPb11Br32O4, polymorph F1”.)

The ground state in r²SCAN, on a 3×3×2 mesh, where the highest filled level is at 0.5723 and the lowest empty one at 4.1044 eV. Its core levels, by atom, are:

```
       N       E                     dE             d eps       ncg     rms          rms(c)
DAV:   9    -0.789562007769E+03    0.75164E-06   -0.49646E-06  1936   0.144E-02
   1 F= -.78956201E+03 E0= -.78956201E+03  d E =-.411645E-26

the core state eigenenergies are
   1-  1s  -3553.2034  2s   -357.6976  2p   -284.6526
   2-  1s  -3553.2034  2s   -357.6976  2p   -284.6526
   3-  1s  -3553.2034  2s   -357.6976  2p   -284.6526
   4-  1s  -3553.2034  2s   -357.6976  2p   -284.6526
   5-  1s -13385.7498  2s  -1751.2591  2p  -1548.2674  3s   -241.3861  3p   -176.0352
       3d    -67.4516
   6-  1s -13385.7658  2s  -1751.2706  2p  -1548.2794  3s   -241.3901  3p   -176.0389
       3d    -67.4546
   7-  1s -13385.7658  2s  -1751.2706  2p  -1548.2794  3s   -241.3901  3p   -176.0389
       3d    -67.4546
   8-  1s -13385.7658  2s  -1751.2706  2p  -1548.2794  3s   -241.3901  3p   -176.0389
       3d    -67.4546
   9-  1s -13385.7658  2s  -1751.2706  2p  -1548.2794  3s   -241.3901  3p   -176.0389
       3d    -67.4546
  10-  1s -13385.7498  2s  -1751.2591  2p  -1548.2674  3s   -241.3861  3p   -176.0352
       3d    -67.4516
  11-  1s -13385.7498  2s  -1751.2591  2p  -1548.2674  3s   -241.3861  3p   -176.0352
       3d    -67.4516
  12-  1s -13385.6161  2s  -1751.1263  2p  -1548.1344  3s   -241.2553  3p   -175.9044
       3d    -67.3209
  13-  1s -13385.7740  2s  -1751.2880  2p  -1548.2955  3s   -241.4262  3p   -176.0757
       3d    -67.4927
  14-  1s -13385.7740  2s  -1751.2880  2p  -1548.2955  3s   -241.4262  3p   -176.0757
       3d    -67.4927
  15-  1s -13385.7740  2s  -1751.2880  2p  -1548.2955  3s   -241.4262  3p   -176.0757
       3d    -67.4927
  16-  1s -13385.7740  2s  -1751.2880  2p  -1548.2955  3s   -241.4262  3p   -176.0757
       3d    -67.4927
  17-  1s -13385.6161  2s  -1751.1263  2p  -1548.1344  3s   -241.2553  3p   -175.9044
       3d    -67.3209
  18-  1s -13385.6161  2s  -1751.1263  2p  -1548.1344  3s   -241.2553  3p   -175.9044
       3d    -67.3209
  19-  1s -13385.5425  2s  -1751.0532  2p  -1548.0612  3s   -241.1831  3p   -175.8323
       3d    -67.2489
  20-  1s -13385.6161  2s  -1751.1263  2p  -1548.1344  3s   -241.2553  3p   -175.9044
       3d    -67.3209
  21-  1s -13385.5425  2s  -1751.0532  2p  -1548.0612  3s   -241.1831  3p   -175.8323
       3d    -67.2489
  22-  1s -13385.5425  2s  -1751.0532  2p  -1548.0612  3s   -241.1831  3p   -175.8323
       3d    -67.2489
  23-  1s -13385.5425  2s  -1751.0532  2p  -1548.0612  3s   -241.1831  3p   -175.8323
       3d    -67.2489
  24-  1s -13385.7498  2s  -1751.2591  2p  -1548.2674  3s   -241.3861  3p   -176.0352
       3d    -67.4516
  25-  1s -88309.9582  2s -15835.2108  2p -13589.9856  3s  -3818.1432  3p  -3172.7032
       3d  -2516.5555  4s   -872.8540  4p   -660.2555  4d   -414.0273  4f   -142.1554
       5p    -86.7223  5p    -86.7223
  26-  1s -88309.6132  2s -15834.8711  2p -13589.6457  3s  -3817.8065  3p  -3172.3667
       3d  -2516.2187  4s   -872.5220  4p   -659.9240  4d   -413.6964  4f   -141.8250
       5p    -86.4015  5p    -86.4015
  27-  1s -88309.6132  2s -15834.8711  2p -13589.6457  3s  -3817.8065  3p  -3172.3667
       3d  -2516.2187  4s   -872.5220  4p   -659.9240  4d   -413.6964  4f   -141.8250
       5p    -86.4015  5p    -86.4015
  28-  1s -88309.6132  2s -15834.8711  2p -13589.6457  3s  -3817.8065  3p  -3172.3667
       3d  -2516.2187  4s   -872.5220  4p   -659.9240  4d   -413.6964  4f   -141.8250
       5p    -86.4015  5p    -86.4015
  29-  1s -88309.6132  2s -15834.8711  2p -13589.6457  3s  -3817.8065  3p  -3172.3667
       3d  -2516.2187  4s   -872.5220  4p   -659.9240  4d   -413.6964  4f   -141.8250
       5p    -86.4015  5p    -86.4015
  30-  1s -88309.9582  2s -15835.2108  2p -13589.9856  3s  -3818.1432  3p  -3172.7032
       3d  -2516.5555  4s   -872.8540  4p   -660.2555  4d   -414.0273  4f   -142.1554
       5p    -86.7223  5p    -86.7223
  31-  1s -88309.9582  2s -15835.2108  2p -13589.9856  3s  -3818.1432  3p  -3172.7032
       3d  -2516.5555  4s   -872.8540  4p   -660.2555  4d   -414.0273  4f   -142.1554
       5p    -86.7223  5p    -86.7223
  32-  1s -88309.9582  2s -15835.2108  2p -13589.9856  3s  -3818.1432  3p  -3172.7032
       3d  -2516.5555  4s   -872.8540  4p   -660.2555  4d   -414.0273  4f   -142.1554
       5p    -86.7223  5p    -86.7223
```

The ground state in LAK, on a 3×3×2 mesh, where the highest filled level is at 0.6539 and the lowest empty one at 4.4083 eV. Its core levels, by atom, are:

```
       N       E                     dE             d eps       ncg     rms          rms(c)
DAV:   9     0.740465402803E+03   -0.34212E-06   -0.17130E-05  2296   0.277E-02
   1 F= 0.74046540E+03 E0= 0.74046540E+03  d E =-.465728E-21

the core state eigenenergies are
   1-  1s  -3559.1523  2s   -360.6016  2p   -287.5989
   2-  1s  -3559.1523  2s   -360.6016  2p   -287.5989
   3-  1s  -3559.1523  2s   -360.6016  2p   -287.5989
   4-  1s  -3559.1523  2s   -360.6016  2p   -287.5989
   5-  1s -13400.6736  2s  -1758.9310  2p  -1556.7764  3s   -245.0281  3p   -179.3937
       3d    -70.1126
   6-  1s -13400.7042  2s  -1758.9565  2p  -1556.8025  3s   -245.0449  3p   -179.4103
       3d    -70.1286
   7-  1s -13400.7042  2s  -1758.9565  2p  -1556.8025  3s   -245.0449  3p   -179.4103
       3d    -70.1286
   8-  1s -13400.7042  2s  -1758.9565  2p  -1556.8025  3s   -245.0449  3p   -179.4103
       3d    -70.1286
   9-  1s -13400.7042  2s  -1758.9565  2p  -1556.8025  3s   -245.0449  3p   -179.4103
       3d    -70.1286
  10-  1s -13400.6736  2s  -1758.9310  2p  -1556.7764  3s   -245.0281  3p   -179.3937
       3d    -70.1126
  11-  1s -13400.6736  2s  -1758.9310  2p  -1556.7764  3s   -245.0281  3p   -179.3937
       3d    -70.1126
  12-  1s -13400.5216  2s  -1758.7798  2p  -1556.6250  3s   -244.8788  3p   -179.2444
       3d    -69.9635
  13-  1s -13400.6562  2s  -1758.9225  2p  -1556.7666  3s   -245.0383  3p   -179.4046
       3d    -70.1253
  14-  1s -13400.6562  2s  -1758.9225  2p  -1556.7666  3s   -245.0383  3p   -179.4046
       3d    -70.1253
  15-  1s -13400.6562  2s  -1758.9225  2p  -1556.7666  3s   -245.0383  3p   -179.4046
       3d    -70.1253
  16-  1s -13400.6562  2s  -1758.9225  2p  -1556.7666  3s   -245.0383  3p   -179.4046
       3d    -70.1253
  17-  1s -13400.5216  2s  -1758.7798  2p  -1556.6250  3s   -244.8788  3p   -179.2444
       3d    -69.9635
  18-  1s -13400.5216  2s  -1758.7798  2p  -1556.6250  3s   -244.8788  3p   -179.2444
       3d    -69.9635
  19-  1s -13400.4726  2s  -1758.7294  2p  -1556.5748  3s   -244.8260  3p   -179.1917
       3d    -69.9107
  20-  1s -13400.5216  2s  -1758.7798  2p  -1556.6250  3s   -244.8788  3p   -179.2444
       3d    -69.9635
  21-  1s -13400.4726  2s  -1758.7294  2p  -1556.5748  3s   -244.8260  3p   -179.1917
       3d    -69.9107
  22-  1s -13400.4726  2s  -1758.7294  2p  -1556.5748  3s   -244.8260  3p   -179.1917
       3d    -69.9107
  23-  1s -13400.4726  2s  -1758.7294  2p  -1556.5748  3s   -244.8260  3p   -179.1917
       3d    -69.9107
  24-  1s -13400.6736  2s  -1758.9310  2p  -1556.7764  3s   -245.0281  3p   -179.3937
       3d    -70.1126
  25-  1s -88344.6151  2s -15857.6270  2p -13614.6408  3s  -3828.3729  3p  -3183.5300
       3d  -2528.7186  4s   -877.7172  4p   -665.0525  4d   -418.9369  4f   -146.5846
       5p    -88.2763  5p    -88.2763
  26-  1s -88344.2522  2s -15857.2699  2p -13614.2834  3s  -3828.0185  3p  -3183.1756
       3d  -2528.3640  4s   -877.3670  4p   -664.7030  4d   -418.5880  4f   -146.2361
       5p    -87.9389  5p    -87.9389
  27-  1s -88344.2522  2s -15857.2699  2p -13614.2834  3s  -3828.0185  3p  -3183.1756
       3d  -2528.3640  4s   -877.3670  4p   -664.7030  4d   -418.5880  4f   -146.2361
       5p    -87.9389  5p    -87.9389
  28-  1s -88344.2522  2s -15857.2699  2p -13614.2834  3s  -3828.0185  3p  -3183.1756
       3d  -2528.3640  4s   -877.3670  4p   -664.7030  4d   -418.5880  4f   -146.2361
       5p    -87.9389  5p    -87.9389
  29-  1s -88344.2522  2s -15857.2699  2p -13614.2834  3s  -3828.0185  3p  -3183.1756
       3d  -2528.3640  4s   -877.3670  4p   -664.7030  4d   -418.5880  4f   -146.2361
       5p    -87.9389  5p    -87.9389
  30-  1s -88344.6151  2s -15857.6270  2p -13614.6408  3s  -3828.3729  3p  -3183.5300
       3d  -2528.7186  4s   -877.7172  4p   -665.0525  4d   -418.9369  4f   -146.5846
       5p    -88.2763  5p    -88.2763
  31-  1s -88344.6151  2s -15857.6270  2p -13614.6408  3s  -3828.3729  3p  -3183.5300
       3d  -2528.7186  4s   -877.7172  4p   -665.0525  4d   -418.9369  4f   -146.5846
       5p    -88.2763  5p    -88.2763
  32-  1s -88344.6151  2s -15857.6270  2p -13614.6408  3s  -3828.3729  3p  -3183.5300
       3d  -2528.7186  4s   -877.7172  4p   -665.0525  4d   -418.9369  4f   -146.5846
       5p    -88.2763  5p    -88.2763
```

A level's depth is the highest filled level less its own energy:

| Site | Shell | Depth in r²SCAN (eV) | Depth in LAK (eV) |
| --- | --- | --- | --- |
| K1 | 2p | 285.225 | 288.253 |
| Br1 | 3d | 68.024 | 70.766 |
| Br2 | 3d | 68.027 | 70.782 |
| Br3 | 3d | 67.893 | 70.617 |
| Br4 | 3d | 68.065 | 70.779 |
| Br5 | 3d | 67.821 | 70.565 |
| Pb1 | 4f | 142.728 | 147.238 |
| Pb2 | 4f | 142.397 | 146.890 |

Its holes are made in a supercell of 64 atoms, in which a hole's images lie at least 12.4 Å away. The electron leaves the cell, whose charge a uniform background cancels.

The charge's images are screened by the electrons' permittivity, which r²SCAN gives, for independent particles and at zero frequency, as:

```
  frequency dependent      REAL DIELECTRIC FUNCTION (independent particle, no local field effects) density-density
     E(ev)        X           Y           Z          XY          YZ          ZX
  --------------------------------------------------------------------------------------------------------------
    0.000000    4.886994    4.781083    4.867463    0.000000    0.000000    0.027349
```

With it, Ewald's sum for a point charge in this supercell gives 0.337 eV, which the images have taken off the hole's energy and is added back.

A hole in K1's 2p shell, on a 2×2×2 mesh. The settings with the hole are below, and then the last cycles without it and with it.

```
ENCUT = 450
LREAL = Auto
NBANDS = 211
ISMEAR = 0
SIGMA = 0.03
NELECT = 402.0
METAGGA = R2SCAN
ICORELEVEL = 2
CLNT = 1
CLN = 2
CLL = 1
CLZ = 1

       N       E                     dE             d eps       ncg     rms          rms(c)
DAV:   8    -0.156640994171E+04    0.13239E-03   -0.11606E-03  4224   0.725E-02    0.481E-02
DAV:   9    -0.156640999392E+04   -0.52204E-04   -0.39188E-04  3184   0.422E-02
   1 F= -.15664100E+04 E0= -.15664100E+04  d E =-.142582E-24
the core state eigenenergies are
   1-  1s  -3553.4664  2s   -357.9678  2p   -284.9221

       N       E                     dE             d eps       ncg     rms          rms(c)
DAV:  18    -0.170459021926E+04    0.32550E-03   -0.47255E-04  3576   0.722E-02    0.125E-01
DAV:  19    -0.170459020426E+04    0.14996E-04   -0.40071E-04  3180   0.346E-02
   1 F= -.17045902E+04 E0= -.17045902E+04  d E =-.336341E-12
```

VASP's list of core levels for the supercell without the hole has it at -284.9221 eV. So the hole adds (-1704.590) − (-1566.410) + (-284.922) + 0.337 = -422.765 eV to the level's depth.

A hole in Br1's 3d shell, on a 2×2×2 mesh. The settings with the hole are below, and then the last cycles without it and with it.

```
ENCUT = 450
LREAL = Auto
NBANDS = 210
ISMEAR = 0
SIGMA = 0.03
METAGGA = R2SCAN
ICORELEVEL = 2
CLNT = 2
CLN = 3
CLL = 2
CLZ = 1
NELECT = 400.0

       N       E                     dE             d eps       ncg     rms          rms(c)
DAV:   8    -0.156391979253E+04    0.57119E-04   -0.71015E-04  3440   0.421E-02    0.102E-01
DAV:   9    -0.156391979671E+04   -0.41833E-05   -0.10516E-04  2040   0.197E-02
   1 F= -.15639198E+04 E0= -.15639198E+04  d E =-.171450E-13
the core state eigenenergies are
   9-  1s -13386.1117  2s  -1751.6201  2p  -1548.6285  3s   -241.7453  3p   -176.3943
       3d    -67.8106

       N       E                     dE             d eps       ncg     rms          rms(c)
DAV:  28    -0.163071064213E+04    0.50606E-03   -0.91147E-04  3464   0.485E-02    0.309E-01
DAV:  29    -0.163071061605E+04    0.26075E-04   -0.28592E-05  1896   0.992E-03
   1 F= -.16307106E+04 E0= -.16307106E+04  d E =-.230089E-11
```

VASP's list of core levels for the supercell without the hole has it at -67.8106 eV. So the hole adds (-1630.711) − (-1563.920) + (-67.811) + 0.337 = -134.264 eV to the level's depth.

A hole in Br2's 3d shell, on a 2×2×2 mesh. The settings with the hole are below, and then the last cycles without it and with it.

```
ENCUT = 450
LREAL = Auto
NBANDS = 210
ISMEAR = 0
SIGMA = 0.03
METAGGA = R2SCAN
ICORELEVEL = 2
CLNT = 2
CLN = 3
CLL = 2
CLZ = 1
NELECT = 400.0

       N       E                     dE             d eps       ncg     rms          rms(c)
DAV:   8    -0.156391950220E+04    0.61561E-04   -0.73702E-04  3432   0.430E-02    0.103E-01
DAV:   9    -0.156391950668E+04   -0.44842E-05   -0.10992E-04  2064   0.200E-02
   1 F= -.15639195E+04 E0= -.15639195E+04  d E =-.495086E-13
the core state eigenenergies are
   9-  1s -13386.1269  2s  -1751.6308  2p  -1548.6398  3s   -241.7484  3p   -176.3972
       3d    -67.8127

       N       E                     dE             d eps       ncg     rms          rms(c)
DAV:  16    -0.163073918873E+04   -0.89984E-02   -0.77997E-03  4176   0.149E-01    0.193E+00
DAV:  17    -0.163073917496E+04    0.13774E-04   -0.57079E-04  3160   0.455E-02
   1 F= -.16307392E+04 E0= -.16307392E+04  d E =-.938998E-16
```

VASP's list of core levels for the supercell without the hole has it at -67.8127 eV. So the hole adds (-1630.739) − (-1563.920) + (-67.813) + 0.337 = -134.295 eV to the level's depth.

A hole in Br4's 3d shell, on a 2×2×2 mesh. The settings with the hole are below, and then the last cycles without it and with it.

```
ENCUT = 450
LREAL = Auto
NBANDS = 210
ISMEAR = 0
SIGMA = 0.03
METAGGA = R2SCAN
ICORELEVEL = 2
CLNT = 2
CLN = 3
CLL = 2
CLZ = 1
NELECT = 400.0

       N       E                     dE             d eps       ncg     rms          rms(c)
DAV:   8    -0.156391882859E+04    0.56757E-04   -0.72307E-04  3432   0.427E-02    0.100E-01
DAV:   9    -0.156391883391E+04   -0.53262E-05   -0.10853E-04  2064   0.200E-02
   1 F= -.15639188E+04 E0= -.15639188E+04  d E =-.126489E-13
the core state eigenenergies are
   9-  1s -13386.1355  2s  -1751.6479  2p  -1548.6557  3s   -241.7833  3p   -176.4327
       3d    -67.8495

       N       E                     dE             d eps       ncg     rms          rms(c)
DAV:  33    -0.163080276061E+04    0.12361E-03   -0.17231E-05  1984   0.192E-02    0.324E-01
DAV:  34    -0.163080269899E+04    0.61627E-04   -0.79570E-05  2112   0.244E-02
   1 F= -.16308027E+04 E0= -.16308027E+04  d E =-.527181E-23
```

VASP's list of core levels for the supercell without the hole has it at -67.8495 eV. So the hole adds (-1630.803) − (-1563.919) + (-67.850) + 0.337 = -134.396 eV to the level's depth.

A hole in Br5's 3d shell, on a 2×2×2 mesh. The settings with the hole are below, and then the last cycles without it and with it.

```
ENCUT = 450
LREAL = Auto
NBANDS = 210
ISMEAR = 0
SIGMA = 0.03
METAGGA = R2SCAN
ICORELEVEL = 2
CLNT = 2
CLN = 3
CLL = 2
CLZ = 1
NELECT = 400.0

       N       E                     dE             d eps       ncg     rms          rms(c)
DAV:   8    -0.156391871584E+04    0.62245E-04   -0.72674E-04  3416   0.428E-02    0.101E-01
DAV:   9    -0.156391872090E+04   -0.50538E-05   -0.11180E-04  2064   0.201E-02
   1 F= -.15639187E+04 E0= -.15639187E+04  d E =-.248144E-13
the core state eigenenergies are
   9-  1s -13385.9015  2s  -1751.4114  2p  -1548.4195  3s   -241.5397  3p   -176.1888
       3d    -67.6053

       N       E                     dE             d eps       ncg     rms          rms(c)
DAV:  44    -0.163085733362E+04    0.12159E-03   -0.14268E-04  2064   0.202E-02    0.336E-01
DAV:  45    -0.163085733665E+04   -0.30325E-05   -0.23020E-05  1808   0.928E-03
   1 F= -.16308573E+04 E0= -.16308573E+04  d E =-.686583E-11
```

VASP's list of core levels for the supercell without the hole has it at -67.6053 eV. So the hole adds (-1630.857) − (-1563.919) + (-67.605) + 0.337 = -134.207 eV to the level's depth.

A hole in Pb1's 4f shell, on a 2×2×2 mesh. The settings with the hole are below, and then the last cycles without it and with it.

```
ENCUT = 450
LREAL = Auto
NBANDS = 216
ISMEAR = 0
SIGMA = 0.03
NELECT = 412.0
METAGGA = R2SCAN
ICORELEVEL = 2
CLNT = 3
CLN = 4
CLL = 3
CLZ = 1

       N       E                     dE             d eps       ncg     rms          rms(c)
DAV:   9    -0.156360845693E+04   -0.33415E-04   -0.72753E-04  3784   0.552E-02    0.325E-02
DAV:  10    -0.156360845009E+04    0.68378E-05   -0.91465E-05  2112   0.352E-02
   1 F= -.15636085E+04 E0= -.15636085E+04  d E =-.576944E-71
the core state eigenenergies are
  49-  1s -88310.3119  2s -15835.5670  2p -13590.3416  3s  -3818.5029  3p  -3173.0630
       3d  -2516.9148  4s   -873.2190  4p   -660.6210  4d   -414.3933  4f   -142.5218
       5p    -87.0961  5p    -87.0961

       N       E                     dE             d eps       ncg     rms          rms(c)
DAV:  12    -0.183287630694E+04    0.43021E-04   -0.15957E-03  4792   0.124E-01    0.997E-02
DAV:  13    -0.183287633701E+04   -0.30072E-04   -0.53711E-04  3624   0.558E-02
   1 F= -.18328763E+04 E0= -.18328763E+04  d E =-.192231-110
```

VASP's list of core levels for the supercell without the hole has it at -142.5218 eV. So the hole adds (-1832.876) − (-1563.608) + (-142.522) + 0.337 = -411.452 eV to the level's depth.

A hole in Pb2's 4f shell, on a 2×2×2 mesh. The settings with the hole are below, and then the last cycles without it and with it.

```
ENCUT = 450
LREAL = Auto
NBANDS = 216
ISMEAR = 0
SIGMA = 0.03
NELECT = 412.0
METAGGA = R2SCAN
ICORELEVEL = 2
CLNT = 3
CLN = 4
CLL = 3
CLZ = 1

       N       E                     dE             d eps       ncg     rms          rms(c)
DAV:   9    -0.156359810480E+04   -0.34030E-04   -0.69724E-04  3808   0.547E-02    0.321E-02
DAV:  10    -0.156359810028E+04    0.45139E-05   -0.82939E-05  2104   0.339E-02
   1 F= -.15635981E+04 E0= -.15635981E+04  d E =-.302176E-72
the core state eigenenergies are
  49-  1s -88309.9688  2s -15835.2291  2p -13590.0035  3s  -3818.1680  3p  -3172.7282
       3d  -2516.5798  4s   -872.8887  4p   -660.2912  4d   -414.0641  4f   -142.1931
       5p    -86.7769  5p    -86.7769

       N       E                     dE             d eps       ncg     rms          rms(c)
DAV:  13    -0.183319551764E+04    0.40706E-05   -0.83174E-04  3528   0.795E-02    0.817E-02
DAV:  14    -0.183319554530E+04   -0.27659E-04   -0.44089E-04  3568   0.464E-02
   1 F= -.18331955E+04 E0= -.18331955E+04  d E =-.639436-120
```

VASP's list of core levels for the supercell without the hole has it at -142.1931 eV. So the hole adds (-1833.196) − (-1563.598) + (-142.193) + 0.337 = -411.453 eV to the level's depth.

| Site | Depth (eV) | Hole taken from | What it adds (eV) | Sum (eV) |
| --- | --- | --- | --- | --- |
| K1 | 285.225 | K1 | -422.765 | -137.540 |
| Br1 | 68.024 | Br1 | -134.264 | -66.240 |
| Br2 | 68.027 | Br2 | -134.295 | -66.268 |
| Br3 | 67.893 | Br1 | -134.264 | -66.371 |
| Br4 | 68.065 | Br4 | -134.396 | -66.331 |
| Br5 | 67.821 | Br5 | -134.207 | -66.385 |
| Pb1 | 142.728 | Pb1 | -411.452 | -268.725 |
| Pb2 | 142.397 | Pb2 | -411.453 | -269.056 |

### K2CaBr4, a competing phase

Within 0.02 Å its space group is Pbam, and its cell of 14 atoms has these vectors in Å, which fix x, y and z: a₁ = (0.0000, 0.0000, 4.4419); a₂ = (8.0788, 0.0000, 0.0000); a₃ = (0.0000, 13.1097, 0.0000). Each atom's number in VASP's tables for this cell (a supercell has its own), its site and its fractional coordinates are:

(This output is printed above, under “NMR shieldings of K16CaPb11Br32O4, polymorph F1”.)

(This table is printed above, under “NMR shieldings of K16CaPb11Br32O4, polymorph F1”.)

The ground state in r²SCAN, on a 5×3×2 mesh, where the highest filled level is at -0.3561 and the lowest empty one at 4.6993 eV. Its core levels, by atom, are:

```
       N       E                     dE             d eps       ncg     rms          rms(c)
DAV:   8    -0.193955626153E+03   -0.38713E-06   -0.67709E-06  1584   0.179E-02
   1 F= -.19395563E+03 E0= -.19395563E+03  d E =-.255973E-39

the core state eigenenergies are
   1-  1s  -3553.3141  2s   -357.8193  2p   -284.7732
   2-  1s  -3553.3141  2s   -357.8193  2p   -284.7732
   3-  1s  -3553.3141  2s   -357.8193  2p   -284.7732
   4-  1s  -3553.3141  2s   -357.8193  2p   -284.7732
   5-  1s  -3982.2944  2s   -418.9958  2p   -339.7429
   6-  1s  -3982.2944  2s   -418.9958  2p   -339.7429
   7-  1s -13385.6746  2s  -1751.1969  2p  -1548.2033  3s   -241.3426  3p   -175.9922
       3d    -67.4106
   8-  1s -13385.6746  2s  -1751.1969  2p  -1548.2033  3s   -241.3426  3p   -175.9922
       3d    -67.4106
   9-  1s -13385.6746  2s  -1751.1969  2p  -1548.2033  3s   -241.3426  3p   -175.9922
       3d    -67.4106
  10-  1s -13385.6746  2s  -1751.1969  2p  -1548.2033  3s   -241.3426  3p   -175.9922
       3d    -67.4106
  11-  1s -13385.9057  2s  -1751.4177  2p  -1548.4256  3s   -241.5459  3p   -176.1949
       3d    -67.6118
  12-  1s -13385.9057  2s  -1751.4177  2p  -1548.4256  3s   -241.5459  3p   -176.1949
       3d    -67.6118
  13-  1s -13385.9057  2s  -1751.4177  2p  -1548.4256  3s   -241.5459  3p   -176.1949
       3d    -67.6118
  14-  1s -13385.9057  2s  -1751.4177  2p  -1548.4256  3s   -241.5459  3p   -176.1949
       3d    -67.6118
```

The ground state in LAK, on a 5×3×2 mesh, where the highest filled level is at -0.3682 and the lowest empty one at 4.5701 eV. Its core levels, by atom, are:

```
       N       E                     dE             d eps       ncg     rms          rms(c)
DAV:   8     0.103628925644E+03   -0.14906E-05   -0.19324E-05  2024   0.281E-02
   1 F= 0.10362893E+03 E0= 0.10362893E+03  d E =-.426352E-41

the core state eigenenergies are
   1-  1s  -3559.3299  2s   -360.7907  2p   -287.7868
   2-  1s  -3559.3299  2s   -360.7907  2p   -287.7868
   3-  1s  -3559.3299  2s   -360.7907  2p   -287.7868
   4-  1s  -3559.3299  2s   -360.7907  2p   -287.7868
   5-  1s  -3989.1377  2s   -422.2985  2p   -343.1943
   6-  1s  -3989.1377  2s   -422.2985  2p   -343.1943
   7-  1s -13400.7893  2s  -1759.0489  2p  -1556.8941  3s   -245.1462  3p   -179.5114
       3d    -70.2307
   8-  1s -13400.7893  2s  -1759.0489  2p  -1556.8941  3s   -245.1462  3p   -179.5114
       3d    -70.2307
   9-  1s -13400.7893  2s  -1759.0489  2p  -1556.8941  3s   -245.1462  3p   -179.5114
       3d    -70.2307
  10-  1s -13400.7893  2s  -1759.0489  2p  -1556.8941  3s   -245.1462  3p   -179.5114
       3d    -70.2307
  11-  1s -13401.0275  2s  -1759.2779  2p  -1557.1243  3s   -245.3594  3p   -179.7241
       3d    -70.4420
  12-  1s -13401.0275  2s  -1759.2779  2p  -1557.1243  3s   -245.3594  3p   -179.7241
       3d    -70.4420
  13-  1s -13401.0275  2s  -1759.2779  2p  -1557.1243  3s   -245.3594  3p   -179.7241
       3d    -70.4420
  14-  1s -13401.0275  2s  -1759.2779  2p  -1557.1243  3s   -245.3594  3p   -179.7241
       3d    -70.4420
```

A level's depth is the highest filled level less its own energy:

| Site | Shell | Depth in r²SCAN (eV) | Depth in LAK (eV) |
| --- | --- | --- | --- |
| K1 | 2p | 284.417 | 287.419 |
| Ca1 | 2p | 339.387 | 342.826 |
| Br1 | 3d | 67.055 | 69.862 |
| Br2 | 3d | 67.256 | 70.074 |

Its holes are made in a supercell of 56 atoms, in which a hole's images lie at least 12.0 Å away. The electron leaves the cell, whose charge a uniform background cancels.

The charge's images are screened by the electrons' permittivity, which r²SCAN gives, for independent particles and at zero frequency, as:

```
  frequency dependent      REAL DIELECTRIC FUNCTION (independent particle, no local field effects) density-density
     E(ev)        X           Y           Z          XY          YZ          ZX
  --------------------------------------------------------------------------------------------------------------
    0.000000    2.920036    2.926853    2.936643    0.000000    0.000000    0.000000
```

With it, Ewald's sum for a point charge in this supercell gives 0.566 eV, which the images have taken off the hole's energy and is added back.

A hole in K1's 2p shell, on a 2×2×2 mesh. The settings with the hole are below, and then the last cycles without it and with it.

```
ENCUT = 450
LREAL = Auto
NBANDS = 210
ISMEAR = 0
SIGMA = 0.03
NELECT = 402.0
METAGGA = R2SCAN
ICORELEVEL = 2
CLNT = 1
CLN = 2
CLL = 1
CLZ = 1

       N       E                     dE             d eps       ncg     rms          rms(c)
DAV:   7    -0.698359389183E+03    0.15049E-03   -0.14599E-03  4296   0.129E-01    0.542E-02
DAV:   8    -0.698359388865E+03    0.31723E-06   -0.18968E-04  2632   0.545E-02
   1 F= -.69835939E+03 E0= -.69835939E+03  d E =-.627501E-20
the core state eigenenergies are
   1-  1s  -3554.8059  2s   -359.3182  2p   -286.2713

       N       E                     dE             d eps       ncg     rms          rms(c)
DAV:  16    -0.835146141355E+03   -0.58867E-04   -0.10364E-03  3968   0.626E-02    0.935E-02
DAV:  17    -0.835146097635E+03    0.43720E-04   -0.32582E-05  1976   0.229E-02
   1 F= -.83514610E+03 E0= -.83514610E+03  d E =-.548598E-22
```

VASP's list of core levels for the supercell without the hole has it at -286.2713 eV. So the hole adds (-835.146) − (-698.359) + (-286.271) + 0.566 = -422.492 eV to the level's depth.

A hole in Ca1's 2p shell, on a 2×2×2 mesh. The settings with the hole are below, and then the last cycles without it and with it.

```
ENCUT = 450
LREAL = Auto
NBANDS = 210
ISMEAR = 0
SIGMA = 0.03
NELECT = 402.0
METAGGA = R2SCAN
ICORELEVEL = 2
CLNT = 2
CLN = 2
CLL = 1
CLZ = 1

       N       E                     dE             d eps       ncg     rms          rms(c)
DAV:   6    -0.700799841136E+03   -0.16362E-03   -0.76879E-04  4560   0.876E-02    0.132E-01
DAV:   7    -0.700799870067E+03   -0.28931E-04   -0.55681E-05  1984   0.357E-02
   1 F= -.70079987E+03 E0= -.70079987E+03  d E =-.128121E-38
the core state eigenenergies are
  17-  1s  -3983.8249  2s   -420.5470  2p   -341.2919

       N       E                     dE             d eps       ncg     rms          rms(c)
DAV:  16    -0.866391535634E+03    0.60732E-04   -0.26239E-04  2832   0.420E-02    0.187E-01
DAV:  17    -0.866391483842E+03    0.51792E-04   -0.11944E-04  2288   0.358E-02
   1 F= -.86639148E+03 E0= -.86639148E+03  d E =-.280063E-44
```

VASP's list of core levels for the supercell without the hole has it at -341.2919 eV. So the hole adds (-866.391) − (-700.800) + (-341.292) + 0.566 = -506.318 eV to the level's depth.

A hole in Br1's 3d shell, on a 2×2×2 mesh. The settings with the hole are below, and then the last cycles without it and with it.

```
ENCUT = 450
LREAL = Auto
NBANDS = 209
ISMEAR = 0
SIGMA = 0.03
METAGGA = R2SCAN
ICORELEVEL = 2
CLNT = 3
CLN = 3
CLL = 2
CLZ = 1
NELECT = 400.0

       N       E                     dE             d eps       ncg     rms          rms(c)
DAV:   7    -0.695853970886E+03   -0.71850E-04   -0.76673E-05  1992   0.326E-02    0.176E-02
DAV:   8    -0.695853965482E+03    0.54045E-05   -0.39169E-05  1984   0.268E-02
   1 F= -.69585397E+03 E0= -.69585397E+03  d E =-.117232E-10
the core state eigenenergies are
  25-  1s -13387.2687  2s  -1752.7913  2p  -1549.7977  3s   -242.9377  3p   -177.5873
       3d    -69.0058

       N       E                     dE             d eps       ncg     rms          rms(c)
DAV:  14    -0.760840517203E+03    0.16933E-03   -0.11560E-03  3608   0.979E-02    0.396E-02
DAV:  15    -0.760840519555E+03   -0.23521E-05   -0.29792E-04  3184   0.459E-02
   1 F= -.76084052E+03 E0= -.76084052E+03  d E =-.174852E-16
```

VASP's list of core levels for the supercell without the hole has it at -69.0058 eV. So the hole adds (-760.841) − (-695.854) + (-69.006) + 0.566 = -133.427 eV to the level's depth.

A hole in Br2's 3d shell, on a 2×2×2 mesh. The settings with the hole are below, and then the last cycles without it and with it.

```
ENCUT = 450
LREAL = Auto
NBANDS = 209
ISMEAR = 0
SIGMA = 0.03
METAGGA = R2SCAN
ICORELEVEL = 2
CLNT = 3
CLN = 3
CLL = 2
CLZ = 1
NELECT = 400.0

       N       E                     dE             d eps       ncg     rms          rms(c)
DAV:   7    -0.695853763832E+03   -0.72370E-04   -0.83109E-05  1992   0.335E-02    0.173E-02
DAV:   8    -0.695853759977E+03    0.38549E-05   -0.41301E-05  1968   0.273E-02
   1 F= -.69585376E+03 E0= -.69585376E+03  d E =-.971868E-11
the core state eigenenergies are
  25-  1s -13387.5043  2s  -1753.0165  2p  -1550.0243  3s   -243.1449  3p   -177.7939
       3d    -69.2108

       N       E                     dE             d eps       ncg     rms          rms(c)
DAV:  14    -0.760680530001E+03    0.13146E-04   -0.77657E-04  3928   0.101E-01    0.374E-02
DAV:  15    -0.760680582704E+03   -0.52703E-04   -0.37200E-04  3304   0.471E-02
   1 F= -.76068058E+03 E0= -.76068058E+03  d E =-.441140E-13
```

VASP's list of core levels for the supercell without the hole has it at -69.2108 eV. So the hole adds (-760.681) − (-695.854) + (-69.211) + 0.566 = -133.472 eV to the level's depth.

| Site | Depth (eV) | Hole taken from | What it adds (eV) | Sum (eV) |
| --- | --- | --- | --- | --- |
| K1 | 284.417 | K1 | -422.492 | -138.075 |
| Ca1 | 339.387 | Ca1 | -506.318 | -166.931 |
| Br1 | 67.055 | Br1 | -133.427 | -66.372 |
| Br2 | 67.256 | Br2 | -133.472 | -66.216 |

### Shifts

The mean of O's sums in Pb9Br10O4, weighted by atoms, is -128.689 eV. So O1's line lies at -128.431 − (-128.689) = +0.26 eV from it. The column without the hole is the same difference of the depths alone, and the error bar is how much that changes in LAK.

| Element | Reference | Mean of its sums (eV) |
| --- | --- | --- |
| O | Pb9Br10O4 | -128.689 |
| K | KBr | -138.219 |
| Ca | K2CaBr4 | -166.931 |
| Br | KBr | -66.551 |
| Pb | Pb9Br10O4 | -269.356 |

| Line | Phase | Site | Atoms | Reference | Shift (eV) | That shell's level, without the hole (eV) | Own hole |
| --- | --- | --- | --- | --- | --- | --- | --- |
| O 1s | F1-1 | O1 | 1 | Pb9Br10O4 | +0.26 ± 0.04 | +0.01 | yes |
| O 1s | F1-1 | O2 | 1 | Pb9Br10O4 | +0.00 ± 0.05 | -0.20 | yes |
| O 1s | F1-1 | O3 | 1 | Pb9Br10O4 | +0.09 ± 0.05 | -0.11 | yes |
| O 1s | F1-1 | O4 | 1 | Pb9Br10O4 | +0.08 ± 0.05 | -0.12 | no |
| O 1s | F1-40 | O1 | 1 | Pb9Br10O4 | +0.13 ± 0.05 | -0.07 | no |
| O 1s | F1-40 | O2 | 1 | Pb9Br10O4 | +0.07 ± 0.04 | -0.13 | no |
| O 1s | F1-40 | O3 | 1 | Pb9Br10O4 | +0.12 ± 0.06 | -0.08 | no |
| O 1s | F1-40 | O4 | 1 | Pb9Br10O4 | +0.08 ± 0.04 | -0.12 | yes |
| K 2p | F1-1 | K1 | 1 | KBr | +0.74 ± 0.08 | +0.93 | no |
| K 2p | F1-1 | K2 | 1 | KBr | +0.73 ± 0.07 | +0.97 | yes |
| K 2p | F1-1 | K3 | 1 | KBr | +0.61 ± 0.06 | +0.92 | yes |
| K 2p | F1-1 | K4 | 1 | KBr | +0.83 ± 0.07 | +1.02 | no |
| K 2p | F1-1 | K5 | 1 | KBr | +0.85 ± 0.12 | +1.09 | yes |
| K 2p | F1-1 | K6 | 1 | KBr | +0.92 ± 0.06 | +1.10 | no |
| K 2p | F1-1 | K7 | 1 | KBr | +0.64 ± 0.08 | +0.89 | yes |
| K 2p | F1-1 | K8 | 1 | KBr | +0.80 ± 0.07 | +1.05 | no |
| K 2p | F1-1 | K9 | 1 | KBr | +0.93 ± 0.08 | +1.12 | yes |
| K 2p | F1-1 | K10 | 1 | KBr | +0.47 ± 0.10 | +0.73 | yes |
| K 2p | F1-1 | K11 | 1 | KBr | +0.60 ± 0.08 | +0.91 | no |
| K 2p | F1-1 | K12 | 1 | KBr | +0.57 ± 0.08 | +0.90 | yes |
| K 2p | F1-1 | K13 | 1 | KBr | +0.71 ± 0.07 | +0.95 | no |
| K 2p | F1-1 | K14 | 1 | KBr | +0.61 ± 0.09 | +0.89 | yes |
| K 2p | F1-1 | K15 | 1 | KBr | +0.81 ± 0.07 | +1.00 | no |
| K 2p | F1-1 | K16 | 1 | KBr | +0.87 ± 0.06 | +1.11 | no |
| K 2p | F1-40 | K1 | 1 | KBr | +0.67 ± 0.10 | +0.92 | yes |
| K 2p | F1-40 | K2 | 1 | KBr | +0.40 ± 0.09 | +0.68 | yes |
| K 2p | F1-40 | K3 | 1 | KBr | +0.60 ± 0.10 | +0.83 | no |
| K 2p | F1-40 | K4 | 1 | KBr | +0.91 ± 0.06 | +1.19 | yes |
| K 2p | F1-40 | K5 | 1 | KBr | +0.77 ± 0.11 | +1.01 | no |
| K 2p | F1-40 | K6 | 1 | KBr | +0.72 ± 0.07 | +0.94 | no |
| K 2p | F1-40 | K7 | 1 | KBr | +0.43 ± 0.10 | +0.71 | yes |
| K 2p | F1-40 | K8 | 1 | KBr | +0.81 ± 0.05 | +1.06 | yes |
| K 2p | F1-40 | K9 | 1 | KBr | +0.72 ± 0.10 | +0.96 | yes |
| K 2p | F1-40 | K10 | 1 | KBr | +0.37 ± 0.10 | +0.66 | no |
| K 2p | F1-40 | K11 | 1 | KBr | +0.60 ± 0.10 | +0.82 | no |
| K 2p | F1-40 | K12 | 1 | KBr | +0.88 ± 0.06 | +1.16 | no |
| K 2p | F1-40 | K13 | 1 | KBr | +0.80 ± 0.11 | +1.04 | no |
| K 2p | F1-40 | K14 | 1 | KBr | +0.69 ± 0.07 | +0.92 | yes |
| K 2p | F1-40 | K15 | 1 | KBr | +0.36 ± 0.10 | +0.64 | yes |
| K 2p | F1-40 | K16 | 1 | KBr | +0.83 ± 0.06 | +1.08 | no |
| K 2p | KPb2Br5 | K1 | 4 | KBr | +0.68 ± 0.02 | +1.03 | yes |
| K 2p | K2CaBr4 | K1 | 4 | KBr | +0.14 ± 0.01 | +0.22 | yes |
| Ca 2p | F1-1 | Ca1 | 1 | K2CaBr4 | +0.12 ± 0.07 | +0.29 | yes |
| Ca 2p | F1-40 | Ca1 | 1 | K2CaBr4 | +0.45 ± 0.08 | +0.75 | yes |
| Br 3d | F1-1 | Br1 | 1 | KBr | +0.54 ± 0.01 | +1.25 | no |
| Br 3d | F1-1 | Br2 | 1 | KBr | +0.35 ± 0.01 | +0.85 | no |
| Br 3d | F1-1 | Br3 | 1 | KBr | +0.71 ± 0.01 | +1.12 | no |
| Br 3d | F1-1 | Br4 | 1 | KBr | +0.55 ± 0.01 | +1.13 | no |
| Br 3d | F1-1 | Br5 | 1 | KBr | +0.37 ± 0.01 | +1.07 | no |
| Br 3d | F1-1 | Br6 | 1 | KBr | +0.61 ± 0.03 | +1.31 | no |
| Br 3d | F1-1 | Br7 | 1 | KBr | +0.38 ± 0.02 | +0.88 | yes |
| Br 3d | F1-1 | Br8 | 1 | KBr | +0.31 ± 0.02 | +1.01 | no |
| Br 3d | F1-1 | Br9 | 1 | KBr | +0.68 ± 0.01 | +1.26 | yes |
| Br 3d | F1-1 | Br10 | 1 | KBr | +0.63 ± 0.01 | +1.33 | yes |
| Br 3d | F1-1 | Br11 | 1 | KBr | +0.46 ± <0.01 | +0.95 | no |
| Br 3d | F1-1 | Br12 | 1 | KBr | +0.56 ± 0.03 | +1.24 | no |
| Br 3d | F1-1 | Br13 | 1 | KBr | +0.40 ± 0.02 | +0.90 | no |
| Br 3d | F1-1 | Br14 | 1 | KBr | +0.39 ± 0.01 | +0.89 | no |
| Br 3d | F1-1 | Br15 | 1 | KBr | +0.50 ± 0.01 | +0.99 | no |
| Br 3d | F1-1 | Br16 | 1 | KBr | +0.60 ± <0.01 | +1.10 | no |
| Br 3d | F1-1 | Br17 | 1 | KBr | +0.93 ± 0.02 | +1.34 | yes |
| Br 3d | F1-1 | Br18 | 1 | KBr | +0.40 ± 0.01 | +0.89 | no |
| Br 3d | F1-1 | Br19 | 1 | KBr | -0.01 ± 0.02 | +0.27 | yes |
| Br 3d | F1-1 | Br20 | 1 | KBr | +0.76 ± 0.05 | +1.01 | yes |
| Br 3d | F1-1 | Br21 | 1 | KBr | +0.49 ± 0.03 | +0.99 | no |
| Br 3d | F1-1 | Br22 | 1 | KBr | +0.56 ± 0.02 | +1.27 | no |
| Br 3d | F1-1 | Br23 | 1 | KBr | +0.13 ± 0.04 | +0.41 | no |
| Br 3d | F1-1 | Br24 | 1 | KBr | +0.44 ± 0.01 | +0.93 | no |
| Br 3d | F1-1 | Br25 | 1 | KBr | +0.31 ± <0.01 | +1.02 | no |
| Br 3d | F1-1 | Br26 | 1 | KBr | +0.81 ± 0.01 | +1.48 | yes |
| Br 3d | F1-1 | Br27 | 1 | KBr | +0.47 ± <0.01 | +0.96 | no |
| Br 3d | F1-1 | Br28 | 1 | KBr | +0.38 ± 0.02 | +1.14 | no |
| Br 3d | F1-1 | Br29 | 1 | KBr | +0.36 ± 0.01 | +1.07 | no |
| Br 3d | F1-1 | Br30 | 1 | KBr | +0.45 ± <0.01 | +1.03 | no |
| Br 3d | F1-1 | Br31 | 1 | KBr | +0.31 ± 0.04 | +1.06 | yes |
| Br 3d | F1-1 | Br32 | 1 | KBr | +0.85 ± 0.02 | +1.26 | no |
| Br 3d | F1-40 | Br1 | 1 | KBr | +0.84 ± <0.01 | +1.40 | yes |
| Br 3d | F1-40 | Br2 | 1 | KBr | +0.45 ± 0.02 | +0.88 | no |
| Br 3d | F1-40 | Br3 | 1 | KBr | +0.61 ± 0.01 | +1.19 | no |
| Br 3d | F1-40 | Br4 | 1 | KBr | +0.31 ± 0.01 | +0.96 | no |
| Br 3d | F1-40 | Br5 | 1 | KBr | +0.33 ± 0.01 | +0.98 | no |
| Br 3d | F1-40 | Br6 | 1 | KBr | +0.61 ± <0.01 | +1.04 | no |
| Br 3d | F1-40 | Br7 | 1 | KBr | +0.47 ± 0.04 | +0.78 | no |
| Br 3d | F1-40 | Br8 | 1 | KBr | +0.62 ± 0.02 | +1.19 | yes |
| Br 3d | F1-40 | Br9 | 1 | KBr | +0.39 ± <0.01 | +1.05 | yes |
| Br 3d | F1-40 | Br10 | 1 | KBr | +0.66 ± <0.01 | +1.23 | no |
| Br 3d | F1-40 | Br11 | 1 | KBr | +0.67 ± <0.01 | +1.25 | no |
| Br 3d | F1-40 | Br12 | 1 | KBr | +0.48 ± 0.02 | +1.05 | no |
| Br 3d | F1-40 | Br13 | 1 | KBr | +0.28 ± 0.01 | +0.93 | no |
| Br 3d | F1-40 | Br14 | 1 | KBr | +0.35 ± 0.01 | +1.01 | no |
| Br 3d | F1-40 | Br15 | 1 | KBr | +0.67 ± 0.03 | +1.38 | no |
| Br 3d | F1-40 | Br16 | 1 | KBr | +0.65 ± <0.01 | +1.23 | no |
| Br 3d | F1-40 | Br17 | 1 | KBr | +0.76 ± 0.02 | +1.47 | yes |
| Br 3d | F1-40 | Br18 | 1 | KBr | +0.45 ± 0.02 | +0.87 | yes |
| Br 3d | F1-40 | Br19 | 1 | KBr | +0.62 ± 0.02 | +0.93 | yes |
| Br 3d | F1-40 | Br20 | 1 | KBr | -0.15 ± 0.05 | +0.28 | no |
| Br 3d | F1-40 | Br21 | 1 | KBr | -0.20 ± 0.05 | +0.22 | yes |
| Br 3d | F1-40 | Br22 | 1 | KBr | +0.59 ± <0.01 | +1.01 | no |
| Br 3d | F1-40 | Br23 | 1 | KBr | +0.40 ± 0.02 | +0.97 | no |
| Br 3d | F1-40 | Br24 | 1 | KBr | +0.49 ± 0.01 | +1.14 | no |
| Br 3d | F1-40 | Br25 | 1 | KBr | +0.36 ± <0.01 | +1.01 | no |
| Br 3d | F1-40 | Br26 | 1 | KBr | +0.69 ± <0.01 | +1.27 | no |
| Br 3d | F1-40 | Br27 | 1 | KBr | +0.65 ± <0.01 | +1.23 | no |
| Br 3d | F1-40 | Br28 | 1 | KBr | +0.41 ± 0.02 | +1.06 | no |
| Br 3d | F1-40 | Br29 | 1 | KBr | +0.37 ± 0.02 | +1.02 | no |
| Br 3d | F1-40 | Br30 | 1 | KBr | +0.32 ± 0.02 | +0.98 | no |
| Br 3d | F1-40 | Br31 | 1 | KBr | +0.69 ± 0.02 | +1.25 | no |
| Br 3d | F1-40 | Br32 | 1 | KBr | +0.69 ± <0.01 | +1.27 | yes |
| Br 3d | Pb9Br10O4 | Br1 | 2 | KBr | +0.15 ± 0.10 | +1.25 | yes |
| Br 3d | Pb9Br10O4 | Br2 | 8 | KBr | +0.09 ± 0.07 | +1.14 | yes |
| Br 3d | Pb9Br10O4 | Br3 | 2 | KBr | +0.09 ± 0.08 | +1.14 | yes |
| Br 3d | Pb9Br10O4 | Br4 | 8 | KBr | +0.09 ± 0.06 | +1.18 | no |
| Br 3d | KPb2Br5 | Br1 | 4 | KBr | +0.31 ± 0.10 | +1.25 | yes |
| Br 3d | KPb2Br5 | Br2 | 4 | KBr | +0.28 ± 0.09 | +1.25 | yes |
| Br 3d | KPb2Br5 | Br3 | 4 | KBr | +0.18 ± 0.12 | +1.12 | no |
| Br 3d | KPb2Br5 | Br4 | 4 | KBr | +0.22 ± 0.13 | +1.29 | yes |
| Br 3d | KPb2Br5 | Br5 | 4 | KBr | +0.17 ± 0.10 | +1.04 | yes |
| Br 3d | K2CaBr4 | Br1 | 4 | KBr | +0.18 ± 0.04 | +0.28 | yes |
| Br 3d | K2CaBr4 | Br2 | 4 | KBr | +0.34 ± 0.03 | +0.48 | yes |
| Pb 4f | F1-1 | Pb1 | 1 | Pb9Br10O4 | +0.28 ± 0.01 | +0.12 | yes |
| Pb 4f | F1-1 | Pb2 | 1 | Pb9Br10O4 | +0.12 ± 0.01 | -0.09 | no |
| Pb 4f | F1-1 | Pb3 | 1 | Pb9Br10O4 | +0.25 ± 0.01 | +0.12 | yes |
| Pb 4f | F1-1 | Pb4 | 1 | Pb9Br10O4 | +0.12 ± 0.01 | -0.09 | yes |
| Pb 4f | F1-1 | Pb5 | 1 | Pb9Br10O4 | +0.56 ± 0.03 | +0.45 | yes |
| Pb 4f | F1-1 | Pb6 | 1 | Pb9Br10O4 | +0.56 ± 0.03 | +0.40 | yes |
| Pb 4f | F1-1 | Pb7 | 1 | Pb9Br10O4 | +0.20 ± 0.01 | +0.04 | no |
| Pb 4f | F1-1 | Pb8 | 1 | Pb9Br10O4 | -0.01 ± 0.01 | -0.26 | yes |
| Pb 4f | F1-1 | Pb9 | 1 | Pb9Br10O4 | +0.01 ± 0.01 | -0.20 | no |
| Pb 4f | F1-1 | Pb10 | 1 | Pb9Br10O4 | +0.57 ± 0.03 | +0.46 | yes |
| Pb 4f | F1-1 | Pb11 | 1 | Pb9Br10O4 | +0.67 ± 0.06 | +0.56 | yes |
| Pb 4f | F1-40 | Pb1 | 1 | Pb9Br10O4 | +0.37 ± 0.02 | +0.23 | yes |
| Pb 4f | F1-40 | Pb2 | 1 | Pb9Br10O4 | +0.06 ± <0.01 | -0.17 | no |
| Pb 4f | F1-40 | Pb3 | 1 | Pb9Br10O4 | +0.38 ± 0.02 | +0.24 | no |
| Pb 4f | F1-40 | Pb4 | 1 | Pb9Br10O4 | +0.08 ± 0.02 | -0.15 | no |
| Pb 4f | F1-40 | Pb5 | 1 | Pb9Br10O4 | +0.62 ± 0.04 | +0.54 | no |
| Pb 4f | F1-40 | Pb6 | 1 | Pb9Br10O4 | +0.66 ± 0.05 | +0.60 | yes |
| Pb 4f | F1-40 | Pb7 | 1 | Pb9Br10O4 | +0.34 ± 0.02 | +0.20 | no |
| Pb 4f | F1-40 | Pb8 | 1 | Pb9Br10O4 | +0.02 ± 0.01 | -0.19 | yes |
| Pb 4f | F1-40 | Pb9 | 1 | Pb9Br10O4 | +0.40 ± 0.02 | +0.25 | no |
| Pb 4f | F1-40 | Pb10 | 1 | Pb9Br10O4 | +0.09 ± 0.02 | -0.14 | yes |
| Pb 4f | F1-40 | Pb11 | 1 | Pb9Br10O4 | +0.73 ± 0.05 | +0.64 | yes |
| Pb 4f | Pb9Br10O4 | Pb1 | 2 | Pb9Br10O4 | +0.65 ± 0.03 | +0.79 | yes |
| Pb 4f | Pb9Br10O4 | Pb2 | 8 | Pb9Br10O4 | +0.13 ± 0.01 | +0.18 | yes |
| Pb 4f | Pb9Br10O4 | Pb3 | 8 | Pb9Br10O4 | -0.29 ± 0.02 | -0.37 | yes |
| Pb 4f | KPb2Br5 | Pb1 | 4 | Pb9Br10O4 | +0.63 ± <0.01 | +0.68 | yes |
| Pb 4f | KPb2Br5 | Pb2 | 4 | Pb9Br10O4 | +0.30 ± 0.01 | +0.35 | yes |

The spacing of two elements' lines needs no valence top, and no correction for images while both holes stay compact, so its change from a competing phase is the surer mark. Its error bar is how much the same change, taken from the depths alone, differs in LAK.

| Lines | Phase | Competing phase | Difference of the mean sums (eV) | The same in the competing phase (eV) | Change (eV) |
| --- | --- | --- | --- | --- | --- |
| Br 3d − O 1s | F1-1 | Pb9Br10O4 | 62.520 | 62.232 | +0.29 ± 0.03 |
| Br 3d − O 1s | F1-40 | Pb9Br10O4 | 62.522 | 62.232 | +0.29 ± 0.03 |
| Pb 4f − O 1s | F1-1 | Pb9Br10O4 | -140.473 | -140.667 | +0.19 ± 0.03 |
| Pb 4f − O 1s | F1-40 | Pb9Br10O4 | -140.426 | -140.667 | +0.24 ± 0.03 |
| Ca 2p − K 2p | F1-1 | K2CaBr4 | -29.317 | -28.856 | -0.46 ± 0.01 |
| Ca 2p − K 2p | F1-40 | K2CaBr4 | -28.920 | -28.856 | -0.06 ± 0.02 |
| Br 3d − K 2p | F1-1 | KBr | 71.428 | 71.668 | -0.24 ± 0.07 |
| Br 3d − K 2p | F1-1 | KPb2Br5 | 71.428 | 71.221 | +0.21 ± 0.05 |
| Br 3d − K 2p | F1-1 | K2CaBr4 | 71.428 | 71.781 | -0.35 ± 0.05 |
| Br 3d − K 2p | F1-40 | KBr | 71.494 | 71.668 | -0.17 ± 0.08 |
| Br 3d − K 2p | F1-40 | KPb2Br5 | 71.494 | 71.221 | +0.27 ± 0.04 |
| Br 3d − K 2p | F1-40 | K2CaBr4 | 71.494 | 71.781 | -0.29 ± 0.06 |
| Pb 4f − K 2p | F1-1 | KPb2Br5 | -131.564 | -131.350 | -0.21 ± 0.04 |
| Pb 4f − K 2p | F1-40 | KPb2Br5 | -131.454 | -131.350 | -0.10 ± 0.05 |
| Br 3d − Ca 2p | F1-1 | K2CaBr4 | 100.746 | 100.637 | +0.11 ± 0.04 |
| Br 3d − Ca 2p | F1-40 | K2CaBr4 | 100.415 | 100.637 | -0.22 ± 0.04 |
| Pb 4f − Br 3d | F1-1 | Pb9Br10O4 | -202.992 | -202.899 | -0.09 ± 0.06 |
| Pb 4f − Br 3d | F1-1 | KPb2Br5 | -202.992 | -202.571 | -0.42 ± 0.09 |
| Pb 4f − Br 3d | F1-40 | Pb9Br10O4 | -202.949 | -202.899 | -0.05 ± 0.06 |
| Pb 4f − Br 3d | F1-40 | KPb2Br5 | -202.949 | -202.571 | -0.38 ± 0.09 |

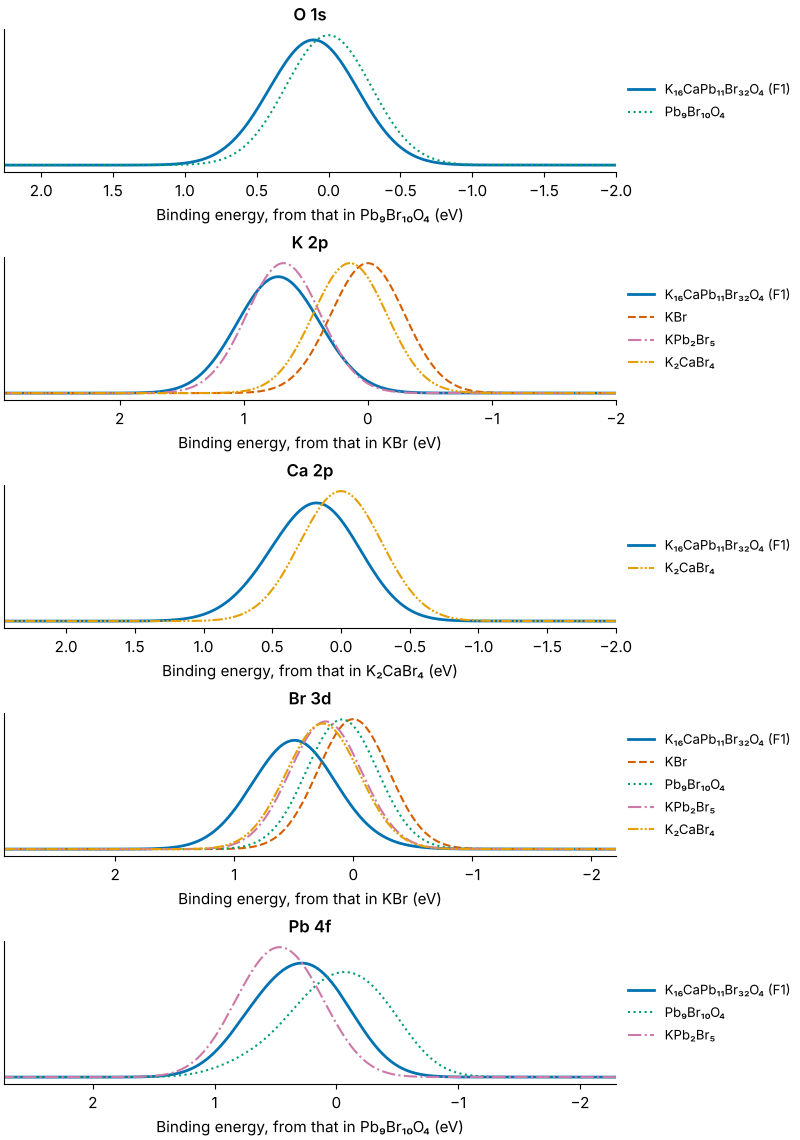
The core-level photoemission lines of K16CaPb11Br32O4 (F1) and of its competing phases, with a core hole, in r²SCAN. Each crystal's energies are counted from its own valence top, or Fermi level if it has no gap, so unless both are metals, an offset between two crystals' lines includes the difference between those zeros. Each panel's zero is the mean line of the phase that its axis names. Lines are drawn 0.7 eV wide, without spin–orbit partners or satellites.

### Wall times

Each is the whole time from the start to the converged result. Like runs can differ several times over from one machine to another.

```
VASP, r²SCAN, core levels, K16CaPb11Br32O4 (F1-1), 64 atoms, 500 eV, 3×3×2 k-points: 78.9 min on 16 virtual CPU cores (AMD EPYC)
VASP, LAK, core levels, K16CaPb11Br32O4 (F1-1), 64 atoms, 500 eV, 3×3×2 k-points: 69.5 min on 16 virtual CPU cores (AMD EPYC)
VASP, r²SCAN, permittivity, K16CaPb11Br32O4 (F1-1), 64 atoms, 450 eV, 2×2×2 k-points: 53.8 min on 60 virtual CPU cores (AMD EPYC)
VASP, r²SCAN, ground state, a hole in O1's 1s and its K edge, K16CaPb11Br32O4 (F1-1), 64 atoms, 450 eV, 2×2×1 k-points, then 1380 bands on 3×3×2: 19.6 min on 60 virtual CPU cores (AMD EPYC)
VASP, r²SCAN, ground state, a hole in O2's 1s and its K edge, K16CaPb11Br32O4 (F1-1), 64 atoms, 450 eV, 2×2×1 k-points, then 1380 bands on 3×3×2: 18.6 min on 60 virtual CPU cores (AMD EPYC)
VASP, r²SCAN, ground state, a hole in O3's 1s and its K edge, K16CaPb11Br32O4 (F1-1), 64 atoms, 450 eV, 2×2×1 k-points, then 1380 bands on 3×3×2: 40.0 min on 60 virtual CPU cores (AMD EPYC)
VASP, r²SCAN, ground state and a hole in K2's 2p, K16CaPb11Br32O4 (F1-1), 64 atoms, 450 eV, 2×2×1 k-points: 11.8 min on 16 virtual CPU cores (AMD EPYC)
VASP, r²SCAN, ground state and a hole in K3's 2p, K16CaPb11Br32O4 (F1-1), 64 atoms, 450 eV, 2×2×1 k-points: 9.0 min on 16 virtual CPU cores (AMD EPYC)
VASP, r²SCAN, ground state and a hole in K5's 2p, K16CaPb11Br32O4 (F1-1), 64 atoms, 450 eV, 2×2×1 k-points: 17.4 min on 16 virtual CPU cores (AMD EPYC)
VASP, r²SCAN, ground state and a hole in K7's 2p, K16CaPb11Br32O4 (F1-1), 64 atoms, 450 eV, 2×2×1 k-points: 11.4 min on 16 virtual CPU cores (AMD EPYC)
VASP, r²SCAN, ground state and a hole in K9's 2p, K16CaPb11Br32O4 (F1-1), 64 atoms, 450 eV, 2×2×1 k-points: 11.2 min on 16 virtual CPU cores (AMD EPYC)
VASP, r²SCAN, ground state and a hole in K10's 2p, K16CaPb11Br32O4 (F1-1), 64 atoms, 450 eV, 2×2×1 k-points: 14.2 min on 16 virtual CPU cores (AMD EPYC)
VASP, r²SCAN, ground state and a hole in K12's 2p, K16CaPb11Br32O4 (F1-1), 64 atoms, 450 eV, 2×2×1 k-points: 14.9 min on 16 virtual CPU cores (AMD EPYC)
VASP, r²SCAN, ground state and a hole in K14's 2p, K16CaPb11Br32O4 (F1-1), 64 atoms, 450 eV, 2×2×1 k-points: 14.2 min on 16 virtual CPU cores (AMD EPYC)
VASP, r²SCAN, ground state and a hole in Ca1's 2p, K16CaPb11Br32O4 (F1-1), 64 atoms, 450 eV, 2×2×1 k-points: 34.7 min on 16 virtual CPU cores (AMD EPYC)
VASP, r²SCAN, ground state and a hole in Br7's 3d, K16CaPb11Br32O4 (F1-1), 64 atoms, 450 eV, 2×2×1 k-points: 8.9 min on 16 virtual CPU cores (AMD EPYC)
VASP, r²SCAN, ground state and a hole in Br9's 3d, K16CaPb11Br32O4 (F1-1), 64 atoms, 450 eV, 2×2×1 k-points: 15.8 min on 16 virtual CPU cores (AMD EPYC)
VASP, r²SCAN, ground state and a hole in Br10's 3d, K16CaPb11Br32O4 (F1-1), 64 atoms, 450 eV, 2×2×1 k-points: 13.8 min on 16 virtual CPU cores (Intel(R) Xeon(R) Processor)
VASP, r²SCAN, ground state and a hole in Br17's 3d, K16CaPb11Br32O4 (F1-1), 64 atoms, 450 eV, 2×2×1 k-points: 10.9 min on 16 virtual CPU cores (AMD EPYC)
VASP, r²SCAN, ground state and a hole in Br19's 3d, K16CaPb11Br32O4 (F1-1), 64 atoms, 450 eV, 2×2×1 k-points: 14.5 min on 16 virtual CPU cores (AMD EPYC)
VASP, r²SCAN, ground state and a hole in Br20's 3d, K16CaPb11Br32O4 (F1-1), 64 atoms, 450 eV, 2×2×1 k-points: 14.8 min on 16 virtual CPU cores (AMD EPYC)
VASP, r²SCAN, ground state and a hole in Br26's 3d, K16CaPb11Br32O4 (F1-1), 64 atoms, 450 eV, 2×2×1 k-points: 10.2 min on 16 virtual CPU cores (AMD EPYC)
VASP, r²SCAN, ground state and a hole in Br31's 3d, K16CaPb11Br32O4 (F1-1), 64 atoms, 450 eV, 2×2×1 k-points: 9.6 min on 16 virtual CPU cores (AMD EPYC)
VASP, r²SCAN, ground state and a hole in Pb1's 4f, K16CaPb11Br32O4 (F1-1), 64 atoms, 450 eV, 2×2×1 k-points: 11.3 min on 16 virtual CPU cores (AMD EPYC)
VASP, r²SCAN, ground state and a hole in Pb3's 4f, K16CaPb11Br32O4 (F1-1), 64 atoms, 450 eV, 2×2×1 k-points: 10.1 min on 16 virtual CPU cores (AMD EPYC)
VASP, r²SCAN, ground state and a hole in Pb4's 4f, K16CaPb11Br32O4 (F1-1), 64 atoms, 450 eV, 2×2×1 k-points: 30.5 min on 16 virtual CPU cores (Intel(R) Xeon(R) Processor @ 2.80GHz)
VASP, r²SCAN, ground state and a hole in Pb5's 4f, K16CaPb11Br32O4 (F1-1), 64 atoms, 450 eV, 2×2×1 k-points: 10.0 min on 16 virtual CPU cores (AMD EPYC)
VASP, r²SCAN, ground state and a hole in Pb6's 4f, K16CaPb11Br32O4 (F1-1), 64 atoms, 450 eV, 2×2×1 k-points: 12.1 min on 16 virtual CPU cores (AMD EPYC)
VASP, r²SCAN, ground state and a hole in Pb8's 4f, K16CaPb11Br32O4 (F1-1), 64 atoms, 450 eV, 2×2×1 k-points: 15.2 min on 16 virtual CPU cores (AMD EPYC)
VASP, r²SCAN, ground state and a hole in Pb10's 4f, K16CaPb11Br32O4 (F1-1), 64 atoms, 450 eV, 2×2×1 k-points: 12.7 min on 16 virtual CPU cores (AMD EPYC)
VASP, r²SCAN, ground state and a hole in Pb11's 4f, K16CaPb11Br32O4 (F1-1), 64 atoms, 450 eV, 2×2×1 k-points: 9.5 min on 16 virtual CPU cores (AMD EPYC)
VASP, r²SCAN, core levels, K16CaPb11Br32O4 (F1-40), 64 atoms, 500 eV, 3×3×2 k-points: 73.3 min on 16 virtual CPU cores (AMD EPYC)
VASP, LAK, core levels, K16CaPb11Br32O4 (F1-40), 64 atoms, 500 eV, 3×3×2 k-points: 124.5 min on 16 virtual CPU cores (AMD EPYC)
VASP, r²SCAN, permittivity, K16CaPb11Br32O4 (F1-40), 64 atoms, 450 eV, 2×2×2 k-points: 51.5 min on 60 virtual CPU cores (AMD EPYC)
VASP, r²SCAN, ground state, a hole in O4's 1s and its K edge, K16CaPb11Br32O4 (F1-40), 64 atoms, 450 eV, 2×2×1 k-points, then 1380 bands on 3×3×2: 17.6 min on 60 virtual CPU cores (AMD EPYC)
VASP, r²SCAN, ground state and a hole in K1's 2p, K16CaPb11Br32O4 (F1-40), 64 atoms, 450 eV, 2×2×1 k-points: 8.3 min on 16 virtual CPU cores (AMD EPYC)
VASP, r²SCAN, ground state and a hole in K2's 2p, K16CaPb11Br32O4 (F1-40), 64 atoms, 450 eV, 2×2×1 k-points: 10.1 min on 16 virtual CPU cores (AMD EPYC)
VASP, r²SCAN, ground state and a hole in K4's 2p, K16CaPb11Br32O4 (F1-40), 64 atoms, 450 eV, 2×2×1 k-points: 8.4 min on 16 virtual CPU cores (AMD EPYC)
VASP, r²SCAN, ground state and a hole in K7's 2p, K16CaPb11Br32O4 (F1-40), 64 atoms, 450 eV, 2×2×1 k-points: 5.7 min on 16 virtual CPU cores (AMD EPYC)
VASP, r²SCAN, ground state and a hole in K8's 2p, K16CaPb11Br32O4 (F1-40), 64 atoms, 450 eV, 2×2×1 k-points: 14.3 min on 16 virtual CPU cores (AMD EPYC)
VASP, r²SCAN, ground state and a hole in K9's 2p, K16CaPb11Br32O4 (F1-40), 64 atoms, 450 eV, 2×2×1 k-points: 13.8 min on 16 virtual CPU cores (AMD EPYC)
VASP, r²SCAN, ground state and a hole in K14's 2p, K16CaPb11Br32O4 (F1-40), 64 atoms, 450 eV, 2×2×1 k-points: 10.3 min on 16 virtual CPU cores (AMD EPYC)
VASP, r²SCAN, ground state and a hole in K15's 2p, K16CaPb11Br32O4 (F1-40), 64 atoms, 450 eV, 2×2×1 k-points: 13.5 min on 16 virtual CPU cores (AMD EPYC)
VASP, r²SCAN, ground state and a hole in Ca1's 2p, K16CaPb11Br32O4 (F1-40), 64 atoms, 450 eV, 2×2×1 k-points: 39.2 min on 16 virtual CPU cores (AMD EPYC)
VASP, r²SCAN, ground state and a hole in Br1's 3d, K16CaPb11Br32O4 (F1-40), 64 atoms, 450 eV, 2×2×1 k-points: 19.3 min on 16 virtual CPU cores (Intel(R) Xeon(R) Processor @ 2.80GHz)
VASP, r²SCAN, ground state and a hole in Br8's 3d, K16CaPb11Br32O4 (F1-40), 64 atoms, 450 eV, 2×2×1 k-points: 16.7 min on 16 virtual CPU cores (AMD EPYC)
VASP, r²SCAN, ground state and a hole in Br9's 3d, K16CaPb11Br32O4 (F1-40), 64 atoms, 450 eV, 2×2×1 k-points: 7.8 min on 16 virtual CPU cores (AMD EPYC)
VASP, r²SCAN, ground state and a hole in Br17's 3d, K16CaPb11Br32O4 (F1-40), 64 atoms, 450 eV, 2×2×1 k-points: 15.6 min on 16 virtual CPU cores (AMD EPYC)
VASP, r²SCAN, ground state and a hole in Br18's 3d, K16CaPb11Br32O4 (F1-40), 64 atoms, 450 eV, 2×2×1 k-points: 13.8 min on 16 virtual CPU cores (AMD EPYC)
VASP, r²SCAN, ground state and a hole in Br19's 3d, K16CaPb11Br32O4 (F1-40), 64 atoms, 450 eV, 2×2×1 k-points: 9.1 min on 16 virtual CPU cores (AMD EPYC)
VASP, r²SCAN, ground state and a hole in Br21's 3d, K16CaPb11Br32O4 (F1-40), 64 atoms, 450 eV, 2×2×1 k-points: 23.5 min on 16 virtual CPU cores (AMD EPYC)
VASP, r²SCAN, ground state and a hole in Br32's 3d, K16CaPb11Br32O4 (F1-40), 64 atoms, 450 eV, 2×2×1 k-points: 14.6 min on 16 virtual CPU cores (AMD EPYC)
VASP, r²SCAN, ground state and a hole in Pb1's 4f, K16CaPb11Br32O4 (F1-40), 64 atoms, 450 eV, 2×2×1 k-points: 10.5 min on 16 virtual CPU cores (AMD EPYC)
VASP, r²SCAN, ground state and a hole in Pb6's 4f, K16CaPb11Br32O4 (F1-40), 64 atoms, 450 eV, 2×2×1 k-points: 16.6 min on 16 virtual CPU cores (AMD EPYC)
VASP, r²SCAN, ground state and a hole in Pb8's 4f, K16CaPb11Br32O4 (F1-40), 64 atoms, 450 eV, 2×2×1 k-points: 9.7 min on 16 virtual CPU cores (AMD EPYC)
VASP, r²SCAN, ground state and a hole in Pb10's 4f, K16CaPb11Br32O4 (F1-40), 64 atoms, 450 eV, 2×2×1 k-points: 15.2 min on 16 virtual CPU cores (AMD EPYC)
VASP, r²SCAN, ground state and a hole in Pb11's 4f, K16CaPb11Br32O4 (F1-40), 64 atoms, 450 eV, 2×2×1 k-points: 20.7 min on 16 virtual CPU cores (AMD EPYC)
VASP, r²SCAN, core levels, KBr, 2 atoms, 500 eV, 6×6×6 k-points: 0.58 min on 16 virtual CPU cores (Intel(R) Xeon(R) Processor @ 2.80GHz)
VASP, LAK, core levels, KBr, 2 atoms, 500 eV, 6×6×6 k-points: 0.32 min on 16 virtual CPU cores (AMD EPYC)
VASP, r²SCAN, permittivity, KBr, 2 atoms, 450 eV, 6×6×6 k-points: 0.23 min on 16 virtual CPU cores (AMD EPYC)
VASP, r²SCAN, ground state and a hole in K1's 2p, KBr, 26 atoms, 450 eV, 2×2×2 k-points: 1.0 min on 16 virtual CPU cores (AMD EPYC)
VASP, r²SCAN, ground state and a hole in Br1's 3d, KBr, 26 atoms, 450 eV, 2×2×2 k-points: 1.2 min on 16 virtual CPU cores (AMD EPYC)
VASP, r²SCAN, core levels, Pb9Br10O4, 46 atoms, 500 eV, 3×2×2 k-points: 18.7 min on 16 virtual CPU cores (AMD EPYC)
VASP, LAK, core levels, Pb9Br10O4, 46 atoms, 500 eV, 3×2×2 k-points: 26.3 min on 16 virtual CPU cores (AMD EPYC)
VASP, r²SCAN, permittivity, Pb9Br10O4, 46 atoms, 450 eV, 3×2×2 k-points: 15.8 min on 16 virtual CPU cores (Intel(R) Xeon(R) Processor)
VASP, r²SCAN, ground state, a hole in O1's 1s and its K edge, Pb9Br10O4, 92 atoms, 450 eV, 2×2×2 k-points, then 1680 bands on 2×2×2: 35.7 min on 60 virtual CPU cores (AMD EPYC)
VASP, r²SCAN, ground state and a hole in Br1's 3d, Pb9Br10O4, 92 atoms, 450 eV, 2×2×2 k-points: 17.1 min on 16 virtual CPU cores (AMD EPYC)
VASP, r²SCAN, ground state and a hole in Br2's 3d, Pb9Br10O4, 92 atoms, 450 eV, 2×2×2 k-points: 54.8 min on 16 virtual CPU cores (AMD EPYC)
VASP, r²SCAN, ground state and a hole in Br3's 3d, Pb9Br10O4, 92 atoms, 450 eV, 2×2×2 k-points: 28.5 min on 16 virtual CPU cores (AMD EPYC)
VASP, r²SCAN, ground state and a hole in Pb1's 4f, Pb9Br10O4, 92 atoms, 450 eV, 2×2×2 k-points: 26.2 min on 16 virtual CPU cores (AMD EPYC)
VASP, r²SCAN, ground state and a hole in Pb2's 4f, Pb9Br10O4, 92 atoms, 450 eV, 2×2×2 k-points: 49.8 min on 16 virtual CPU cores (AMD EPYC)
VASP, r²SCAN, ground state and a hole in Pb3's 4f, Pb9Br10O4, 92 atoms, 450 eV, 2×2×2 k-points: 51.1 min on 16 virtual CPU cores (AMD EPYC)
VASP, r²SCAN, core levels, KPb2Br5, 32 atoms, 500 eV, 3×3×2 k-points: 5.7 min on 16 virtual CPU cores (AMD EPYC)
VASP, LAK, core levels, KPb2Br5, 32 atoms, 500 eV, 3×3×2 k-points: 8.4 min on 16 virtual CPU cores (AMD EPYC)
VASP, r²SCAN, permittivity, KPb2Br5, 32 atoms, 450 eV, 3×3×2 k-points: 17.2 min on 16 virtual CPU cores (AMD EPYC)
VASP, r²SCAN, ground state and a hole in K1's 2p, KPb2Br5, 64 atoms, 450 eV, 2×2×2 k-points: 16.8 min on 16 virtual CPU cores (AMD EPYC)
VASP, r²SCAN, ground state and a hole in Br1's 3d, KPb2Br5, 64 atoms, 450 eV, 2×2×2 k-points: 37.8 min on 16 virtual CPU cores (Intel(R) Xeon(R) Processor @ 2.80GHz)
VASP, r²SCAN, ground state and a hole in Br2's 3d, KPb2Br5, 64 atoms, 450 eV, 2×2×2 k-points: 13.3 min on 16 virtual CPU cores (AMD EPYC)
VASP, r²SCAN, ground state and a hole in Br4's 3d, KPb2Br5, 64 atoms, 450 eV, 2×2×2 k-points: 37.4 min on 16 virtual CPU cores (AMD EPYC)
VASP, r²SCAN, ground state and a hole in Br5's 3d, KPb2Br5, 64 atoms, 450 eV, 2×2×2 k-points: 56.0 min on 16 virtual CPU cores (Intel(R) Xeon(R) Processor @ 2.80GHz)
VASP, r²SCAN, ground state and a hole in Pb1's 4f, KPb2Br5, 64 atoms, 450 eV, 2×2×2 k-points: 31.0 min on 16 virtual CPU cores (AMD EPYC)
VASP, r²SCAN, ground state and a hole in Pb2's 4f, KPb2Br5, 64 atoms, 450 eV, 2×2×2 k-points: 35.5 min on 16 virtual CPU cores (Intel(R) Xeon(R) Processor @ 2.80GHz)
VASP, r²SCAN, core levels, K2CaBr4, 14 atoms, 500 eV, 5×3×2 k-points: 1.2 min on 16 virtual CPU cores (AMD EPYC)
VASP, LAK, core levels, K2CaBr4, 14 atoms, 500 eV, 5×3×2 k-points: 1.5 min on 16 virtual CPU cores (AMD EPYC)
VASP, r²SCAN, permittivity, K2CaBr4, 14 atoms, 450 eV, 5×3×2 k-points: 3.1 min on 16 virtual CPU cores (AMD EPYC)
VASP, r²SCAN, ground state and a hole in K1's 2p, K2CaBr4, 56 atoms, 450 eV, 2×2×2 k-points: 12.8 min on 16 virtual CPU cores (AMD EPYC)
VASP, r²SCAN, ground state and a hole in Ca1's 2p, K2CaBr4, 56 atoms, 450 eV, 2×2×2 k-points: 20.0 min on 16 virtual CPU cores (AMD EPYC)
VASP, r²SCAN, ground state and a hole in Br1's 3d, K2CaBr4, 56 atoms, 450 eV, 2×2×2 k-points: 11.1 min on 16 virtual CPU cores (AMD EPYC)
VASP, r²SCAN, ground state and a hole in Br2's 3d, K2CaBr4, 56 atoms, 450 eV, 2×2×2 k-points: 32.6 min on 16 virtual CPU cores (Intel(R) Xeon(R) Processor @ 2.80GHz)
```

Further known sources of error: the form of the fit or interpolation; a numerical error that none of the above covers.

## Valence photoemission of K16CaPb11Br32O4, polymorph F1

An X-ray ejects a valence electron from close to a nucleus, where its orbital is much as in the free atom. So the spectrum is the density of filled states, with each element's s, p, d and f parts weighted by that atomic shell's cross-section: I(E) = Σ (σ/s) × D(E), with s the share that is explained below. The weights fall at different rates as the photons harden, so two photon energies tell the orbitals apart.

The states are from r²SCAN, at a cutoff of 500 eV, on the structure that r²SCAN+rVV10 relaxed, and are repeated in LAK, a meta-GGA of another design, for an error bar. Their energies are Kohn–Sham levels, which put localised bands at too small a binding energy. Spin–orbit splitting, satellites, lifetimes and the angle of emission are left out. Spectra are broadened to 0.6 eV at half height.

A cross-section is for a whole electron, while D(E) counts only the part of each state that lies inside the atoms' spheres. So each cross-section is divided by the share of the free atom's orbital that lies inside the same sphere. That is rough where the share is small, as for a cation's empty outer shells.

Nothing bound by more than 34 eV is shown.

Orderings of polymorph F1: F1-1, P1, 64 atoms, standing for orderings with 77% of the polymorph's weight at 300 K; F1-40, P1, 64 atoms, standing for orderings with 23% of the polymorph's weight at 300 K.

For reference, KBr, Pb9Br10O4, KPb2Br5 and K2CaBr4 are relaxed in the same way and put through the same calculation. They made up the lowest mixture of competing phases at 0 K in the learned potential of the structure search. DFT may favour another mixture, so a sample that split could hold other phases, with other spectra.

The cross-sections are calculated for free atoms in their ground configurations, in the Hartree–Fock–Slater model, without relativity. For each electron of a shell l they are σ = (4π²αω/3)[l R(l − 1)² + (l + 1) R(l + 1)²]/(2l + 1), with R the radial dipole integral to the continuum. Each orbital is given the cross-section of the element's outermost shell of that kind. Where the filled s or p shell beneath is in the valence too, states within 6 eV of that deep band's peak are given the deep shell's cross-section instead. A d or f part with no such shell in the valence is mostly the neighbours' tails, and gets no weight.

| Shell | Level in the free atom (eV) | Barns per electron at 1.5 keV | Barns per electron at 6 keV | Radius set for the sphere (Å) | Share inside it |
| --- | --- | --- | --- | --- | --- |
| O 2s | -29.2 | 934 | 18.3 | 0.85 | 0.85 |
| O 2p | -14.2 | 63.5 | 0.31 | 0.85 | 0.778 |
| K 4s | -4.2 | 92.7 | 3.65 | 1.45 | 0.0918 |
| K 3s | -40.2 | 1890 | 75.2 | 1.45 | 0.992 |
| K 4p | -2.7 | 19.1 | 0.226 | 1.45 | 0.0236 |
| K 3p | -23.6 | 799 | 9.34 | 1.45 | 0.975 |
| K 3d | -1.8 | 2.96 | 0.00784 | 1.45 | 0.185 |
| Ca 4p | -3.1 | 40.2 | 0.508 | 1.45 | 0.0626 |
| Ca 3p | -33.8 | 1120 | 13.9 | 1.45 | 0.99 |
| Br 4s | -23.4 | 1240 | 75.1 | 1.2 | 0.854 |
| Br 4p | -11.2 | 868 | 23.5 | 1.2 | 0.684 |
| Pb 6s | -12.1 | 567 | 44.1 | 1.45 | 0.658 |
| Pb 6p | -5.8 | 339 | 24.6 | 1.45 | 0.385 |
| Pb 5d | -30.8 | 3830 | 153 | 1.45 | 0.992 |
| Ca 4s | -5.4 | 179 | 7.33 | 1.45 | 0.208 |
| Ca 3d | -5.7 | 32.7 | 0.0921 | 1.45 | 0.853 |

### K16CaPb11Br32O4, polymorph F1, ordering F1-1

In r²SCAN, on a 3×3×2 mesh, the highest filled level is at 0.2375 eV. The settings and the last cycles are below, and then, as a sample of VASP's projections, those of the highest filled band at the first k-point. The atoms are 4 O, 16 K, 1 Ca, 32 Br, 11 Pb, in that order.

```
ENCUT = 500
ISMEAR = 0
SIGMA = 0.03
METAGGA = R2SCAN
LORBIT = 1
RWIGS = 0.85 1.45 1.45 1.2 1.45

       N       E                     dE             d eps       ncg     rms          rms(c)
DAV:   8    -0.131508647805E+04    0.26806E-04   -0.23444E-03  9056   0.111E-01    0.479E-02
DAV:   9    -0.131508641619E+04    0.61859E-04   -0.20874E-04  6608   0.844E-02
   1 F= -.13150864E+04 E0= -.13150864E+04  d E =-.503247-141

band   289 # energy    0.19603260 # occ.  2.00000000
ion      s     py     pz     px    dxy    dyz    dz2    dxz  x2-y2  fy3x2   fxyz   fyz2    fz3   fxz2   fzx2    fx3    tot
    1  0.000  0.000  0.001  0.003  0.000  0.000  0.000  0.000  0.000  0.000  0.000  0.000  0.000  0.000  0.000  0.000  0.004
    2  0.000  0.026  0.038  0.049  0.000  0.000  0.000  0.000  0.000  0.000  0.000  0.000  0.000  0.000  0.000  0.000  0.114
    3  0.000  0.001  0.030  0.057  0.000  0.000  0.000  0.000  0.000  0.000  0.000  0.000  0.000  0.000  0.000  0.000  0.088
    4  0.000  0.003  0.003  0.004  0.000  0.000  0.000  0.000  0.000  0.000  0.000  0.000  0.000  0.000  0.000  0.000  0.010
    5  0.000  0.000  0.000  0.000  0.000  0.000  0.000  0.000  0.000  0.000  0.000  0.000  0.000  0.000  0.000  0.000  0.000
    6  0.000  0.000  0.000  0.000  0.000  0.000  0.000  0.000  0.000  0.000  0.000  0.000  0.000  0.000  0.000  0.000  0.000
    7  0.000  0.000  0.000  0.000  0.000  0.000  0.000  0.000  0.000  0.000  0.000  0.000  0.000  0.000  0.000  0.000  0.000
    8  0.000  0.000  0.000  0.000  0.000  0.000  0.000  0.000  0.000  0.000  0.000  0.000  0.000  0.000  0.000  0.000  0.000
    9  0.000  0.000  0.000  0.000  0.000  0.000  0.000  0.000  0.000  0.000  0.000  0.000  0.000  0.000  0.000  0.000  0.000
   10  0.000  0.000  0.000  0.000  0.000  0.000  0.000  0.000  0.000  0.000  0.000  0.000  0.000  0.000  0.000  0.000  0.000
   11  0.000  0.000  0.000  0.000  0.000  0.000  0.000  0.000  0.000  0.000  0.000  0.000  0.000  0.000  0.000  0.000  0.000
   12  0.000  0.000  0.000  0.000  0.000  0.000  0.000  0.000  0.000  0.000  0.000  0.000  0.000  0.000  0.000  0.000  0.000
   13  0.000  0.000  0.000  0.000  0.000  0.000  0.000  0.000  0.000  0.000  0.000  0.000  0.000  0.000  0.000  0.000  0.000
   14  0.000  0.000  0.000  0.000  0.000  0.000  0.000  0.000  0.000  0.000  0.000  0.000  0.000  0.000  0.000  0.000  0.000
   15  0.000  0.000  0.000  0.000  0.000  0.000  0.000  0.000  0.000  0.000  0.000  0.000  0.000  0.000  0.000  0.000  0.000
   16  0.000  0.000  0.000  0.000  0.000  0.000  0.000  0.000  0.000  0.000  0.000  0.000  0.000  0.000  0.000  0.000  0.001
   17  0.000  0.000  0.000  0.000  0.000  0.000  0.000  0.000  0.000  0.000  0.000  0.000  0.000  0.000  0.000  0.000  0.000
   18  0.000  0.000  0.000  0.000  0.000  0.000  0.000  0.000  0.000  0.000  0.000  0.000  0.000  0.000  0.000  0.000  0.000
   19  0.000  0.000  0.000  0.000  0.000  0.000  0.000  0.000  0.000  0.000  0.000  0.000  0.000  0.000  0.000  0.000  0.000
   20  0.000  0.000  0.000  0.000  0.000  0.000  0.000  0.000  0.000  0.000  0.000  0.000  0.000  0.000  0.000  0.000  0.000
   21  0.000  0.000  0.000  0.000  0.000  0.000  0.000  0.000  0.000  0.000  0.000  0.000  0.000  0.000  0.000  0.000  0.001
   22  0.000  0.019  0.001  0.014  0.000  0.000  0.000  0.000  0.000  0.000  0.000  0.000  0.000  0.000  0.000  0.000  0.034
   23  0.000  0.007  0.001  0.000  0.000  0.000  0.000  0.000  0.000  0.000  0.000  0.000  0.000  0.000  0.000  0.000  0.008
   24  0.000  0.000  0.000  0.001  0.000  0.000  0.000  0.000  0.000  0.000  0.000  0.000  0.000  0.000  0.000  0.000  0.001
   25  0.000  0.001  0.007  0.002  0.000  0.000  0.000  0.000  0.000  0.000  0.000  0.000  0.000  0.000  0.000  0.000  0.010
   26  0.000  0.005  0.002  0.003  0.000  0.000  0.000  0.000  0.000  0.000  0.000  0.000  0.000  0.000  0.000  0.000  0.009
   27  0.000  0.000  0.000  0.002  0.000  0.000  0.000  0.000  0.000  0.000  0.000  0.000  0.000  0.000  0.000  0.000  0.002
   28  0.000  0.000  0.000  0.002  0.000  0.000  0.000  0.000  0.000  0.000  0.000  0.000  0.000  0.000  0.000  0.000  0.003
   29  0.000  0.000  0.002  0.000  0.000  0.000  0.000  0.000  0.000  0.000  0.000  0.000  0.000  0.000  0.000  0.000  0.003
   30  0.000  0.000  0.000  0.000  0.000  0.000  0.000  0.000  0.000  0.000  0.000  0.000  0.000  0.000  0.000  0.000  0.001
   31  0.000  0.001  0.000  0.001  0.000  0.000  0.000  0.000  0.000  0.000  0.000  0.000  0.000  0.000  0.000  0.000  0.002
   32  0.000  0.000  0.000  0.001  0.000  0.000  0.000  0.000  0.000  0.000  0.000  0.000  0.000  0.000  0.000  0.000  0.001
   33  0.000  0.001  0.002  0.001  0.000  0.000  0.000  0.000  0.000  0.000  0.000  0.000  0.000  0.000  0.000  0.000  0.003
   34  0.000  0.000  0.010  0.002  0.000  0.000  0.000  0.000  0.000  0.000  0.000  0.000  0.000  0.000  0.000  0.000  0.011
   35  0.000  0.001  0.008  0.001  0.000  0.000  0.000  0.000  0.000  0.000  0.000  0.000  0.000  0.000  0.000  0.000  0.009
   36  0.000  0.000  0.000  0.000  0.000  0.000  0.000  0.000  0.000  0.000  0.000  0.000  0.000  0.000  0.000  0.000  0.000
   37  0.000  0.004  0.001  0.007  0.000  0.000  0.000  0.000  0.000  0.000  0.000  0.000  0.000  0.000  0.000  0.000  0.012
   38  0.000  0.001  0.000  0.000  0.000  0.000  0.000  0.000  0.000  0.000  0.000  0.000  0.000  0.000  0.000  0.000  0.002
   39  0.000  0.005  0.001  0.000  0.000  0.000  0.000  0.000  0.000  0.000  0.000  0.000  0.000  0.000  0.000  0.000  0.005
   40  0.000  0.004  0.002  0.000  0.000  0.000  0.000  0.000  0.000  0.000  0.000  0.000  0.000  0.000  0.000  0.000  0.006
   41  0.000  0.000  0.000  0.000  0.000  0.000  0.000  0.000  0.000  0.000  0.000  0.000  0.000  0.000  0.000  0.000  0.000
   42  0.000  0.003  0.001  0.001  0.000  0.000  0.000  0.000  0.000  0.000  0.000  0.000  0.000  0.000  0.000  0.000  0.006
   43  0.000  0.000  0.016  0.018  0.000  0.000  0.000  0.000  0.000  0.000  0.000  0.000  0.000  0.000  0.000  0.000  0.035
   44  0.000  0.000  0.000  0.000  0.000  0.000  0.000  0.000  0.000  0.000  0.000  0.000  0.000  0.000  0.000  0.000  0.000
   45  0.000  0.002  0.001  0.000  0.000  0.000  0.000  0.000  0.000  0.000  0.000  0.000  0.000  0.000  0.000  0.000  0.003
   46  0.000  0.002  0.001  0.006  0.000  0.000  0.000  0.000  0.000  0.000  0.000  0.000  0.000  0.000  0.000  0.000  0.008
   47  0.000  0.000  0.003  0.003  0.000  0.000  0.000  0.000  0.000  0.000  0.000  0.000  0.000  0.000  0.000  0.000  0.006
   48  0.000  0.000  0.003  0.003  0.000  0.000  0.000  0.000  0.000  0.000  0.000  0.000  0.000  0.000  0.000  0.000  0.006
   49  0.000  0.000  0.005  0.010  0.000  0.000  0.000  0.000  0.000  0.000  0.000  0.000  0.000  0.000  0.000  0.000  0.015
   50  0.001  0.012  0.008  0.022  0.000  0.000  0.000  0.000  0.000  0.000  0.000  0.000  0.000  0.000  0.000  0.000  0.043
   51  0.000  0.006  0.011  0.010  0.000  0.000  0.000  0.000  0.000  0.000  0.000  0.000  0.000  0.000  0.000  0.000  0.027
   52  0.000  0.001  0.000  0.000  0.000  0.000  0.000  0.000  0.000  0.000  0.000  0.000  0.000  0.000  0.000  0.000  0.001
   53  0.000  0.001  0.000  0.000  0.000  0.000  0.000  0.000  0.000  0.000  0.000  0.000  0.000  0.000  0.000  0.000  0.001
   54  0.001  0.000  0.000  0.000  0.000  0.000  0.000  0.000  0.000  0.000  0.000  0.000  0.000  0.000  0.000  0.000  0.002
   55  0.003  0.000  0.000  0.002  0.000  0.000  0.000  0.000  0.000  0.000  0.000  0.000  0.000  0.000  0.000  0.000  0.005
   56  0.005  0.003  0.001  0.000  0.000  0.000  0.000  0.000  0.000  0.000  0.000  0.000  0.000  0.000  0.000  0.000  0.010
   57  0.005  0.001  0.000  0.000  0.000  0.000  0.000  0.000  0.000  0.000  0.000  0.000  0.000  0.000  0.000  0.000  0.006
   58  0.004  0.000  0.000  0.000  0.000  0.000  0.000  0.000  0.000  0.000  0.000  0.000  0.000  0.000  0.000  0.000  0.004
   59  0.001  0.000  0.000  0.000  0.000  0.000  0.000  0.000  0.000  0.000  0.000  0.000  0.000  0.000  0.000  0.000  0.001
   60  0.005  0.000  0.000  0.000  0.000  0.000  0.000  0.000  0.000  0.000  0.000  0.000  0.000  0.000  0.000  0.000  0.007
   61  0.029  0.001  0.003  0.018  0.000  0.000  0.000  0.000  0.000  0.000  0.000  0.000  0.000  0.000  0.000  0.000  0.054
   62  0.071  0.007  0.010  0.007  0.000  0.000  0.000  0.001  0.000  0.000  0.000  0.001  0.000  0.000  0.000  0.001  0.098
   63  0.008  0.001  0.005  0.002  0.000  0.000  0.000  0.000  0.000  0.000  0.000  0.000  0.000  0.000  0.000  0.000  0.016
   64  0.001  0.000  0.000  0.000  0.000  0.000  0.000  0.000  0.000  0.000  0.000  0.000  0.000  0.000  0.000  0.000  0.001
tot    0.135  0.120  0.177  0.252  0.002  0.001  0.001  0.002  0.001  0.001  0.001  0.001  0.000  0.001  0.001  0.001  0.697
```

In LAK, on a 3×3×2 mesh, the highest filled level is at 0.3333 eV. The settings and the last cycles are below, and then, as a sample of VASP's projections, those of the highest filled band at the first k-point. The atoms are 4 O, 16 K, 1 Ca, 32 Br, 11 Pb, in that order.

```
ENCUT = 500
ISMEAR = 0
SIGMA = 0.03
METAGGA = LAK
LORBIT = 1
RWIGS = 0.85 1.45 1.45 1.2 1.45

       N       E                     dE             d eps       ncg     rms          rms(c)
DAV:   9     0.102785365415E+04    0.10906E-03   -0.16187E-03  9000   0.997E-02    0.261E-02
DAV:  10     0.102785367824E+04    0.24096E-04   -0.24351E-04  6168   0.520E-02
   1 F= 0.10278537E+04 E0= 0.10278537E+04  d E =-.195213E-85

band   289 # energy    0.29631569 # occ.  2.00000000
ion      s     py     pz     px    dxy    dyz    dz2    dxz  x2-y2  fy3x2   fxyz   fyz2    fz3   fxz2   fzx2    fx3    tot
    1  0.000  0.000  0.000  0.003  0.000  0.000  0.000  0.000  0.000  0.000  0.000  0.000  0.000  0.000  0.000  0.000  0.003
    2  0.000  0.029  0.039  0.062  0.000  0.000  0.000  0.000  0.000  0.000  0.000  0.000  0.000  0.000  0.000  0.000  0.131
    3  0.000  0.004  0.032  0.063  0.000  0.000  0.000  0.000  0.000  0.000  0.000  0.000  0.000  0.000  0.000  0.000  0.099
    4  0.000  0.002  0.003  0.003  0.000  0.000  0.000  0.000  0.000  0.000  0.000  0.000  0.000  0.000  0.000  0.000  0.008
    5  0.000  0.000  0.000  0.000  0.000  0.000  0.000  0.000  0.000  0.000  0.000  0.000  0.000  0.000  0.000  0.000  0.000
    6  0.000  0.000  0.000  0.000  0.000  0.000  0.000  0.000  0.000  0.000  0.000  0.000  0.000  0.000  0.000  0.000  0.000
    7  0.000  0.000  0.000  0.000  0.000  0.000  0.000  0.000  0.000  0.000  0.000  0.000  0.000  0.000  0.000  0.000  0.000
    8  0.000  0.000  0.000  0.000  0.000  0.000  0.000  0.000  0.000  0.000  0.000  0.000  0.000  0.000  0.000  0.000  0.000
    9  0.000  0.000  0.000  0.000  0.000  0.000  0.000  0.000  0.000  0.000  0.000  0.000  0.000  0.000  0.000  0.000  0.000
   10  0.000  0.000  0.000  0.000  0.000  0.000  0.000  0.000  0.000  0.000  0.000  0.000  0.000  0.000  0.000  0.000  0.000
   11  0.000  0.000  0.000  0.000  0.000  0.000  0.000  0.000  0.000  0.000  0.000  0.000  0.000  0.000  0.000  0.000  0.000
   12  0.000  0.000  0.000  0.000  0.000  0.000  0.000  0.000  0.000  0.000  0.000  0.000  0.000  0.000  0.000  0.000  0.000
   13  0.000  0.000  0.000  0.000  0.000  0.000  0.000  0.000  0.000  0.000  0.000  0.000  0.000  0.000  0.000  0.000  0.000
   14  0.000  0.000  0.000  0.000  0.000  0.000  0.000  0.000  0.000  0.000  0.000  0.000  0.000  0.000  0.000  0.000  0.000
   15  0.000  0.000  0.000  0.000  0.000  0.000  0.000  0.000  0.000  0.000  0.000  0.000  0.000  0.000  0.000  0.000  0.000
   16  0.000  0.000  0.000  0.000  0.000  0.000  0.000  0.000  0.000  0.000  0.000  0.000  0.000  0.000  0.000  0.000  0.001
   17  0.000  0.000  0.000  0.000  0.000  0.000  0.000  0.000  0.000  0.000  0.000  0.000  0.000  0.000  0.000  0.000  0.000
   18  0.000  0.000  0.000  0.000  0.000  0.000  0.000  0.000  0.000  0.000  0.000  0.000  0.000  0.000  0.000  0.000  0.000
   19  0.000  0.000  0.000  0.000  0.000  0.000  0.000  0.000  0.000  0.000  0.000  0.000  0.000  0.000  0.000  0.000  0.000
   20  0.000  0.000  0.000  0.000  0.000  0.000  0.000  0.000  0.000  0.000  0.000  0.000  0.000  0.000  0.000  0.000  0.000
   21  0.000  0.000  0.000  0.000  0.000  0.000  0.000  0.000  0.000  0.000  0.000  0.000  0.000  0.000  0.000  0.000  0.000
   22  0.000  0.018  0.000  0.012  0.000  0.000  0.000  0.000  0.000  0.000  0.000  0.000  0.000  0.000  0.000  0.000  0.030
   23  0.000  0.005  0.001  0.000  0.000  0.000  0.000  0.000  0.000  0.000  0.000  0.000  0.000  0.000  0.000  0.000  0.006
   24  0.000  0.000  0.000  0.001  0.000  0.000  0.000  0.000  0.000  0.000  0.000  0.000  0.000  0.000  0.000  0.000  0.002
   25  0.000  0.001  0.005  0.001  0.000  0.000  0.000  0.000  0.000  0.000  0.000  0.000  0.000  0.000  0.000  0.000  0.007
   26  0.000  0.004  0.002  0.002  0.000  0.000  0.000  0.000  0.000  0.000  0.000  0.000  0.000  0.000  0.000  0.000  0.007
   27  0.000  0.000  0.000  0.001  0.000  0.000  0.000  0.000  0.000  0.000  0.000  0.000  0.000  0.000  0.000  0.000  0.001
   28  0.000  0.000  0.000  0.002  0.000  0.000  0.000  0.000  0.000  0.000  0.000  0.000  0.000  0.000  0.000  0.000  0.002
   29  0.000  0.000  0.001  0.000  0.000  0.000  0.000  0.000  0.000  0.000  0.000  0.000  0.000  0.000  0.000  0.000  0.001
   30  0.000  0.000  0.000  0.000  0.000  0.000  0.000  0.000  0.000  0.000  0.000  0.000  0.000  0.000  0.000  0.000  0.000
   31  0.000  0.001  0.000  0.001  0.000  0.000  0.000  0.000  0.000  0.000  0.000  0.000  0.000  0.000  0.000  0.000  0.001
   32  0.000  0.000  0.000  0.001  0.000  0.000  0.000  0.000  0.000  0.000  0.000  0.000  0.000  0.000  0.000  0.000  0.001
   33  0.000  0.001  0.001  0.001  0.000  0.000  0.000  0.000  0.000  0.000  0.000  0.000  0.000  0.000  0.000  0.000  0.003
   34  0.000  0.000  0.010  0.001  0.000  0.000  0.000  0.000  0.000  0.000  0.000  0.000  0.000  0.000  0.000  0.000  0.012
   35  0.000  0.000  0.005  0.000  0.000  0.000  0.000  0.000  0.000  0.000  0.000  0.000  0.000  0.000  0.000  0.000  0.006
   36  0.000  0.000  0.000  0.000  0.000  0.000  0.000  0.000  0.000  0.000  0.000  0.000  0.000  0.000  0.000  0.000  0.000
   37  0.000  0.007  0.001  0.006  0.000  0.000  0.000  0.000  0.000  0.000  0.000  0.000  0.000  0.000  0.000  0.000  0.014
   38  0.000  0.001  0.000  0.000  0.000  0.000  0.000  0.000  0.000  0.000  0.000  0.000  0.000  0.000  0.000  0.000  0.001
   39  0.000  0.003  0.001  0.000  0.000  0.000  0.000  0.000  0.000  0.000  0.000  0.000  0.000  0.000  0.000  0.000  0.003
   40  0.000  0.004  0.002  0.000  0.000  0.000  0.000  0.000  0.000  0.000  0.000  0.000  0.000  0.000  0.000  0.000  0.006
   41  0.000  0.000  0.000  0.000  0.000  0.000  0.000  0.000  0.000  0.000  0.000  0.000  0.000  0.000  0.000  0.000  0.000
   42  0.000  0.002  0.001  0.000  0.000  0.000  0.000  0.000  0.000  0.000  0.000  0.000  0.000  0.000  0.000  0.000  0.003
   43  0.000  0.000  0.015  0.016  0.000  0.000  0.000  0.000  0.000  0.000  0.000  0.000  0.000  0.000  0.000  0.000  0.032
   44  0.000  0.000  0.000  0.000  0.000  0.000  0.000  0.000  0.000  0.000  0.000  0.000  0.000  0.000  0.000  0.000  0.000
   45  0.000  0.001  0.001  0.000  0.000  0.000  0.000  0.000  0.000  0.000  0.000  0.000  0.000  0.000  0.000  0.000  0.002
   46  0.000  0.001  0.000  0.004  0.000  0.000  0.000  0.000  0.000  0.000  0.000  0.000  0.000  0.000  0.000  0.000  0.006
   47  0.000  0.000  0.003  0.003  0.000  0.000  0.000  0.000  0.000  0.000  0.000  0.000  0.000  0.000  0.000  0.000  0.005
   48  0.000  0.000  0.003  0.002  0.000  0.000  0.000  0.000  0.000  0.000  0.000  0.000  0.000  0.000  0.000  0.000  0.006
   49  0.000  0.000  0.006  0.013  0.000  0.000  0.000  0.000  0.000  0.000  0.000  0.000  0.000  0.000  0.000  0.000  0.019
   50  0.001  0.010  0.007  0.021  0.000  0.000  0.000  0.000  0.000  0.000  0.000  0.000  0.000  0.000  0.000  0.000  0.039
   51  0.000  0.004  0.009  0.009  0.000  0.000  0.000  0.000  0.000  0.000  0.000  0.000  0.000  0.000  0.000  0.000  0.022
   52  0.000  0.001  0.000  0.000  0.000  0.000  0.000  0.000  0.000  0.000  0.000  0.000  0.000  0.000  0.000  0.000  0.001
   53  0.000  0.000  0.000  0.000  0.000  0.000  0.000  0.000  0.000  0.000  0.000  0.000  0.000  0.000  0.000  0.000  0.001
   54  0.001  0.000  0.000  0.000  0.000  0.000  0.000  0.000  0.000  0.000  0.000  0.000  0.000  0.000  0.000  0.000  0.001
   55  0.002  0.000  0.000  0.001  0.000  0.000  0.000  0.000  0.000  0.000  0.000  0.000  0.000  0.000  0.000  0.000  0.004
   56  0.003  0.002  0.001  0.000  0.000  0.000  0.000  0.000  0.000  0.000  0.000  0.000  0.000  0.000  0.000  0.000  0.007
   57  0.003  0.001  0.000  0.000  0.000  0.000  0.000  0.000  0.000  0.000  0.000  0.000  0.000  0.000  0.000  0.000  0.004
   58  0.003  0.000  0.000  0.000  0.000  0.000  0.000  0.000  0.000  0.000  0.000  0.000  0.000  0.000  0.000  0.000  0.003
   59  0.001  0.000  0.000  0.000  0.000  0.000  0.000  0.000  0.000  0.000  0.000  0.000  0.000  0.000  0.000  0.000  0.001
   60  0.003  0.000  0.000  0.000  0.000  0.000  0.000  0.000  0.000  0.000  0.000  0.000  0.000  0.000  0.000  0.000  0.005
   61  0.038  0.001  0.004  0.021  0.000  0.000  0.000  0.001  0.000  0.000  0.000  0.001  0.000  0.000  0.000  0.000  0.068
   62  0.073  0.008  0.011  0.008  0.000  0.000  0.000  0.001  0.000  0.000  0.000  0.001  0.000  0.000  0.000  0.001  0.104
   63  0.006  0.001  0.004  0.002  0.000  0.000  0.000  0.000  0.000  0.000  0.000  0.000  0.000  0.000  0.000  0.000  0.013
   64  0.001  0.000  0.000  0.000  0.000  0.000  0.000  0.000  0.000  0.000  0.000  0.000  0.000  0.000  0.000  0.000  0.001
tot    0.136  0.115  0.169  0.262  0.001  0.001  0.001  0.002  0.002  0.001  0.001  0.002  0.000  0.001  0.001  0.001  0.697
```

The filled states of r²SCAN, per eV and atom, summed from VASP's projections with a Gaussian of standard deviation 0.15 eV, and the two spectra in barns per eV and atom, are below. Rows with next to no filled states are left out.

| Binding energy (eV) | O s | O p | K s | K p | K d | Ca p | Br s | Br p | Pb s | Pb p | Pb d | At 1.5 keV | At 6 keV |
| --- | --- | --- | --- | --- | --- | --- | --- | --- | --- | --- | --- | --- | --- |
| -0.4 | 0.000 | 0.000 | 0.000 | 0.000 | 0.000 | 0.000 | 0.000 | 0.000 | 0.000 | 0.000 | 0.000 | 14.2 | 0.555 |
| -0.2 | 0.000 | 0.007 | 0.000 | 0.000 | 0.000 | 0.000 | 0.000 | 0.011 | 0.005 | 0.002 | 0.000 | 57.7 | 2.18 |
| 0.0 | 0.000 | 0.033 | 0.000 | 0.000 | 0.000 | 0.000 | 0.000 | 0.066 | 0.024 | 0.009 | 0.001 | 158 | 5.67 |
| 0.2 | 0.000 | 0.051 | 0.000 | 0.001 | 0.001 | 0.000 | 0.000 | 0.186 | 0.045 | 0.015 | 0.001 | 323 | 10.8 |
| 0.4 | 0.000 | 0.052 | 0.000 | 0.002 | 0.002 | 0.000 | 0.000 | 0.359 | 0.047 | 0.013 | 0.002 | 538 | 16.8 |
| 0.6 | 0.000 | 0.061 | 0.000 | 0.003 | 0.004 | 0.000 | 0.000 | 0.572 | 0.034 | 0.011 | 0.002 | 774 | 22.9 |
| 0.8 | 0.000 | 0.076 | 0.001 | 0.005 | 0.005 | 0.000 | 0.000 | 0.772 | 0.021 | 0.010 | 0.003 | 987 | 28.2 |
| 1.0 | 0.000 | 0.080 | 0.001 | 0.006 | 0.005 | 0.001 | 0.000 | 0.893 | 0.015 | 0.011 | 0.005 | 1120 | 31.6 |
| 1.2 | 0.000 | 0.082 | 0.001 | 0.007 | 0.005 | 0.001 | 0.001 | 0.904 | 0.011 | 0.012 | 0.007 | 1150 | 32.2 |
| 1.4 | 0.000 | 0.073 | 0.002 | 0.008 | 0.004 | 0.001 | 0.001 | 0.815 | 0.008 | 0.013 | 0.007 | 1070 | 30.1 |
| 1.6 | 0.000 | 0.062 | 0.003 | 0.008 | 0.003 | 0.001 | 0.001 | 0.701 | 0.006 | 0.016 | 0.006 | 945 | 26.7 |
| 1.8 | 0.000 | 0.057 | 0.003 | 0.006 | 0.002 | 0.001 | 0.001 | 0.581 | 0.005 | 0.020 | 0.005 | 806 | 23 |
| 2.0 | 0.000 | 0.046 | 0.003 | 0.005 | 0.001 | 0.001 | 0.002 | 0.478 | 0.004 | 0.025 | 0.004 | 689 | 20 |
| 2.2 | 0.000 | 0.036 | 0.003 | 0.004 | 0.001 | 0.001 | 0.002 | 0.423 | 0.004 | 0.032 | 0.003 | 601 | 17.8 |
| 2.4 | 0.000 | 0.032 | 0.002 | 0.003 | 0.001 | 0.001 | 0.002 | 0.382 | 0.003 | 0.038 | 0.003 | 522 | 15.8 |
| 2.6 | 0.000 | 0.032 | 0.001 | 0.002 | 0.001 | 0.001 | 0.002 | 0.304 | 0.003 | 0.039 | 0.002 | 419 | 13.1 |
| 2.8 | 0.000 | 0.042 | 0.001 | 0.001 | 0.000 | 0.000 | 0.001 | 0.176 | 0.003 | 0.032 | 0.003 | 302 | 9.75 |
| 3.0 | 0.000 | 0.060 | 0.000 | 0.001 | 0.000 | 0.001 | 0.001 | 0.112 | 0.003 | 0.031 | 0.003 | 204 | 6.86 |
| 3.2 | 0.000 | 0.050 | 0.000 | 0.000 | 0.000 | 0.000 | 0.001 | 0.071 | 0.002 | 0.023 | 0.003 | 125 | 4.34 |
| 3.4 | 0.000 | 0.015 | 0.000 | 0.000 | 0.000 | 0.000 | 0.000 | 0.019 | 0.000 | 0.007 | 0.001 | 59 | 2.09 |
| 3.6 | 0.000 | 0.001 | 0.000 | 0.000 | 0.000 | 0.000 | 0.000 | 0.001 | 0.000 | 0.001 | 0.000 | 18.5 | 0.659 |
| 5.4 | 0.000 | 0.000 | 0.000 | 0.000 | 0.000 | 0.000 | 0.000 | 0.000 | 0.001 | 0.000 | 0.000 | 12.2 | 0.798 |
| 5.6 | 0.002 | 0.001 | 0.000 | 0.000 | 0.000 | 0.000 | 0.001 | 0.002 | 0.022 | 0.000 | 0.000 | 34.9 | 2.29 |
| 5.8 | 0.007 | 0.003 | 0.000 | 0.000 | 0.000 | 0.000 | 0.002 | 0.007 | 0.071 | 0.001 | 0.001 | 56.6 | 3.71 |
| 6.0 | 0.005 | 0.002 | 0.000 | 0.000 | 0.000 | 0.000 | 0.002 | 0.005 | 0.059 | 0.001 | 0.001 | 52.7 | 3.46 |
| 6.2 | 0.001 | 0.000 | 0.000 | 0.000 | 0.000 | 0.000 | 0.000 | 0.001 | 0.012 | 0.000 | 0.000 | 32 | 2.12 |
| 6.4 | 0.000 | 0.000 | 0.000 | 0.000 | 0.000 | 0.000 | 0.000 | 0.000 | 0.004 | 0.000 | 0.000 | 32.1 | 2.22 |
| 6.6 | 0.001 | 0.004 | 0.000 | 0.000 | 0.000 | 0.000 | 0.002 | 0.003 | 0.043 | 0.000 | 0.000 | 77.5 | 5.44 |
| 6.8 | 0.002 | 0.014 | 0.000 | 0.000 | 0.000 | 0.000 | 0.007 | 0.012 | 0.158 | 0.000 | 0.001 | 154 | 10.9 |
| 7.0 | 0.002 | 0.022 | 0.000 | 0.000 | 0.000 | 0.000 | 0.010 | 0.021 | 0.254 | 0.001 | 0.001 | 206 | 14.6 |
| 7.2 | 0.001 | 0.022 | 0.000 | 0.000 | 0.000 | 0.000 | 0.007 | 0.017 | 0.215 | 0.001 | 0.001 | 184 | 13 |
| 7.4 | 0.000 | 0.012 | 0.000 | 0.000 | 0.000 | 0.000 | 0.002 | 0.006 | 0.089 | 0.001 | 0.000 | 109 | 7.74 |
| 7.6 | 0.000 | 0.002 | 0.000 | 0.000 | 0.000 | 0.000 | 0.000 | 0.001 | 0.012 | 0.000 | 0.000 | 41.5 | 2.95 |
| 11.8 | 0.000 | 0.000 | 0.000 | 0.019 | 0.000 | 0.000 | 0.002 | 0.000 | 0.000 | 0.000 | 0.000 | 161 | 2.7 |
| 12.0 | 0.000 | 0.000 | 0.000 | 0.281 | 0.000 | 0.000 | 0.024 | 0.000 | 0.000 | 0.000 | 0.000 | 572 | 8.98 |
| 12.2 | 0.000 | 0.000 | 0.000 | 1.445 | 0.000 | 0.000 | 0.071 | 0.001 | 0.000 | 0.000 | 0.000 | 1250 | 18.6 |
| 12.4 | 0.000 | 0.000 | 0.000 | 2.839 | 0.000 | 0.000 | 0.083 | 0.001 | 0.000 | 0.000 | 0.000 | 1660 | 23.8 |
| 12.6 | 0.000 | 0.000 | 0.000 | 1.808 | 0.000 | 0.000 | 0.036 | 0.001 | 0.000 | 0.000 | 0.000 | 1340 | 18.7 |
| 12.8 | 0.000 | 0.000 | 0.000 | 0.314 | 0.000 | 0.000 | 0.008 | 0.000 | 0.000 | 0.000 | 0.000 | 664 | 10.5 |
| 13.0 | 0.000 | 0.000 | 0.000 | 0.025 | 0.000 | 0.000 | 0.043 | 0.000 | 0.000 | 0.000 | 0.000 | 300 | 9.33 |
| 13.2 | 0.000 | 0.000 | 0.000 | 0.031 | 0.000 | 0.000 | 0.135 | 0.000 | 0.000 | 0.000 | 0.001 | 366 | 19.5 |
| 13.4 | 0.000 | 0.000 | 0.000 | 0.031 | 0.000 | 0.000 | 0.372 | 0.000 | 0.000 | 0.000 | 0.009 | 716 | 40.8 |
| 13.6 | 0.002 | 0.000 | 0.000 | 0.052 | 0.000 | 0.000 | 0.839 | 0.000 | 0.001 | 0.001 | 0.021 | 1120 | 64.1 |
| 13.8 | 0.003 | 0.000 | 0.000 | 0.055 | 0.000 | 0.000 | 0.927 | 0.000 | 0.003 | 0.001 | 0.024 | 1260 | 72.5 |
| 14.0 | 0.003 | 0.000 | 0.000 | 0.038 | 0.000 | 0.001 | 0.726 | 0.000 | 0.004 | 0.001 | 0.020 | 1040 | 59.8 |
| 14.2 | 0.002 | 0.000 | 0.000 | 0.015 | 0.000 | 0.000 | 0.331 | 0.000 | 0.002 | 0.001 | 0.010 | 642 | 36.4 |
| 14.4 | 0.004 | 0.000 | 0.000 | 0.002 | 0.000 | 0.000 | 0.052 | 0.000 | 0.001 | 0.000 | 0.015 | 358 | 18.5 |
| 14.6 | 0.017 | 0.000 | 0.000 | 0.000 | 0.000 | 0.000 | 0.008 | 0.000 | 0.001 | 0.001 | 0.068 | 294 | 12.6 |
| 14.8 | 0.022 | 0.000 | 0.000 | 0.000 | 0.000 | 0.000 | 0.006 | 0.000 | 0.002 | 0.001 | 0.090 | 312 | 12.4 |
| 15.0 | 0.010 | 0.000 | 0.000 | 0.000 | 0.000 | 0.000 | 0.003 | 0.000 | 0.001 | 0.000 | 0.050 | 384 | 15.2 |
| 15.2 | 0.009 | 0.000 | 0.000 | 0.000 | 0.000 | 0.000 | 0.003 | 0.000 | 0.001 | 0.000 | 0.092 | 814 | 32.3 |
| 15.4 | 0.011 | 0.000 | 0.000 | 0.000 | 0.000 | 0.000 | 0.005 | 0.000 | 0.002 | 0.000 | 0.340 | 2010 | 79.8 |
| 15.6 | 0.007 | 0.002 | 0.000 | 0.000 | 0.000 | 0.000 | 0.005 | 0.000 | 0.001 | 0.000 | 1.027 | 3880 | 154 |
| 15.8 | 0.003 | 0.003 | 0.000 | 0.000 | 0.000 | 0.000 | 0.006 | 0.000 | 0.000 | 0.000 | 1.696 | 5500 | 219 |
| 16.0 | 0.002 | 0.002 | 0.000 | 0.000 | 0.000 | 0.000 | 0.007 | 0.000 | 0.000 | 0.000 | 1.623 | 6060 | 241 |
| 16.2 | 0.001 | 0.001 | 0.000 | 0.000 | 0.000 | 0.000 | 0.009 | 0.001 | 0.000 | 0.000 | 1.619 | 5550 | 221 |
| 16.4 | 0.000 | 0.000 | 0.000 | 0.000 | 0.000 | 0.000 | 0.009 | 0.001 | 0.000 | 0.000 | 1.203 | 3980 | 159 |
| 16.6 | 0.000 | 0.000 | 0.000 | 0.000 | 0.000 | 0.000 | 0.002 | 0.000 | 0.000 | 0.000 | 0.266 | 1950 | 77.5 |
| 16.8 | 0.000 | 0.000 | 0.000 | 0.000 | 0.000 | 0.000 | 0.000 | 0.000 | 0.000 | 0.000 | 0.013 | 581 | 23.1 |
| 17.4 | 0.000 | 0.000 | 0.000 | 0.000 | 0.000 | 0.000 | 0.000 | 0.000 | 0.000 | 0.000 | 0.000 | 15.6 | 0.495 |
| 17.6 | 0.009 | 0.000 | 0.000 | 0.000 | 0.000 | 0.001 | 0.000 | 0.000 | 0.000 | 0.000 | 0.004 | 53.1 | 1.68 |
| 17.8 | 0.044 | 0.000 | 0.000 | 0.000 | 0.000 | 0.004 | 0.000 | 0.000 | 0.001 | 0.001 | 0.019 | 116 | 3.7 |
| 18.0 | 0.066 | 0.000 | 0.000 | 0.000 | 0.000 | 0.003 | 0.000 | 0.000 | 0.001 | 0.001 | 0.029 | 178 | 5.7 |
| 18.2 | 0.087 | 0.000 | 0.000 | 0.000 | 0.000 | 0.000 | 0.000 | 0.000 | 0.003 | 0.002 | 0.036 | 210 | 6.73 |
| 18.4 | 0.093 | 0.000 | 0.000 | 0.000 | 0.000 | 0.000 | 0.000 | 0.000 | 0.004 | 0.003 | 0.034 | 185 | 5.92 |
| 18.6 | 0.034 | 0.000 | 0.000 | 0.000 | 0.000 | 0.000 | 0.000 | 0.000 | 0.001 | 0.001 | 0.013 | 110 | 3.51 |
| 18.8 | 0.003 | 0.000 | 0.000 | 0.000 | 0.000 | 0.000 | 0.000 | 0.000 | 0.000 | 0.000 | 0.001 | 39.9 | 1.28 |
| 20.6 | 0.000 | 0.000 | 0.000 | 0.000 | 0.000 | 0.005 | 0.000 | 0.000 | 0.000 | 0.000 | 0.000 | 40.5 | 0.513 |
| 20.8 | 0.001 | 0.000 | 0.000 | 0.000 | 0.000 | 0.080 | 0.000 | 0.000 | 0.000 | 0.000 | 0.000 | 108 | 1.37 |
| 21.0 | 0.003 | 0.000 | 0.000 | 0.000 | 0.000 | 0.228 | 0.000 | 0.000 | 0.000 | 0.000 | 0.000 | 156 | 1.98 |
| 21.2 | 0.002 | 0.000 | 0.000 | 0.000 | 0.000 | 0.114 | 0.000 | 0.000 | 0.000 | 0.000 | 0.000 | 123 | 1.56 |
| 21.4 | 0.000 | 0.000 | 0.000 | 0.000 | 0.000 | 0.010 | 0.000 | 0.000 | 0.000 | 0.000 | 0.000 | 52.4 | 0.665 |
| 29.2 | 0.000 | 0.000 | 0.017 | 0.000 | 0.000 | 0.000 | 0.000 | 0.000 | 0.000 | 0.000 | 0.000 | 206 | 8.19 |
| 29.4 | 0.000 | 0.000 | 0.199 | 0.000 | 0.000 | 0.000 | 0.000 | 0.000 | 0.000 | 0.000 | 0.000 | 643 | 25.6 |
| 29.6 | 0.000 | 0.000 | 0.814 | 0.000 | 0.000 | 0.000 | 0.000 | 0.000 | 0.000 | 0.000 | 0.000 | 1190 | 47.1 |
| 29.8 | 0.000 | 0.000 | 0.986 | 0.000 | 0.000 | 0.000 | 0.000 | 0.000 | 0.000 | 0.000 | 0.000 | 1280 | 50.8 |
| 30.0 | 0.000 | 0.000 | 0.322 | 0.000 | 0.000 | 0.000 | 0.000 | 0.000 | 0.000 | 0.000 | 0.000 | 797 | 31.7 |
| 30.2 | 0.000 | 0.000 | 0.025 | 0.000 | 0.000 | 0.000 | 0.000 | 0.000 | 0.000 | 0.000 | 0.000 | 286 | 11.4 |

The peaks at 1.5 keV are below. A peak's place in LAK is the energy that has the same share of the electrons above it.

| Phase | Binding energy (eV) | In LAK (eV) | Height (b/eV per atom) | Made of |
| --- | --- | --- | --- | --- |
| F1-1 | 1.1 ± 0.1 | 1.2 | 1150 | Br p 95% |
| F1-1 | 7.0 ± <0.1 | 7.0 | 206 | Pb s 82% |
| F1-1 | 12.4 ± 0.2 | 12.6 | 1660 | K p 95% |
| F1-1 | 13.8 ± 0.1 | 13.9 | 1260 | Br s 90% |
| F1-1 | 16.0 ± 0.2 | 16.2 | 6060 | Pb d 100% |
| F1-1 | 18.2 ± 0.4 | 18.6 | 210 | Pb d 57%, O s 40% |
| F1-1 | 21.0 ± 0.3 | 21.3 | 156 | Ca p 98% |
| F1-1 | 29.7 ± 0.5 | 30.2 | 1320 | K s 100% |

### K16CaPb11Br32O4, polymorph F1, ordering F1-40

In r²SCAN, on a 3×3×2 mesh, the highest filled level is at 0.3247 eV. The settings and the last cycles are below, and then, as a sample of VASP's projections, those of the highest filled band at the first k-point. The atoms are 4 O, 16 K, 1 Ca, 32 Br, 11 Pb, in that order.

```
ENCUT = 500
ISMEAR = 0
SIGMA = 0.03
METAGGA = R2SCAN
LORBIT = 1
RWIGS = 0.85 1.45 1.45 1.2 1.45

       N       E                     dE             d eps       ncg     rms          rms(c)
DAV:   8    -0.131477043518E+04   -0.38438E-04   -0.19604E-03  8360   0.922E-02    0.265E-02
DAV:   9    -0.131477041375E+04    0.21428E-04   -0.11536E-04  5744   0.731E-02
   1 F= -.13147704E+04 E0= -.13147704E+04  d E =-.107337-119

band   289 # energy    0.27657626 # occ.  2.00000000
ion      s     py     pz     px    dxy    dyz    dz2    dxz  x2-y2  fy3x2   fxyz   fyz2    fz3   fxz2   fzx2    fx3    tot
    1  0.000  0.008  0.033  0.045  0.000  0.000  0.000  0.000  0.000  0.000  0.000  0.000  0.000  0.000  0.000  0.000  0.086
    2  0.000  0.006  0.013  0.004  0.000  0.000  0.000  0.000  0.000  0.000  0.000  0.000  0.000  0.000  0.000  0.000  0.024
    3  0.000  0.001  0.008  0.009  0.000  0.000  0.000  0.000  0.000  0.000  0.000  0.000  0.000  0.000  0.000  0.000  0.017
    4  0.000  0.038  0.031  0.029  0.000  0.000  0.000  0.000  0.000  0.000  0.000  0.000  0.000  0.000  0.000  0.000  0.098
    5  0.000  0.000  0.000  0.000  0.000  0.000  0.000  0.000  0.000  0.000  0.000  0.000  0.000  0.000  0.000  0.000  0.000
    6  0.000  0.000  0.000  0.000  0.000  0.000  0.000  0.000  0.000  0.000  0.000  0.000  0.000  0.000  0.000  0.000  0.000
    7  0.000  0.000  0.000  0.000  0.000  0.000  0.000  0.000  0.000  0.000  0.000  0.000  0.000  0.000  0.000  0.000  0.000
    8  0.000  0.000  0.000  0.000  0.000  0.000  0.000  0.000  0.000  0.000  0.000  0.000  0.000  0.000  0.000  0.000  0.000
    9  0.000  0.000  0.000  0.000  0.000  0.000  0.000  0.000  0.000  0.000  0.000  0.000  0.000  0.000  0.000  0.000  0.000
   10  0.000  0.000  0.000  0.000  0.000  0.000  0.000  0.000  0.000  0.000  0.000  0.000  0.000  0.000  0.000  0.000  0.000
   11  0.000  0.000  0.000  0.000  0.000  0.000  0.000  0.000  0.000  0.000  0.000  0.000  0.000  0.000  0.000  0.000  0.000
   12  0.000  0.000  0.000  0.000  0.000  0.000  0.000  0.000  0.000  0.000  0.000  0.000  0.000  0.000  0.000  0.000  0.000
   13  0.000  0.000  0.000  0.000  0.000  0.000  0.000  0.000  0.000  0.000  0.000  0.000  0.000  0.000  0.000  0.000  0.000
   14  0.000  0.000  0.000  0.000  0.000  0.000  0.000  0.000  0.000  0.000  0.000  0.000  0.000  0.000  0.000  0.000  0.000
   15  0.000  0.000  0.000  0.000  0.000  0.000  0.000  0.000  0.000  0.000  0.000  0.000  0.000  0.000  0.000  0.000  0.000
   16  0.000  0.000  0.000  0.000  0.000  0.000  0.000  0.000  0.000  0.000  0.000  0.000  0.000  0.000  0.000  0.000  0.000
   17  0.000  0.000  0.000  0.000  0.000  0.000  0.000  0.000  0.000  0.000  0.000  0.000  0.000  0.000  0.000  0.000  0.000
   18  0.000  0.000  0.000  0.000  0.000  0.000  0.000  0.000  0.000  0.000  0.000  0.000  0.000  0.000  0.000  0.000  0.000
   19  0.000  0.000  0.000  0.000  0.000  0.000  0.000  0.000  0.000  0.000  0.000  0.000  0.000  0.000  0.000  0.000  0.000
   20  0.000  0.000  0.000  0.000  0.000  0.000  0.000  0.000  0.000  0.000  0.000  0.000  0.000  0.000  0.000  0.000  0.000
   21  0.000  0.000  0.000  0.000  0.000  0.000  0.000  0.000  0.000  0.000  0.000  0.000  0.000  0.000  0.000  0.000  0.001
   22  0.000  0.001  0.001  0.001  0.000  0.000  0.000  0.000  0.000  0.000  0.000  0.000  0.000  0.000  0.000  0.000  0.004
   23  0.000  0.002  0.000  0.000  0.000  0.000  0.000  0.000  0.000  0.000  0.000  0.000  0.000  0.000  0.000  0.000  0.002
   24  0.000  0.000  0.004  0.003  0.000  0.000  0.000  0.000  0.000  0.000  0.000  0.000  0.000  0.000  0.000  0.000  0.007
   25  0.000  0.003  0.008  0.009  0.000  0.000  0.000  0.000  0.000  0.000  0.000  0.000  0.000  0.000  0.000  0.000  0.019
   26  0.000  0.032  0.004  0.019  0.000  0.000  0.000  0.000  0.000  0.000  0.000  0.000  0.000  0.000  0.000  0.000  0.055
   27  0.000  0.002  0.014  0.013  0.000  0.000  0.000  0.000  0.000  0.000  0.000  0.000  0.000  0.000  0.000  0.000  0.030
   28  0.000  0.000  0.000  0.000  0.000  0.000  0.000  0.000  0.000  0.000  0.000  0.000  0.000  0.000  0.000  0.000  0.000
   29  0.000  0.000  0.000  0.000  0.000  0.000  0.000  0.000  0.000  0.000  0.000  0.000  0.000  0.000  0.000  0.000  0.001
   30  0.000  0.001  0.000  0.003  0.000  0.000  0.000  0.000  0.000  0.000  0.000  0.000  0.000  0.000  0.000  0.000  0.005
   31  0.000  0.001  0.003  0.001  0.000  0.000  0.000  0.000  0.000  0.000  0.000  0.000  0.000  0.000  0.000  0.000  0.005
   32  0.000  0.000  0.005  0.000  0.000  0.000  0.000  0.000  0.000  0.000  0.000  0.000  0.000  0.000  0.000  0.000  0.005
   33  0.000  0.000  0.003  0.002  0.000  0.000  0.000  0.000  0.000  0.000  0.000  0.000  0.000  0.000  0.000  0.000  0.006
   34  0.000  0.003  0.008  0.000  0.000  0.000  0.000  0.000  0.000  0.000  0.000  0.000  0.000  0.000  0.000  0.000  0.011
   35  0.000  0.001  0.019  0.003  0.000  0.000  0.000  0.000  0.000  0.000  0.000  0.000  0.000  0.000  0.000  0.000  0.023
   36  0.000  0.010  0.000  0.000  0.000  0.000  0.000  0.000  0.000  0.000  0.000  0.000  0.000  0.000  0.000  0.000  0.010
   37  0.000  0.000  0.000  0.000  0.000  0.000  0.000  0.000  0.000  0.000  0.000  0.000  0.000  0.000  0.000  0.000  0.001
   38  0.000  0.010  0.000  0.008  0.000  0.000  0.000  0.000  0.000  0.000  0.000  0.000  0.000  0.000  0.000  0.000  0.019
   39  0.000  0.003  0.000  0.000  0.000  0.000  0.000  0.000  0.000  0.000  0.000  0.000  0.000  0.000  0.000  0.000  0.003
   40  0.000  0.001  0.001  0.000  0.000  0.000  0.000  0.000  0.000  0.000  0.000  0.000  0.000  0.000  0.000  0.000  0.002
   41  0.000  0.000  0.001  0.000  0.000  0.000  0.000  0.000  0.000  0.000  0.000  0.000  0.000  0.000  0.000  0.000  0.002
   42  0.000  0.001  0.001  0.001  0.000  0.000  0.000  0.000  0.000  0.000  0.000  0.000  0.000  0.000  0.000  0.000  0.003
   43  0.000  0.000  0.004  0.003  0.000  0.000  0.000  0.000  0.000  0.000  0.000  0.000  0.000  0.000  0.000  0.000  0.007
   44  0.000  0.001  0.001  0.001  0.000  0.000  0.000  0.000  0.000  0.000  0.000  0.000  0.000  0.000  0.000  0.000  0.003
   45  0.000  0.004  0.000  0.008  0.000  0.000  0.000  0.000  0.000  0.000  0.000  0.000  0.000  0.000  0.000  0.000  0.012
   46  0.000  0.001  0.000  0.002  0.000  0.000  0.000  0.000  0.000  0.000  0.000  0.000  0.000  0.000  0.000  0.000  0.002
   47  0.000  0.000  0.000  0.002  0.000  0.000  0.000  0.000  0.000  0.000  0.000  0.000  0.000  0.000  0.000  0.000  0.002
   48  0.000  0.000  0.001  0.000  0.000  0.000  0.000  0.000  0.000  0.000  0.000  0.000  0.000  0.000  0.000  0.000  0.001
   49  0.000  0.002  0.000  0.000  0.000  0.000  0.000  0.000  0.000  0.000  0.000  0.000  0.000  0.000  0.000  0.000  0.002
   50  0.000  0.014  0.003  0.003  0.000  0.000  0.000  0.000  0.000  0.000  0.000  0.000  0.000  0.000  0.000  0.000  0.019
   51  0.000  0.001  0.007  0.003  0.000  0.000  0.000  0.000  0.000  0.000  0.000  0.000  0.000  0.000  0.000  0.000  0.011
   52  0.000  0.000  0.000  0.000  0.000  0.000  0.000  0.000  0.000  0.000  0.000  0.000  0.000  0.000  0.000  0.000  0.000
   53  0.000  0.003  0.000  0.002  0.000  0.000  0.000  0.000  0.000  0.000  0.000  0.000  0.000  0.000  0.000  0.000  0.005
   54  0.001  0.000  0.000  0.000  0.000  0.000  0.000  0.000  0.000  0.000  0.000  0.000  0.000  0.000  0.000  0.000  0.002
   55  0.026  0.001  0.001  0.011  0.000  0.000  0.000  0.000  0.000  0.000  0.000  0.000  0.000  0.000  0.000  0.000  0.042
   56  0.002  0.001  0.000  0.000  0.000  0.000  0.000  0.000  0.000  0.000  0.000  0.000  0.000  0.000  0.000  0.000  0.003
   57  0.068  0.008  0.012  0.004  0.000  0.000  0.000  0.001  0.000  0.000  0.000  0.001  0.000  0.000  0.000  0.000  0.095
   58  0.002  0.000  0.001  0.002  0.000  0.000  0.000  0.000  0.000  0.000  0.000  0.000  0.000  0.000  0.000  0.000  0.006
   59  0.010  0.000  0.000  0.000  0.000  0.000  0.000  0.000  0.000  0.000  0.000  0.000  0.000  0.000  0.000  0.000  0.011
   60  0.002  0.000  0.000  0.000  0.000  0.000  0.000  0.000  0.000  0.000  0.000  0.000  0.000  0.000  0.000  0.000  0.003
   61  0.004  0.000  0.000  0.002  0.000  0.000  0.000  0.000  0.000  0.000  0.000  0.000  0.000  0.000  0.000  0.000  0.007
   62  0.001  0.001  0.001  0.000  0.000  0.000  0.000  0.000  0.000  0.000  0.000  0.000  0.000  0.000  0.000  0.000  0.005
   63  0.012  0.002  0.003  0.001  0.000  0.000  0.000  0.000  0.000  0.000  0.000  0.000  0.000  0.000  0.000  0.000  0.018
   64  0.002  0.000  0.000  0.000  0.000  0.000  0.000  0.000  0.000  0.000  0.000  0.000  0.000  0.000  0.000  0.000  0.002
tot    0.131  0.165  0.193  0.196  0.001  0.001  0.002  0.003  0.001  0.001  0.001  0.002  0.000  0.000  0.001  0.001  0.698
```

In LAK, on a 3×3×2 mesh, the highest filled level is at 0.4272 eV. The settings and the last cycles are below, and then, as a sample of VASP's projections, those of the highest filled band at the first k-point. The atoms are 4 O, 16 K, 1 Ca, 32 Br, 11 Pb, in that order.

```
ENCUT = 500
ISMEAR = 0
SIGMA = 0.03
METAGGA = LAK
LORBIT = 1
RWIGS = 0.85 1.45 1.45 1.2 1.45

       N       E                     dE             d eps       ncg     rms          rms(c)
DAV:   9     0.102801494809E+04    0.16101E-04   -0.14531E-03  8704   0.944E-02    0.484E-02
DAV:  10     0.102801499125E+04    0.43167E-04   -0.13810E-04  5384   0.554E-02
   1 F= 0.10280150E+04 E0= 0.10280150E+04  d E =-.181813E-79

band   289 # energy    0.38022240 # occ.  2.00000000
ion      s     py     pz     px    dxy    dyz    dz2    dxz  x2-y2  fy3x2   fxyz   fyz2    fz3   fxz2   fzx2    fx3    tot
    1  0.000  0.011  0.034  0.046  0.000  0.000  0.000  0.000  0.000  0.000  0.000  0.000  0.000  0.000  0.000  0.000  0.091
    2  0.000  0.009  0.015  0.008  0.000  0.000  0.000  0.000  0.000  0.000  0.000  0.000  0.000  0.000  0.000  0.000  0.032
    3  0.000  0.003  0.009  0.011  0.000  0.000  0.000  0.000  0.000  0.000  0.000  0.000  0.000  0.000  0.000  0.000  0.023
    4  0.000  0.040  0.033  0.033  0.000  0.000  0.000  0.000  0.000  0.000  0.000  0.000  0.000  0.000  0.000  0.000  0.105
    5  0.000  0.000  0.000  0.000  0.000  0.000  0.000  0.000  0.000  0.000  0.000  0.000  0.000  0.000  0.000  0.000  0.000
    6  0.000  0.000  0.000  0.000  0.000  0.000  0.000  0.000  0.000  0.000  0.000  0.000  0.000  0.000  0.000  0.000  0.000
    7  0.000  0.000  0.000  0.000  0.000  0.000  0.000  0.000  0.000  0.000  0.000  0.000  0.000  0.000  0.000  0.000  0.000
    8  0.000  0.000  0.000  0.000  0.000  0.000  0.000  0.000  0.000  0.000  0.000  0.000  0.000  0.000  0.000  0.000  0.000
    9  0.000  0.000  0.000  0.000  0.000  0.000  0.000  0.000  0.000  0.000  0.000  0.000  0.000  0.000  0.000  0.000  0.000
   10  0.000  0.000  0.000  0.000  0.000  0.000  0.000  0.000  0.000  0.000  0.000  0.000  0.000  0.000  0.000  0.000  0.000
   11  0.000  0.000  0.000  0.000  0.000  0.000  0.000  0.000  0.000  0.000  0.000  0.000  0.000  0.000  0.000  0.000  0.000
   12  0.000  0.000  0.000  0.000  0.000  0.000  0.000  0.000  0.000  0.000  0.000  0.000  0.000  0.000  0.000  0.000  0.000
   13  0.000  0.000  0.000  0.000  0.000  0.000  0.000  0.000  0.000  0.000  0.000  0.000  0.000  0.000  0.000  0.000  0.000
   14  0.000  0.000  0.000  0.000  0.000  0.000  0.000  0.000  0.000  0.000  0.000  0.000  0.000  0.000  0.000  0.000  0.000
   15  0.000  0.000  0.000  0.000  0.000  0.000  0.000  0.000  0.000  0.000  0.000  0.000  0.000  0.000  0.000  0.000  0.000
   16  0.000  0.000  0.000  0.000  0.000  0.000  0.000  0.000  0.000  0.000  0.000  0.000  0.000  0.000  0.000  0.000  0.000
   17  0.000  0.000  0.000  0.000  0.000  0.000  0.000  0.000  0.000  0.000  0.000  0.000  0.000  0.000  0.000  0.000  0.000
   18  0.000  0.000  0.000  0.000  0.000  0.000  0.000  0.000  0.000  0.000  0.000  0.000  0.000  0.000  0.000  0.000  0.000
   19  0.000  0.000  0.000  0.000  0.000  0.000  0.000  0.000  0.000  0.000  0.000  0.000  0.000  0.000  0.000  0.000  0.000
   20  0.000  0.000  0.000  0.000  0.000  0.000  0.000  0.000  0.000  0.000  0.000  0.000  0.000  0.000  0.000  0.000  0.000
   21  0.000  0.000  0.000  0.000  0.000  0.000  0.000  0.000  0.000  0.000  0.000  0.000  0.000  0.000  0.000  0.000  0.001
   22  0.000  0.001  0.001  0.001  0.000  0.000  0.000  0.000  0.000  0.000  0.000  0.000  0.000  0.000  0.000  0.000  0.003
   23  0.000  0.002  0.000  0.000  0.000  0.000  0.000  0.000  0.000  0.000  0.000  0.000  0.000  0.000  0.000  0.000  0.002
   24  0.000  0.000  0.002  0.002  0.000  0.000  0.000  0.000  0.000  0.000  0.000  0.000  0.000  0.000  0.000  0.000  0.004
   25  0.000  0.002  0.007  0.009  0.000  0.000  0.000  0.000  0.000  0.000  0.000  0.000  0.000  0.000  0.000  0.000  0.017
   26  0.000  0.029  0.004  0.016  0.000  0.000  0.000  0.000  0.000  0.000  0.000  0.000  0.000  0.000  0.000  0.000  0.049
   27  0.000  0.002  0.013  0.012  0.000  0.000  0.000  0.000  0.000  0.000  0.000  0.000  0.000  0.000  0.000  0.000  0.027
   28  0.000  0.000  0.000  0.000  0.000  0.000  0.000  0.000  0.000  0.000  0.000  0.000  0.000  0.000  0.000  0.000  0.000
   29  0.000  0.000  0.000  0.000  0.000  0.000  0.000  0.000  0.000  0.000  0.000  0.000  0.000  0.000  0.000  0.000  0.000
   30  0.000  0.001  0.000  0.002  0.000  0.000  0.000  0.000  0.000  0.000  0.000  0.000  0.000  0.000  0.000  0.000  0.004
   31  0.000  0.001  0.002  0.002  0.000  0.000  0.000  0.000  0.000  0.000  0.000  0.000  0.000  0.000  0.000  0.000  0.004
   32  0.000  0.000  0.005  0.000  0.000  0.000  0.000  0.000  0.000  0.000  0.000  0.000  0.000  0.000  0.000  0.000  0.006
   33  0.000  0.000  0.003  0.003  0.000  0.000  0.000  0.000  0.000  0.000  0.000  0.000  0.000  0.000  0.000  0.000  0.006
   34  0.000  0.003  0.008  0.001  0.000  0.000  0.000  0.000  0.000  0.000  0.000  0.000  0.000  0.000  0.000  0.000  0.012
   35  0.000  0.002  0.016  0.003  0.000  0.000  0.000  0.000  0.000  0.000  0.000  0.000  0.000  0.000  0.000  0.000  0.021
   36  0.000  0.007  0.000  0.000  0.000  0.000  0.000  0.000  0.000  0.000  0.000  0.000  0.000  0.000  0.000  0.000  0.008
   37  0.000  0.001  0.000  0.000  0.000  0.000  0.000  0.000  0.000  0.000  0.000  0.000  0.000  0.000  0.000  0.000  0.001
   38  0.000  0.008  0.000  0.007  0.000  0.000  0.000  0.000  0.000  0.000  0.000  0.000  0.000  0.000  0.000  0.000  0.015
   39  0.000  0.002  0.000  0.000  0.000  0.000  0.000  0.000  0.000  0.000  0.000  0.000  0.000  0.000  0.000  0.000  0.002
   40  0.000  0.001  0.001  0.000  0.000  0.000  0.000  0.000  0.000  0.000  0.000  0.000  0.000  0.000  0.000  0.000  0.002
   41  0.000  0.000  0.001  0.000  0.000  0.000  0.000  0.000  0.000  0.000  0.000  0.000  0.000  0.000  0.000  0.000  0.001
   42  0.000  0.000  0.000  0.000  0.000  0.000  0.000  0.000  0.000  0.000  0.000  0.000  0.000  0.000  0.000  0.000  0.001
   43  0.000  0.000  0.004  0.003  0.000  0.000  0.000  0.000  0.000  0.000  0.000  0.000  0.000  0.000  0.000  0.000  0.007
   44  0.000  0.000  0.000  0.001  0.000  0.000  0.000  0.000  0.000  0.000  0.000  0.000  0.000  0.000  0.000  0.000  0.001
   45  0.000  0.002  0.000  0.005  0.000  0.000  0.000  0.000  0.000  0.000  0.000  0.000  0.000  0.000  0.000  0.000  0.007
   46  0.000  0.001  0.000  0.001  0.000  0.000  0.000  0.000  0.000  0.000  0.000  0.000  0.000  0.000  0.000  0.000  0.002
   47  0.000  0.000  0.000  0.002  0.000  0.000  0.000  0.000  0.000  0.000  0.000  0.000  0.000  0.000  0.000  0.000  0.002
   48  0.000  0.000  0.002  0.000  0.000  0.000  0.000  0.000  0.000  0.000  0.000  0.000  0.000  0.000  0.000  0.000  0.002
   49  0.000  0.001  0.000  0.000  0.000  0.000  0.000  0.000  0.000  0.000  0.000  0.000  0.000  0.000  0.000  0.000  0.002
   50  0.000  0.013  0.003  0.003  0.000  0.000  0.000  0.000  0.000  0.000  0.000  0.000  0.000  0.000  0.000  0.000  0.019
   51  0.000  0.001  0.007  0.003  0.000  0.000  0.000  0.000  0.000  0.000  0.000  0.000  0.000  0.000  0.000  0.000  0.010
   52  0.000  0.000  0.000  0.000  0.000  0.000  0.000  0.000  0.000  0.000  0.000  0.000  0.000  0.000  0.000  0.000  0.000
   53  0.000  0.004  0.000  0.002  0.000  0.000  0.000  0.000  0.000  0.000  0.000  0.000  0.000  0.000  0.000  0.000  0.006
   54  0.000  0.000  0.000  0.000  0.000  0.000  0.000  0.000  0.000  0.000  0.000  0.000  0.000  0.000  0.000  0.000  0.002
   55  0.030  0.002  0.001  0.012  0.000  0.000  0.000  0.000  0.000  0.000  0.000  0.000  0.000  0.000  0.000  0.000  0.047
   56  0.001  0.000  0.000  0.000  0.000  0.000  0.000  0.000  0.000  0.000  0.000  0.000  0.000  0.000  0.000  0.000  0.002
   57  0.066  0.009  0.012  0.004  0.000  0.000  0.000  0.001  0.000  0.000  0.000  0.001  0.000  0.000  0.000  0.000  0.094
   58  0.002  0.000  0.001  0.001  0.000  0.000  0.000  0.000  0.000  0.000  0.000  0.000  0.000  0.000  0.000  0.000  0.005
   59  0.006  0.000  0.000  0.000  0.000  0.000  0.000  0.000  0.000  0.000  0.000  0.000  0.000  0.000  0.000  0.000  0.007
   60  0.001  0.000  0.000  0.000  0.000  0.000  0.000  0.000  0.000  0.000  0.000  0.000  0.000  0.000  0.000  0.000  0.002
   61  0.008  0.000  0.001  0.003  0.000  0.000  0.000  0.000  0.000  0.000  0.000  0.000  0.000  0.000  0.000  0.000  0.013
   62  0.001  0.001  0.001  0.000  0.000  0.000  0.000  0.000  0.000  0.000  0.000  0.000  0.000  0.000  0.000  0.000  0.004
   63  0.015  0.002  0.003  0.001  0.000  0.000  0.000  0.000  0.000  0.000  0.000  0.000  0.000  0.000  0.000  0.000  0.022
   64  0.002  0.000  0.000  0.000  0.000  0.000  0.000  0.000  0.000  0.000  0.000  0.000  0.000  0.000  0.000  0.000  0.002
tot    0.133  0.161  0.193  0.197  0.001  0.001  0.002  0.003  0.001  0.001  0.001  0.002  0.000  0.000  0.001  0.001  0.699
```

The filled states of r²SCAN, per eV and atom, summed from VASP's projections with a Gaussian of standard deviation 0.15 eV, and the two spectra in barns per eV and atom, are below. Rows with next to no filled states are left out.

| Binding energy (eV) | O s | O p | K s | K p | K d | Ca p | Br s | Br p | Pb s | Pb p | Pb d | At 1.5 keV | At 6 keV |
| --- | --- | --- | --- | --- | --- | --- | --- | --- | --- | --- | --- | --- | --- |
| -0.4 | 0.000 | 0.000 | 0.000 | 0.000 | 0.000 | 0.000 | 0.000 | 0.000 | 0.000 | 0.000 | 0.000 | 14.6 | 0.563 |
| -0.2 | 0.000 | 0.008 | 0.000 | 0.000 | 0.000 | 0.000 | 0.000 | 0.011 | 0.005 | 0.002 | 0.000 | 60 | 2.23 |
| 0.0 | 0.000 | 0.039 | 0.000 | 0.000 | 0.000 | 0.000 | 0.000 | 0.072 | 0.024 | 0.009 | 0.001 | 164 | 5.77 |
| 0.2 | 0.000 | 0.054 | 0.000 | 0.001 | 0.001 | 0.000 | 0.000 | 0.190 | 0.042 | 0.013 | 0.002 | 335 | 11 |
| 0.4 | 0.000 | 0.043 | 0.000 | 0.002 | 0.002 | 0.000 | 0.000 | 0.383 | 0.041 | 0.011 | 0.002 | 558 | 17.2 |
| 0.6 | 0.000 | 0.055 | 0.001 | 0.003 | 0.004 | 0.000 | 0.000 | 0.621 | 0.034 | 0.011 | 0.002 | 785 | 23.1 |
| 0.8 | 0.000 | 0.086 | 0.001 | 0.004 | 0.004 | 0.000 | 0.000 | 0.727 | 0.023 | 0.011 | 0.003 | 963 | 27.6 |
| 1.0 | 0.000 | 0.091 | 0.001 | 0.005 | 0.005 | 0.000 | 0.001 | 0.840 | 0.015 | 0.012 | 0.005 | 1080 | 30.5 |
| 1.2 | 0.000 | 0.083 | 0.001 | 0.007 | 0.005 | 0.001 | 0.001 | 0.891 | 0.011 | 0.013 | 0.006 | 1120 | 31.4 |
| 1.4 | 0.000 | 0.075 | 0.002 | 0.008 | 0.005 | 0.001 | 0.001 | 0.814 | 0.009 | 0.015 | 0.007 | 1060 | 29.7 |
| 1.6 | 0.000 | 0.065 | 0.002 | 0.008 | 0.004 | 0.001 | 0.001 | 0.674 | 0.007 | 0.017 | 0.006 | 925 | 26.2 |
| 1.8 | 0.000 | 0.057 | 0.003 | 0.007 | 0.002 | 0.001 | 0.002 | 0.556 | 0.006 | 0.021 | 0.005 | 792 | 22.7 |
| 2.0 | 0.000 | 0.047 | 0.004 | 0.006 | 0.002 | 0.001 | 0.002 | 0.489 | 0.004 | 0.024 | 0.004 | 687 | 20 |
| 2.2 | 0.000 | 0.037 | 0.003 | 0.005 | 0.001 | 0.001 | 0.002 | 0.433 | 0.004 | 0.028 | 0.003 | 602 | 17.8 |
| 2.4 | 0.000 | 0.032 | 0.003 | 0.004 | 0.001 | 0.001 | 0.002 | 0.368 | 0.003 | 0.033 | 0.003 | 519 | 15.7 |
| 2.6 | 0.000 | 0.031 | 0.002 | 0.003 | 0.001 | 0.000 | 0.002 | 0.299 | 0.003 | 0.036 | 0.002 | 431 | 13.3 |
| 2.8 | 0.000 | 0.042 | 0.001 | 0.002 | 0.001 | 0.000 | 0.001 | 0.224 | 0.004 | 0.037 | 0.003 | 336 | 10.7 |
| 3.0 | 0.000 | 0.052 | 0.001 | 0.001 | 0.000 | 0.000 | 0.001 | 0.146 | 0.003 | 0.034 | 0.003 | 236 | 7.8 |
| 3.2 | 0.000 | 0.039 | 0.000 | 0.001 | 0.000 | 0.000 | 0.001 | 0.075 | 0.001 | 0.022 | 0.002 | 139 | 4.7 |
| 3.4 | 0.000 | 0.012 | 0.000 | 0.000 | 0.000 | 0.000 | 0.000 | 0.020 | 0.000 | 0.006 | 0.001 | 61.3 | 2.12 |
| 3.6 | 0.000 | 0.001 | 0.000 | 0.000 | 0.000 | 0.000 | 0.000 | 0.001 | 0.000 | 0.000 | 0.000 | 18.3 | 0.64 |
| 5.6 | 0.001 | 0.000 | 0.000 | 0.000 | 0.000 | 0.000 | 0.000 | 0.001 | 0.011 | 0.000 | 0.000 | 28.8 | 1.89 |
| 5.8 | 0.006 | 0.003 | 0.000 | 0.000 | 0.000 | 0.000 | 0.002 | 0.006 | 0.066 | 0.001 | 0.001 | 54.7 | 3.59 |
| 6.0 | 0.007 | 0.003 | 0.000 | 0.000 | 0.000 | 0.000 | 0.002 | 0.006 | 0.073 | 0.001 | 0.001 | 57.3 | 3.76 |
| 6.2 | 0.002 | 0.001 | 0.000 | 0.000 | 0.000 | 0.000 | 0.000 | 0.001 | 0.015 | 0.000 | 0.000 | 36.8 | 2.44 |
| 6.4 | 0.000 | 0.000 | 0.000 | 0.000 | 0.000 | 0.000 | 0.000 | 0.000 | 0.004 | 0.000 | 0.000 | 34.1 | 2.36 |
| 6.6 | 0.001 | 0.004 | 0.000 | 0.000 | 0.000 | 0.000 | 0.002 | 0.003 | 0.044 | 0.000 | 0.000 | 77.8 | 5.5 |
| 6.8 | 0.002 | 0.016 | 0.000 | 0.000 | 0.000 | 0.000 | 0.006 | 0.011 | 0.167 | 0.000 | 0.001 | 150 | 10.6 |
| 7.0 | 0.002 | 0.021 | 0.000 | 0.000 | 0.000 | 0.000 | 0.008 | 0.017 | 0.231 | 0.001 | 0.001 | 194 | 13.8 |
| 7.2 | 0.000 | 0.018 | 0.000 | 0.000 | 0.000 | 0.000 | 0.007 | 0.016 | 0.197 | 0.001 | 0.001 | 178 | 12.6 |
| 7.4 | 0.000 | 0.013 | 0.000 | 0.000 | 0.000 | 0.000 | 0.003 | 0.009 | 0.116 | 0.001 | 0.001 | 117 | 8.27 |
| 7.6 | 0.000 | 0.002 | 0.000 | 0.000 | 0.000 | 0.000 | 0.001 | 0.002 | 0.021 | 0.000 | 0.000 | 51.1 | 3.62 |
| 7.8 | 0.000 | 0.000 | 0.000 | 0.000 | 0.000 | 0.000 | 0.000 | 0.000 | 0.001 | 0.000 | 0.000 | 13.8 | 0.976 |
| 11.6 | 0.000 | 0.000 | 0.000 | 0.004 | 0.000 | 0.000 | 0.000 | 0.000 | 0.000 | 0.000 | 0.000 | 72.6 | 1.14 |
| 11.8 | 0.000 | 0.000 | 0.000 | 0.108 | 0.000 | 0.000 | 0.007 | 0.000 | 0.000 | 0.000 | 0.000 | 298 | 4.56 |
| 12.0 | 0.000 | 0.000 | 0.000 | 0.737 | 0.000 | 0.000 | 0.034 | 0.000 | 0.000 | 0.000 | 0.000 | 770 | 11.4 |
| 12.2 | 0.001 | 0.000 | 0.000 | 1.756 | 0.000 | 0.000 | 0.062 | 0.001 | 0.000 | 0.000 | 0.000 | 1310 | 18.9 |
| 12.4 | 0.000 | 0.000 | 0.000 | 2.263 | 0.000 | 0.000 | 0.065 | 0.001 | 0.000 | 0.000 | 0.000 | 1490 | 21.4 |
| 12.6 | 0.000 | 0.000 | 0.000 | 1.462 | 0.000 | 0.000 | 0.040 | 0.001 | 0.000 | 0.000 | 0.000 | 1150 | 17.2 |
| 12.8 | 0.000 | 0.000 | 0.000 | 0.375 | 0.000 | 0.000 | 0.042 | 0.000 | 0.000 | 0.000 | 0.000 | 628 | 11.7 |
| 13.0 | 0.000 | 0.000 | 0.000 | 0.053 | 0.000 | 0.000 | 0.099 | 0.000 | 0.000 | 0.000 | 0.000 | 319 | 10.6 |
| 13.2 | 0.000 | 0.000 | 0.000 | 0.016 | 0.000 | 0.000 | 0.087 | 0.000 | 0.000 | 0.000 | 0.001 | 336 | 17.8 |
| 13.4 | 0.000 | 0.000 | 0.000 | 0.017 | 0.000 | 0.000 | 0.317 | 0.000 | 0.000 | 0.000 | 0.006 | 646 | 37.2 |
| 13.6 | 0.001 | 0.000 | 0.000 | 0.045 | 0.000 | 0.001 | 0.811 | 0.000 | 0.001 | 0.001 | 0.016 | 1050 | 60.9 |
| 13.8 | 0.003 | 0.000 | 0.000 | 0.052 | 0.000 | 0.001 | 0.924 | 0.000 | 0.003 | 0.001 | 0.020 | 1210 | 69.9 |
| 14.0 | 0.004 | 0.000 | 0.000 | 0.037 | 0.000 | 0.001 | 0.662 | 0.000 | 0.003 | 0.001 | 0.019 | 1020 | 58.5 |
| 14.2 | 0.003 | 0.000 | 0.000 | 0.021 | 0.000 | 0.000 | 0.376 | 0.000 | 0.002 | 0.001 | 0.013 | 664 | 37.7 |
| 14.4 | 0.002 | 0.000 | 0.000 | 0.006 | 0.000 | 0.000 | 0.114 | 0.000 | 0.001 | 0.000 | 0.009 | 395 | 20.9 |
| 14.6 | 0.014 | 0.000 | 0.000 | 0.001 | 0.000 | 0.000 | 0.015 | 0.000 | 0.001 | 0.001 | 0.056 | 320 | 14.2 |
| 14.8 | 0.027 | 0.000 | 0.000 | 0.001 | 0.000 | 0.000 | 0.010 | 0.000 | 0.002 | 0.001 | 0.108 | 332 | 13.4 |
| 15.0 | 0.010 | 0.000 | 0.000 | 0.000 | 0.000 | 0.000 | 0.003 | 0.000 | 0.001 | 0.000 | 0.043 | 391 | 15.4 |
| 15.2 | 0.010 | 0.000 | 0.000 | 0.000 | 0.000 | 0.000 | 0.003 | 0.000 | 0.001 | 0.000 | 0.091 | 798 | 31.6 |
| 15.4 | 0.016 | 0.000 | 0.000 | 0.000 | 0.000 | 0.000 | 0.005 | 0.000 | 0.002 | 0.001 | 0.344 | 1900 | 75.4 |
| 15.6 | 0.005 | 0.001 | 0.000 | 0.000 | 0.000 | 0.000 | 0.003 | 0.000 | 0.001 | 0.000 | 0.971 | 3530 | 140 |
| 15.8 | 0.002 | 0.003 | 0.000 | 0.000 | 0.000 | 0.000 | 0.004 | 0.000 | 0.000 | 0.000 | 1.426 | 4960 | 197 |
| 16.0 | 0.002 | 0.003 | 0.000 | 0.000 | 0.000 | 0.000 | 0.005 | 0.000 | 0.000 | 0.000 | 1.545 | 5630 | 224 |
| 16.2 | 0.001 | 0.001 | 0.000 | 0.000 | 0.000 | 0.000 | 0.007 | 0.000 | 0.000 | 0.000 | 1.521 | 5500 | 219 |
| 16.4 | 0.000 | 0.000 | 0.000 | 0.000 | 0.000 | 0.000 | 0.008 | 0.000 | 0.000 | 0.000 | 1.381 | 4420 | 176 |
| 16.6 | 0.000 | 0.000 | 0.000 | 0.000 | 0.000 | 0.000 | 0.004 | 0.000 | 0.000 | 0.000 | 0.558 | 2560 | 102 |
| 16.8 | 0.000 | 0.000 | 0.000 | 0.000 | 0.000 | 0.000 | 0.000 | 0.000 | 0.000 | 0.000 | 0.053 | 952 | 37.9 |
| 17.0 | 0.000 | 0.000 | 0.000 | 0.000 | 0.000 | 0.000 | 0.000 | 0.000 | 0.000 | 0.000 | 0.001 | 209 | 8.32 |
| 17.8 | 0.012 | 0.000 | 0.000 | 0.000 | 0.000 | 0.000 | 0.000 | 0.000 | 0.000 | 0.000 | 0.006 | 99 | 3.22 |
| 18.0 | 0.085 | 0.000 | 0.000 | 0.000 | 0.000 | 0.000 | 0.000 | 0.000 | 0.002 | 0.002 | 0.039 | 216 | 6.99 |
| 18.2 | 0.152 | 0.000 | 0.000 | 0.000 | 0.000 | 0.000 | 0.000 | 0.000 | 0.005 | 0.004 | 0.061 | 272 | 8.75 |
| 18.4 | 0.080 | 0.000 | 0.000 | 0.000 | 0.000 | 0.000 | 0.000 | 0.000 | 0.003 | 0.002 | 0.028 | 198 | 6.36 |
| 18.6 | 0.010 | 0.000 | 0.000 | 0.000 | 0.000 | 0.000 | 0.000 | 0.000 | 0.000 | 0.000 | 0.003 | 83.9 | 2.68 |
| 21.0 | 0.000 | 0.000 | 0.000 | 0.000 | 0.000 | 0.018 | 0.000 | 0.000 | 0.000 | 0.000 | 0.000 | 63.9 | 0.803 |
| 21.2 | 0.000 | 0.000 | 0.000 | 0.000 | 0.000 | 0.150 | 0.000 | 0.000 | 0.000 | 0.000 | 0.000 | 135 | 1.7 |
| 21.4 | 0.000 | 0.000 | 0.000 | 0.000 | 0.000 | 0.220 | 0.000 | 0.000 | 0.000 | 0.000 | 0.000 | 154 | 1.94 |
| 21.6 | 0.000 | 0.000 | 0.000 | 0.000 | 0.000 | 0.056 | 0.000 | 0.000 | 0.000 | 0.000 | 0.000 | 95.5 | 1.2 |
| 21.8 | 0.000 | 0.000 | 0.000 | 0.000 | 0.000 | 0.002 | 0.000 | 0.000 | 0.000 | 0.000 | 0.000 | 32 | 0.402 |
| 29.0 | 0.000 | 0.000 | 0.005 | 0.000 | 0.000 | 0.000 | 0.000 | 0.000 | 0.000 | 0.000 | 0.000 | 105 | 4.19 |
| 29.2 | 0.000 | 0.000 | 0.098 | 0.000 | 0.000 | 0.000 | 0.000 | 0.000 | 0.000 | 0.000 | 0.000 | 364 | 14.5 |
| 29.4 | 0.000 | 0.000 | 0.429 | 0.000 | 0.000 | 0.000 | 0.000 | 0.000 | 0.000 | 0.000 | 0.000 | 793 | 31.5 |
| 29.6 | 0.000 | 0.000 | 0.750 | 0.000 | 0.000 | 0.000 | 0.000 | 0.000 | 0.000 | 0.000 | 0.000 | 1130 | 45.1 |
| 29.8 | 0.000 | 0.000 | 0.727 | 0.000 | 0.000 | 0.000 | 0.000 | 0.000 | 0.000 | 0.000 | 0.000 | 1080 | 42.9 |
| 30.0 | 0.000 | 0.000 | 0.309 | 0.000 | 0.000 | 0.000 | 0.000 | 0.000 | 0.000 | 0.000 | 0.000 | 672 | 26.7 |
| 30.2 | 0.000 | 0.000 | 0.042 | 0.000 | 0.000 | 0.000 | 0.000 | 0.000 | 0.000 | 0.000 | 0.000 | 264 | 10.5 |
| 30.4 | 0.000 | 0.000 | 0.001 | 0.000 | 0.000 | 0.000 | 0.000 | 0.000 | 0.000 | 0.000 | 0.000 | 63.2 | 2.51 |

The peaks at 1.5 keV are below. A peak's place in LAK is the energy that has the same share of the electrons above it.

| Phase | Binding energy (eV) | In LAK (eV) | Height (b/eV per atom) | Made of |
| --- | --- | --- | --- | --- |
| F1-40 | 1.2 ± 0.1 | 1.3 | 1120 | Br p 95% |
| F1-40 | 7.0 ± <0.1 | 7.0 | 194 | Pb s 83% |
| F1-40 | 12.4 ± 0.2 | 12.6 | 1490 | K p 94% |
| F1-40 | 13.8 ± 0.1 | 13.9 | 1210 | Br s 91% |
| F1-40 | 16.1 ± 0.2 | 16.3 | 5670 | Pb d 100% |
| F1-40 | 18.2 ± 0.4 | 18.6 | 272 | Pb d 58%, O s 40% |
| F1-40 | 21.3 ± 0.3 | 21.6 | 156 | Ca p 100% |
| F1-40 | 29.7 ± 0.5 | 30.2 | 1160 | K s 100% |

### KBr, a competing phase

In r²SCAN, on a 7×7×7 mesh, the highest filled level is at -0.8659 eV. The settings and the last cycles are below, and then, as a sample of VASP's projections, those of the highest filled band at the first k-point. The atoms are 1 K, 1 Br, in that order.

```
ENCUT = 500
ISMEAR = 0
SIGMA = 0.03
METAGGA = R2SCAN
LORBIT = 1
RWIGS = 1.45 1.2

       N       E                     dE             d eps       ncg     rms          rms(c)
DAV:   5    -0.257000929644E+02   -0.42837E-04   -0.82878E-05   880   0.685E-02    0.318E-02
DAV:   6    -0.257000940214E+02   -0.10570E-05   -0.32463E-06  1088   0.129E-02
   1 F= -.25700094E+02 E0= -.25700094E+02  d E =-.833216E-15

band     8 # energy   -0.86585427 # occ.  2.00000000
ion      s     py     pz     px    dxy    dyz    dz2    dxz  x2-y2    tot
    1  0.000  0.002  0.002  0.002  0.000  0.000  0.000  0.000  0.000  0.007
    2  0.000  0.202  0.189  0.202  0.000  0.000  0.000  0.000  0.000  0.593
tot    0.000  0.204  0.191  0.205  0.000  0.000  0.000  0.000  0.000  0.601
```

In LAK, on a 7×7×7 mesh, the highest filled level is at -0.8934 eV. The settings and the last cycles are below, and then, as a sample of VASP's projections, those of the highest filled band at the first k-point. The atoms are 1 K, 1 Br, in that order.

```
ENCUT = 500
ISMEAR = 0
SIGMA = 0.03
METAGGA = LAK
LORBIT = 1
RWIGS = 1.45 1.2

       N       E                     dE             d eps       ncg     rms          rms(c)
DAV:   6     0.133250981003E+02   -0.28618E-05   -0.35224E-06  1184   0.146E-02    0.419E-03
DAV:   7     0.133250983287E+02    0.22832E-06   -0.80715E-07   608   0.729E-03
   1 F= 0.13325098E+02 E0= 0.13325098E+02  d E =-.790356E-20

band     8 # energy   -0.89340862 # occ.  2.00000000
ion      s     py     pz     px    dxy    dyz    dz2    dxz  x2-y2    tot
    1  0.000  0.005  0.000  0.002  0.000  0.000  0.000  0.000  0.000  0.007
    2  0.000  0.387  0.023  0.182  0.000  0.000  0.000  0.000  0.000  0.592
tot    0.000  0.392  0.023  0.184  0.000  0.000  0.000  0.000  0.000  0.599
```

The filled states of r²SCAN, per eV and atom, summed from VASP's projections with a Gaussian of standard deviation 0.15 eV, and the two spectra in barns per eV and atom, are below. Rows with next to no filled states are left out.

| Binding energy (eV) | K s | K p | K d | Br s | Br p | At 1.5 keV | At 6 keV |
| --- | --- | --- | --- | --- | --- | --- | --- |
| -0.4 | 0.000 | 0.000 | 0.000 | 0.000 | 0.002 | 65.1 | 1.75 |
| -0.2 | 0.000 | 0.001 | 0.000 | 0.000 | 0.050 | 320 | 8.63 |
| 0.0 | 0.000 | 0.006 | 0.005 | 0.000 | 0.476 | 973 | 26.2 |
| 0.2 | 0.001 | 0.025 | 0.025 | 0.000 | 1.738 | 1840 | 49.4 |
| 0.4 | 0.003 | 0.039 | 0.035 | 0.000 | 2.299 | 2210 | 59.5 |
| 0.6 | 0.007 | 0.030 | 0.016 | 0.001 | 1.299 | 1890 | 50.9 |
| 0.8 | 0.015 | 0.026 | 0.009 | 0.001 | 1.034 | 1390 | 37.4 |
| 1.0 | 0.017 | 0.015 | 0.007 | 0.001 | 0.789 | 924 | 25 |
| 1.2 | 0.007 | 0.003 | 0.002 | 0.000 | 0.250 | 475 | 12.9 |
| 1.4 | 0.001 | 0.000 | 0.000 | 0.000 | 0.031 | 163 | 4.45 |
| 1.6 | 0.000 | 0.000 | 0.000 | 0.000 | 0.001 | 35.4 | 0.966 |
| 10.8 | 0.000 | 0.005 | 0.000 | 0.001 | 0.000 | 177 | 3.14 |
| 11.0 | 0.000 | 0.186 | 0.000 | 0.022 | 0.000 | 807 | 13.4 |
| 11.2 | 0.000 | 1.859 | 0.000 | 0.145 | 0.001 | 2160 | 33.3 |
| 11.4 | 0.000 | 5.716 | 0.000 | 0.198 | 0.005 | 3380 | 48.6 |
| 11.6 | 0.000 | 4.812 | 0.000 | 0.057 | 0.005 | 3040 | 41.3 |
| 11.8 | 0.000 | 0.860 | 0.000 | 0.004 | 0.001 | 1560 | 20.3 |
| 12.0 | 0.000 | 0.029 | 0.000 | 0.000 | 0.000 | 459 | 6.31 |
| 12.2 | 0.000 | 0.000 | 0.000 | 0.001 | 0.000 | 169 | 6.51 |
| 12.4 | 0.000 | 0.005 | 0.000 | 0.059 | 0.000 | 451 | 25.6 |
| 12.6 | 0.000 | 0.076 | 0.001 | 0.667 | 0.000 | 1130 | 64.4 |
| 12.8 | 0.001 | 0.220 | 0.001 | 1.643 | 0.000 | 1590 | 90.5 |
| 13.0 | 0.001 | 0.129 | 0.001 | 0.856 | 0.000 | 1250 | 70.7 |
| 13.2 | 0.000 | 0.015 | 0.000 | 0.090 | 0.000 | 541 | 30.6 |
| 13.4 | 0.000 | 0.000 | 0.000 | 0.002 | 0.000 | 130 | 7.35 |
| 28.2 | 0.002 | 0.000 | 0.000 | 0.000 | 0.000 | 224 | 8.89 |
| 28.4 | 0.113 | 0.000 | 0.000 | 0.000 | 0.000 | 962 | 38.3 |
| 28.6 | 1.286 | 0.000 | 0.000 | 0.000 | 0.000 | 2240 | 88.9 |
| 28.8 | 2.475 | 0.000 | 0.000 | 0.000 | 0.000 | 2810 | 112 |
| 29.0 | 0.806 | 0.000 | 0.000 | 0.000 | 0.000 | 1900 | 75.6 |
| 29.2 | 0.044 | 0.000 | 0.000 | 0.000 | 0.000 | 696 | 27.7 |

The peaks at 1.5 keV are below. A peak's place in LAK is the energy that has the same share of the electrons above it.

| Phase | Binding energy (eV) | In LAK (eV) | Height (b/eV per atom) | Made of |
| --- | --- | --- | --- | --- |
| KBr | 0.4 ± <0.1 | 0.4 | 2210 | Br p 99% |
| KBr | 11.5 ± 0.1 | 11.6 | 3440 | K p 95% |
| KBr | 12.8 ± <0.1 | 12.8 | 1590 | Br s 93% |
| KBr | 28.8 ± 0.4 | 29.2 | 2810 | K s 100% |

### Pb9Br10O4, a competing phase

In r²SCAN, on a 4×3×3 mesh, the highest filled level is at 0.7378 eV. The settings and the last cycles are below, and then, as a sample of VASP's projections, those of the highest filled band at the first k-point. The atoms are 8 O, 20 Br, 18 Pb, in that order.

```
ENCUT = 500
ISMEAR = 0
SIGMA = 0.03
METAGGA = R2SCAN
LORBIT = 1
RWIGS = 0.85 1.2 1.45

       N       E                     dE             d eps       ncg     rms          rms(c)
DAV:   9    -0.137667061695E+04   -0.17185E-03   -0.18645E-03  6536   0.151E-01    0.279E-02
DAV:  10    -0.137667061311E+04    0.38384E-05   -0.89328E-05  3704   0.403E-02
   1 F= -.13766706E+04 E0= -.13766706E+04  d E =-.329209E-15

band   238 # energy    0.68591264 # occ.  2.00000000
ion      s     py     pz     px    dxy    dyz    dz2    dxz  x2-y2  fy3x2   fxyz   fyz2    fz3   fxz2   fzx2    fx3    tot
    1  0.000  0.002  0.029  0.001  0.000  0.000  0.000  0.000  0.000  0.000  0.000  0.000  0.000  0.000  0.000  0.000  0.032
    2  0.000  0.001  0.029  0.002  0.000  0.000  0.000  0.000  0.000  0.000  0.000  0.000  0.000  0.000  0.000  0.000  0.032
    3  0.000  0.001  0.029  0.002  0.000  0.000  0.000  0.000  0.000  0.000  0.000  0.000  0.000  0.000  0.000  0.000  0.032
    4  0.000  0.002  0.029  0.001  0.000  0.000  0.000  0.000  0.000  0.000  0.000  0.000  0.000  0.000  0.000  0.000  0.032
    5  0.000  0.002  0.029  0.001  0.000  0.000  0.000  0.000  0.000  0.000  0.000  0.000  0.000  0.000  0.000  0.000  0.032
    6  0.000  0.001  0.029  0.002  0.000  0.000  0.000  0.000  0.000  0.000  0.000  0.000  0.000  0.000  0.000  0.000  0.032
    7  0.000  0.001  0.029  0.002  0.000  0.000  0.000  0.000  0.000  0.000  0.000  0.000  0.000  0.000  0.000  0.000  0.032
    8  0.000  0.002  0.029  0.001  0.000  0.000  0.000  0.000  0.000  0.000  0.000  0.000  0.000  0.000  0.000  0.000  0.032
    9  0.000  0.000  0.014  0.000  0.000  0.000  0.000  0.000  0.000  0.000  0.000  0.000  0.000  0.000  0.000  0.000  0.014
   10  0.000  0.000  0.014  0.000  0.000  0.000  0.000  0.000  0.000  0.000  0.000  0.000  0.000  0.000  0.000  0.000  0.014
   11  0.000  0.000  0.006  0.003  0.000  0.000  0.000  0.000  0.000  0.000  0.000  0.000  0.000  0.000  0.000  0.000  0.009
   12  0.000  0.003  0.006  0.000  0.000  0.000  0.000  0.000  0.000  0.000  0.000  0.000  0.000  0.000  0.000  0.000  0.009
   13  0.000  0.003  0.006  0.000  0.000  0.000  0.000  0.000  0.000  0.000  0.000  0.000  0.000  0.000  0.000  0.000  0.009
   14  0.000  0.000  0.006  0.003  0.000  0.000  0.000  0.000  0.000  0.000  0.000  0.000  0.000  0.000  0.000  0.000  0.009
   15  0.000  0.000  0.006  0.003  0.000  0.000  0.000  0.000  0.000  0.000  0.000  0.000  0.000  0.000  0.000  0.000  0.009
   16  0.000  0.003  0.006  0.000  0.000  0.000  0.000  0.000  0.000  0.000  0.000  0.000  0.000  0.000  0.000  0.000  0.009
   17  0.000  0.003  0.006  0.000  0.000  0.000  0.000  0.000  0.000  0.000  0.000  0.000  0.000  0.000  0.000  0.000  0.009
   18  0.000  0.000  0.006  0.003  0.000  0.000  0.000  0.000  0.000  0.000  0.000  0.000  0.000  0.000  0.000  0.000  0.009
   19  0.000  0.000  0.001  0.000  0.000  0.000  0.000  0.000  0.000  0.000  0.000  0.000  0.000  0.000  0.000  0.000  0.001
   20  0.000  0.000  0.001  0.000  0.000  0.000  0.000  0.000  0.000  0.000  0.000  0.000  0.000  0.000  0.000  0.000  0.001
   21  0.000  0.002  0.016  0.001  0.000  0.000  0.000  0.000  0.000  0.000  0.000  0.000  0.000  0.000  0.000  0.000  0.019
   22  0.000  0.001  0.016  0.002  0.000  0.000  0.000  0.000  0.000  0.000  0.000  0.000  0.000  0.000  0.000  0.000  0.019
   23  0.000  0.001  0.016  0.002  0.000  0.000  0.000  0.000  0.000  0.000  0.000  0.000  0.000  0.000  0.000  0.000  0.019
   24  0.000  0.002  0.016  0.001  0.000  0.000  0.000  0.000  0.000  0.000  0.000  0.000  0.000  0.000  0.000  0.000  0.019
   25  0.000  0.002  0.016  0.001  0.000  0.000  0.000  0.000  0.000  0.000  0.000  0.000  0.000  0.000  0.000  0.000  0.019
   26  0.000  0.001  0.016  0.002  0.000  0.000  0.000  0.000  0.000  0.000  0.000  0.000  0.000  0.000  0.000  0.000  0.019
   27  0.000  0.001  0.016  0.002  0.000  0.000  0.000  0.000  0.000  0.000  0.000  0.000  0.000  0.000  0.000  0.000  0.019
   28  0.000  0.002  0.016  0.001  0.000  0.000  0.000  0.000  0.000  0.000  0.000  0.000  0.000  0.000  0.000  0.000  0.019
   29  0.004  0.000  0.000  0.000  0.000  0.000  0.000  0.000  0.000  0.000  0.000  0.000  0.000  0.000  0.000  0.000  0.005
   30  0.004  0.000  0.000  0.000  0.000  0.000  0.000  0.000  0.000  0.000  0.000  0.000  0.000  0.000  0.000  0.000  0.005
   31  0.005  0.001  0.000  0.000  0.000  0.000  0.000  0.000  0.000  0.000  0.000  0.000  0.000  0.000  0.000  0.000  0.006
   32  0.005  0.000  0.000  0.001  0.000  0.000  0.000  0.000  0.000  0.000  0.000  0.000  0.000  0.000  0.000  0.000  0.006
   33  0.005  0.000  0.000  0.001  0.000  0.000  0.000  0.000  0.000  0.000  0.000  0.000  0.000  0.000  0.000  0.000  0.006
   34  0.005  0.001  0.000  0.000  0.000  0.000  0.000  0.000  0.000  0.000  0.000  0.000  0.000  0.000  0.000  0.000  0.006
   35  0.005  0.001  0.000  0.000  0.000  0.000  0.000  0.000  0.000  0.000  0.000  0.000  0.000  0.000  0.000  0.000  0.006
   36  0.005  0.000  0.000  0.001  0.000  0.000  0.000  0.000  0.000  0.000  0.000  0.000  0.000  0.000  0.000  0.000  0.006
   37  0.005  0.000  0.000  0.001  0.000  0.000  0.000  0.000  0.000  0.000  0.000  0.000  0.000  0.000  0.000  0.000  0.006
   38  0.005  0.001  0.000  0.000  0.000  0.000  0.000  0.000  0.000  0.000  0.000  0.000  0.000  0.000  0.000  0.000  0.006
   39  0.013  0.000  0.002  0.002  0.000  0.000  0.000  0.000  0.000  0.000  0.000  0.000  0.001  0.000  0.000  0.000  0.018
   40  0.013  0.002  0.002  0.000  0.000  0.000  0.000  0.000  0.000  0.000  0.000  0.000  0.001  0.000  0.000  0.000  0.018
   41  0.013  0.002  0.002  0.000  0.000  0.000  0.000  0.000  0.000  0.000  0.000  0.000  0.001  0.000  0.000  0.000  0.018
   42  0.013  0.000  0.002  0.002  0.000  0.000  0.000  0.000  0.000  0.000  0.000  0.000  0.001  0.000  0.000  0.000  0.018
   43  0.013  0.000  0.002  0.002  0.000  0.000  0.000  0.000  0.000  0.000  0.000  0.000  0.001  0.000  0.000  0.000  0.018
   44  0.013  0.002  0.002  0.000  0.000  0.000  0.000  0.000  0.000  0.000  0.000  0.000  0.001  0.000  0.000  0.000  0.018
   45  0.013  0.002  0.002  0.000  0.000  0.000  0.000  0.000  0.000  0.000  0.000  0.000  0.001  0.000  0.000  0.000  0.018
   46  0.013  0.000  0.002  0.002  0.000  0.000  0.000  0.000  0.000  0.000  0.000  0.000  0.001  0.000  0.000  0.000  0.018
tot    0.154  0.042  0.466  0.042  0.000  0.001  0.002  0.001  0.001  0.000  0.000  0.000  0.006  0.000  0.000  0.000  0.714
```

In LAK, on a 4×3×3 mesh, the highest filled level is at 0.9042 eV. The settings and the last cycles are below, and then, as a sample of VASP's projections, those of the highest filled band at the first k-point. The atoms are 8 O, 20 Br, 18 Pb, in that order.

```
ENCUT = 500
ISMEAR = 0
SIGMA = 0.03
METAGGA = LAK
LORBIT = 1
RWIGS = 0.85 1.2 1.45

       N       E                     dE             d eps       ncg     rms          rms(c)
DAV:  11     0.123176141440E+04    0.15584E-03   -0.17522E-04  4920   0.111E-01    0.273E-02
DAV:  12     0.123176143290E+04    0.18497E-04   -0.24725E-04  5048   0.453E-02
   1 F= 0.12317614E+04 E0= 0.12317614E+04  d E =-.539149E-41

band   238 # energy    0.87124223 # occ.  2.00000000
ion      s     py     pz     px    dxy    dyz    dz2    dxz  x2-y2  fy3x2   fxyz   fyz2    fz3   fxz2   fzx2    fx3    tot
    1  0.000  0.002  0.031  0.001  0.000  0.000  0.000  0.000  0.000  0.000  0.000  0.000  0.000  0.000  0.000  0.000  0.034
    2  0.000  0.001  0.031  0.002  0.000  0.000  0.000  0.000  0.000  0.000  0.000  0.000  0.000  0.000  0.000  0.000  0.034
    3  0.000  0.001  0.031  0.002  0.000  0.000  0.000  0.000  0.000  0.000  0.000  0.000  0.000  0.000  0.000  0.000  0.034
    4  0.000  0.002  0.031  0.001  0.000  0.000  0.000  0.000  0.000  0.000  0.000  0.000  0.000  0.000  0.000  0.000  0.034
    5  0.000  0.002  0.031  0.001  0.000  0.000  0.000  0.000  0.000  0.000  0.000  0.000  0.000  0.000  0.000  0.000  0.034
    6  0.000  0.001  0.031  0.002  0.000  0.000  0.000  0.000  0.000  0.000  0.000  0.000  0.000  0.000  0.000  0.000  0.034
    7  0.000  0.001  0.031  0.002  0.000  0.000  0.000  0.000  0.000  0.000  0.000  0.000  0.000  0.000  0.000  0.000  0.034
    8  0.000  0.002  0.031  0.001  0.000  0.000  0.000  0.000  0.000  0.000  0.000  0.000  0.000  0.000  0.000  0.000  0.034
    9  0.000  0.000  0.012  0.000  0.000  0.000  0.000  0.000  0.000  0.000  0.000  0.000  0.000  0.000  0.000  0.000  0.012
   10  0.000  0.000  0.012  0.000  0.000  0.000  0.000  0.000  0.000  0.000  0.000  0.000  0.000  0.000  0.000  0.000  0.012
   11  0.000  0.000  0.006  0.003  0.000  0.000  0.000  0.000  0.000  0.000  0.000  0.000  0.000  0.000  0.000  0.000  0.009
   12  0.000  0.003  0.006  0.000  0.000  0.000  0.000  0.000  0.000  0.000  0.000  0.000  0.000  0.000  0.000  0.000  0.009
   13  0.000  0.003  0.006  0.000  0.000  0.000  0.000  0.000  0.000  0.000  0.000  0.000  0.000  0.000  0.000  0.000  0.009
   14  0.000  0.000  0.006  0.003  0.000  0.000  0.000  0.000  0.000  0.000  0.000  0.000  0.000  0.000  0.000  0.000  0.009
   15  0.000  0.000  0.006  0.003  0.000  0.000  0.000  0.000  0.000  0.000  0.000  0.000  0.000  0.000  0.000  0.000  0.009
   16  0.000  0.003  0.006  0.000  0.000  0.000  0.000  0.000  0.000  0.000  0.000  0.000  0.000  0.000  0.000  0.000  0.009
   17  0.000  0.003  0.006  0.000  0.000  0.000  0.000  0.000  0.000  0.000  0.000  0.000  0.000  0.000  0.000  0.000  0.009
   18  0.000  0.000  0.006  0.003  0.000  0.000  0.000  0.000  0.000  0.000  0.000  0.000  0.000  0.000  0.000  0.000  0.009
   19  0.000  0.000  0.001  0.000  0.000  0.000  0.000  0.000  0.000  0.000  0.000  0.000  0.000  0.000  0.000  0.000  0.001
   20  0.000  0.000  0.001  0.000  0.000  0.000  0.000  0.000  0.000  0.000  0.000  0.000  0.000  0.000  0.000  0.000  0.001
   21  0.000  0.002  0.014  0.001  0.000  0.000  0.000  0.000  0.000  0.000  0.000  0.000  0.000  0.000  0.000  0.000  0.016
   22  0.000  0.001  0.014  0.002  0.000  0.000  0.000  0.000  0.000  0.000  0.000  0.000  0.000  0.000  0.000  0.000  0.016
   23  0.000  0.001  0.014  0.002  0.000  0.000  0.000  0.000  0.000  0.000  0.000  0.000  0.000  0.000  0.000  0.000  0.016
   24  0.000  0.002  0.014  0.001  0.000  0.000  0.000  0.000  0.000  0.000  0.000  0.000  0.000  0.000  0.000  0.000  0.016
   25  0.000  0.002  0.014  0.001  0.000  0.000  0.000  0.000  0.000  0.000  0.000  0.000  0.000  0.000  0.000  0.000  0.016
   26  0.000  0.001  0.014  0.002  0.000  0.000  0.000  0.000  0.000  0.000  0.000  0.000  0.000  0.000  0.000  0.000  0.016
   27  0.000  0.001  0.014  0.002  0.000  0.000  0.000  0.000  0.000  0.000  0.000  0.000  0.000  0.000  0.000  0.000  0.016
   28  0.000  0.002  0.014  0.001  0.000  0.000  0.000  0.000  0.000  0.000  0.000  0.000  0.000  0.000  0.000  0.000  0.016
   29  0.004  0.000  0.000  0.000  0.000  0.000  0.000  0.000  0.000  0.000  0.000  0.000  0.000  0.000  0.000  0.000  0.004
   30  0.004  0.000  0.000  0.000  0.000  0.000  0.000  0.000  0.000  0.000  0.000  0.000  0.000  0.000  0.000  0.000  0.004
   31  0.005  0.001  0.000  0.000  0.000  0.000  0.000  0.000  0.000  0.000  0.000  0.000  0.000  0.000  0.000  0.000  0.006
   32  0.005  0.000  0.000  0.001  0.000  0.000  0.000  0.000  0.000  0.000  0.000  0.000  0.000  0.000  0.000  0.000  0.006
   33  0.005  0.000  0.000  0.001  0.000  0.000  0.000  0.000  0.000  0.000  0.000  0.000  0.000  0.000  0.000  0.000  0.006
   34  0.005  0.001  0.000  0.000  0.000  0.000  0.000  0.000  0.000  0.000  0.000  0.000  0.000  0.000  0.000  0.000  0.006
   35  0.005  0.001  0.000  0.000  0.000  0.000  0.000  0.000  0.000  0.000  0.000  0.000  0.000  0.000  0.000  0.000  0.006
   36  0.005  0.000  0.000  0.001  0.000  0.000  0.000  0.000  0.000  0.000  0.000  0.000  0.000  0.000  0.000  0.000  0.006
   37  0.005  0.000  0.000  0.001  0.000  0.000  0.000  0.000  0.000  0.000  0.000  0.000  0.000  0.000  0.000  0.000  0.006
   38  0.005  0.001  0.000  0.000  0.000  0.000  0.000  0.000  0.000  0.000  0.000  0.000  0.000  0.000  0.000  0.000  0.006
   39  0.014  0.000  0.003  0.002  0.000  0.000  0.000  0.000  0.000  0.000  0.000  0.000  0.001  0.000  0.000  0.000  0.019
   40  0.014  0.002  0.003  0.000  0.000  0.000  0.000  0.000  0.000  0.000  0.000  0.000  0.001  0.000  0.000  0.000  0.019
   41  0.014  0.002  0.003  0.000  0.000  0.000  0.000  0.000  0.000  0.000  0.000  0.000  0.001  0.000  0.000  0.000  0.019
   42  0.014  0.000  0.003  0.002  0.000  0.000  0.000  0.000  0.000  0.000  0.000  0.000  0.001  0.000  0.000  0.000  0.019
   43  0.014  0.000  0.003  0.002  0.000  0.000  0.000  0.000  0.000  0.000  0.000  0.000  0.001  0.000  0.000  0.000  0.019
   44  0.014  0.002  0.003  0.000  0.000  0.000  0.000  0.000  0.000  0.000  0.000  0.000  0.001  0.000  0.000  0.000  0.019
   45  0.014  0.002  0.003  0.000  0.000  0.000  0.000  0.000  0.000  0.000  0.000  0.000  0.001  0.000  0.000  0.000  0.019
   46  0.014  0.000  0.003  0.002  0.000  0.000  0.000  0.000  0.000  0.000  0.000  0.000  0.001  0.000  0.000  0.000  0.019
tot    0.156  0.041  0.464  0.041  0.000  0.001  0.002  0.001  0.001  0.000  0.000  0.000  0.006  0.000  0.000  0.000  0.714
```

The filled states of r²SCAN, per eV and atom, summed from VASP's projections with a Gaussian of standard deviation 0.15 eV, and the two spectra in barns per eV and atom, are below. Rows with next to no filled states are left out.

| Binding energy (eV) | O s | O p | Br s | Br p | Pb s | Pb p | Pb d | At 1.5 keV | At 6 keV |
| --- | --- | --- | --- | --- | --- | --- | --- | --- | --- |
| -0.4 | 0.000 | 0.000 | 0.000 | 0.001 | 0.000 | 0.000 | 0.000 | 26.5 | 1.03 |
| -0.2 | 0.000 | 0.014 | 0.000 | 0.019 | 0.008 | 0.002 | 0.000 | 108 | 4.17 |
| 0.0 | 0.000 | 0.093 | 0.000 | 0.133 | 0.053 | 0.017 | 0.002 | 277 | 10.5 |
| 0.2 | 0.000 | 0.168 | 0.000 | 0.297 | 0.100 | 0.033 | 0.004 | 493 | 17.9 |
| 0.4 | 0.000 | 0.154 | 0.000 | 0.444 | 0.096 | 0.034 | 0.006 | 689 | 23.8 |
| 0.6 | 0.000 | 0.146 | 0.001 | 0.575 | 0.078 | 0.034 | 0.008 | 838 | 27.4 |
| 0.8 | 0.000 | 0.153 | 0.001 | 0.655 | 0.051 | 0.031 | 0.010 | 936 | 29.3 |
| 1.0 | 0.000 | 0.193 | 0.001 | 0.711 | 0.036 | 0.034 | 0.013 | 973 | 29.8 |
| 1.2 | 0.000 | 0.215 | 0.001 | 0.662 | 0.029 | 0.040 | 0.014 | 926 | 28.3 |
| 1.4 | 0.000 | 0.195 | 0.001 | 0.537 | 0.026 | 0.043 | 0.013 | 810 | 25.1 |
| 1.6 | 0.001 | 0.166 | 0.001 | 0.422 | 0.023 | 0.045 | 0.011 | 681 | 21.5 |
| 1.8 | 0.001 | 0.160 | 0.002 | 0.360 | 0.019 | 0.049 | 0.010 | 576 | 18.6 |
| 2.0 | 0.001 | 0.138 | 0.002 | 0.293 | 0.014 | 0.047 | 0.009 | 499 | 16.3 |
| 2.2 | 0.001 | 0.121 | 0.002 | 0.274 | 0.011 | 0.049 | 0.007 | 452 | 15 |
| 2.4 | 0.001 | 0.109 | 0.003 | 0.263 | 0.009 | 0.050 | 0.006 | 430 | 14.3 |
| 2.6 | 0.001 | 0.098 | 0.003 | 0.262 | 0.007 | 0.053 | 0.006 | 414 | 13.9 |
| 2.8 | 0.001 | 0.090 | 0.003 | 0.251 | 0.007 | 0.054 | 0.006 | 385 | 13.1 |
| 3.0 | 0.000 | 0.081 | 0.002 | 0.203 | 0.006 | 0.050 | 0.005 | 333 | 11.6 |
| 3.2 | 0.000 | 0.089 | 0.002 | 0.143 | 0.008 | 0.047 | 0.006 | 269 | 9.7 |
| 3.4 | 0.000 | 0.107 | 0.002 | 0.099 | 0.007 | 0.047 | 0.007 | 204 | 7.65 |
| 3.6 | 0.000 | 0.086 | 0.001 | 0.060 | 0.003 | 0.036 | 0.005 | 132 | 5.11 |
| 3.8 | 0.000 | 0.026 | 0.000 | 0.017 | 0.001 | 0.011 | 0.002 | 63.8 | 2.5 |
| 4.0 | 0.000 | 0.002 | 0.000 | 0.001 | 0.000 | 0.001 | 0.000 | 20.4 | 0.804 |
| 5.0 | 0.000 | 0.000 | 0.000 | 0.000 | 0.001 | 0.000 | 0.000 | 8.17 | 0.537 |
| 5.2 | 0.001 | 0.001 | 0.001 | 0.001 | 0.011 | 0.000 | 0.000 | 28.8 | 1.88 |
| 5.4 | 0.008 | 0.003 | 0.002 | 0.003 | 0.056 | 0.001 | 0.000 | 61.5 | 3.99 |
| 5.6 | 0.014 | 0.006 | 0.003 | 0.007 | 0.098 | 0.001 | 0.001 | 79.2 | 5.13 |
| 5.8 | 0.008 | 0.004 | 0.001 | 0.004 | 0.053 | 0.001 | 0.000 | 65.3 | 4.23 |
| 6.0 | 0.001 | 0.001 | 0.000 | 0.001 | 0.011 | 0.000 | 0.000 | 56.4 | 3.79 |
| 6.2 | 0.002 | 0.006 | 0.002 | 0.003 | 0.055 | 0.000 | 0.000 | 102 | 7.1 |
| 6.4 | 0.008 | 0.024 | 0.007 | 0.011 | 0.199 | 0.001 | 0.001 | 195 | 13.6 |
| 6.6 | 0.010 | 0.042 | 0.008 | 0.017 | 0.305 | 0.001 | 0.002 | 276 | 19.4 |
| 6.8 | 0.006 | 0.046 | 0.007 | 0.016 | 0.300 | 0.001 | 0.002 | 316 | 22.3 |
| 7.0 | 0.002 | 0.052 | 0.008 | 0.018 | 0.334 | 0.002 | 0.002 | 334 | 23.7 |
| 7.2 | 0.001 | 0.055 | 0.009 | 0.024 | 0.375 | 0.003 | 0.003 | 313 | 22.2 |
| 7.4 | 0.001 | 0.023 | 0.006 | 0.020 | 0.226 | 0.001 | 0.001 | 224 | 15.9 |
| 7.6 | 0.000 | 0.004 | 0.002 | 0.007 | 0.068 | 0.000 | 0.000 | 111 | 7.85 |
| 7.8 | 0.000 | 0.000 | 0.000 | 0.001 | 0.006 | 0.000 | 0.000 | 36.1 | 2.54 |
| 13.2 | 0.000 | 0.000 | 0.013 | 0.000 | 0.000 | 0.000 | 0.001 | 199 | 11.5 |
| 13.4 | 0.001 | 0.000 | 0.229 | 0.000 | 0.000 | 0.000 | 0.011 | 627 | 36.4 |
| 13.6 | 0.004 | 0.000 | 0.912 | 0.000 | 0.002 | 0.002 | 0.044 | 1170 | 67.6 |
| 13.8 | 0.008 | 0.000 | 1.096 | 0.000 | 0.004 | 0.003 | 0.053 | 1320 | 76.4 |
| 14.0 | 0.005 | 0.000 | 0.516 | 0.000 | 0.003 | 0.002 | 0.025 | 963 | 55.6 |
| 14.2 | 0.002 | 0.000 | 0.200 | 0.000 | 0.004 | 0.001 | 0.010 | 578 | 32 |
| 14.4 | 0.004 | 0.000 | 0.116 | 0.000 | 0.003 | 0.001 | 0.021 | 582 | 27 |
| 14.6 | 0.040 | 0.000 | 0.025 | 0.000 | 0.003 | 0.001 | 0.204 | 1010 | 41 |
| 14.8 | 0.097 | 0.001 | 0.021 | 0.000 | 0.005 | 0.003 | 0.502 | 1480 | 58.4 |
| 15.0 | 0.044 | 0.000 | 0.010 | 0.000 | 0.002 | 0.001 | 0.253 | 2170 | 85.8 |
| 15.2 | 0.005 | 0.001 | 0.002 | 0.000 | 0.001 | 0.000 | 0.581 | 4460 | 177 |
| 15.4 | 0.006 | 0.004 | 0.005 | 0.000 | 0.001 | 0.000 | 2.592 | 8150 | 324 |
| 15.6 | 0.005 | 0.006 | 0.006 | 0.000 | 0.001 | 0.000 | 3.195 | 10600 | 422 |
| 15.8 | 0.008 | 0.005 | 0.007 | 0.000 | 0.001 | 0.000 | 2.490 | 11500 | 457 |
| 16.0 | 0.008 | 0.004 | 0.015 | 0.000 | 0.001 | 0.000 | 3.834 | 11300 | 450 |
| 16.2 | 0.002 | 0.001 | 0.015 | 0.000 | 0.000 | 0.000 | 2.367 | 8810 | 351 |
| 16.4 | 0.000 | 0.000 | 0.006 | 0.000 | 0.000 | 0.000 | 0.820 | 5520 | 220 |
| 16.6 | 0.000 | 0.000 | 0.007 | 0.000 | 0.000 | 0.000 | 1.098 | 3500 | 140 |
| 16.8 | 0.000 | 0.000 | 0.004 | 0.000 | 0.000 | 0.000 | 0.487 | 2040 | 81.3 |
| 17.0 | 0.000 | 0.000 | 0.000 | 0.000 | 0.000 | 0.000 | 0.040 | 787 | 31.3 |
| 17.2 | 0.000 | 0.000 | 0.000 | 0.000 | 0.000 | 0.000 | 0.001 | 174 | 6.92 |
| 17.8 | 0.009 | 0.000 | 0.000 | 0.000 | 0.000 | 0.000 | 0.003 | 167 | 5.29 |
| 18.0 | 0.143 | 0.000 | 0.000 | 0.000 | 0.002 | 0.003 | 0.055 | 453 | 14.3 |
| 18.2 | 0.421 | 0.000 | 0.000 | 0.000 | 0.009 | 0.008 | 0.155 | 687 | 21.5 |
| 18.4 | 0.312 | 0.000 | 0.000 | 0.000 | 0.012 | 0.007 | 0.087 | 595 | 18.4 |
| 18.6 | 0.094 | 0.000 | 0.000 | 0.000 | 0.006 | 0.002 | 0.016 | 304 | 9.26 |
| 18.8 | 0.008 | 0.000 | 0.000 | 0.000 | 0.001 | 0.000 | 0.001 | 93.8 | 2.81 |

The peaks at 1.5 keV are below. A peak's place in LAK is the energy that has the same share of the electrons above it.

| Phase | Binding energy (eV) | In LAK (eV) | Height (b/eV per atom) | Made of |
| --- | --- | --- | --- | --- |
| Pb9Br10O4 | 1.0 ± <0.1 | 1.0 | 973 | Br p 87% |
| Pb9Br10O4 | 7.0 ± 0.1 | 6.9 | 334 | Pb s 84% |
| Pb9Br10O4 | 13.8 ± 0.1 | 13.9 | 1320 | Br s 88%, Pb d 11% |
| Pb9Br10O4 | 15.9 ± 0.2 | 16.1 | 11600 | Pb d 100% |
| Pb9Br10O4 | 18.2 ± 0.4 | 18.6 | 687 | Pb d 54%, O s 45% |

### KPb2Br5, a competing phase

In r²SCAN, on a 4×3×2 mesh, the highest filled level is at 0.5723 eV. The settings and the last cycles are below, and then, as a sample of VASP's projections, those of the highest filled band at the first k-point. The atoms are 4 K, 20 Br, 8 Pb, in that order.

```
ENCUT = 500
ISMEAR = 0
SIGMA = 0.03
METAGGA = R2SCAN
LORBIT = 1
RWIGS = 1.45 1.2 1.45

       N       E                     dE             d eps       ncg     rms          rms(c)
DAV:   6    -0.789562047537E+03    0.12646E-03   -0.75633E-04  5504   0.827E-02    0.449E-02
DAV:   7    -0.789562027619E+03    0.19918E-04   -0.56549E-05  3336   0.551E-02
   1 F= -.78956203E+03 E0= -.78956203E+03  d E =-.974337E-46

band   152 # energy    0.57227835 # occ.  2.00000000
ion      s     py     pz     px    dxy    dyz    dz2    dxz  x2-y2  fy3x2   fxyz   fyz2    fz3   fxz2   fzx2    fx3    tot
    1  0.000  0.000  0.000  0.000  0.000  0.000  0.000  0.000  0.000  0.000  0.000  0.000  0.000  0.000  0.000  0.000  0.000
    2  0.000  0.000  0.000  0.000  0.000  0.000  0.000  0.000  0.000  0.000  0.000  0.000  0.000  0.000  0.000  0.000  0.000
    3  0.000  0.000  0.000  0.000  0.000  0.000  0.000  0.000  0.000  0.000  0.000  0.000  0.000  0.000  0.000  0.000  0.000
    4  0.000  0.000  0.000  0.000  0.000  0.000  0.000  0.000  0.000  0.000  0.000  0.000  0.000  0.000  0.000  0.000  0.000
    5  0.000  0.002  0.023  0.000  0.000  0.000  0.000  0.000  0.000  0.000  0.000  0.000  0.000  0.000  0.000  0.000  0.026
    6  0.000  0.009  0.018  0.000  0.000  0.000  0.000  0.000  0.000  0.000  0.000  0.000  0.000  0.000  0.000  0.000  0.027
    7  0.000  0.009  0.018  0.000  0.000  0.000  0.000  0.000  0.000  0.000  0.000  0.000  0.000  0.000  0.000  0.000  0.027
    8  0.000  0.009  0.018  0.000  0.000  0.000  0.000  0.000  0.000  0.000  0.000  0.000  0.000  0.000  0.000  0.000  0.027
    9  0.000  0.009  0.018  0.000  0.000  0.000  0.000  0.000  0.000  0.000  0.000  0.000  0.000  0.000  0.000  0.000  0.027
   10  0.000  0.002  0.023  0.000  0.000  0.000  0.000  0.000  0.000  0.000  0.000  0.000  0.000  0.000  0.000  0.000  0.026
   11  0.000  0.002  0.023  0.000  0.000  0.000  0.000  0.000  0.000  0.000  0.000  0.000  0.000  0.000  0.000  0.000  0.026
   12  0.000  0.011  0.002  0.000  0.000  0.000  0.000  0.000  0.000  0.000  0.000  0.000  0.000  0.000  0.000  0.000  0.014
   13  0.000  0.001  0.002  0.025  0.000  0.000  0.000  0.000  0.000  0.000  0.000  0.000  0.000  0.000  0.000  0.000  0.029
   14  0.000  0.001  0.002  0.025  0.000  0.000  0.000  0.000  0.000  0.000  0.000  0.000  0.000  0.000  0.000  0.000  0.029
   15  0.000  0.001  0.002  0.025  0.000  0.000  0.000  0.000  0.000  0.000  0.000  0.000  0.000  0.000  0.000  0.000  0.029
   16  0.000  0.001  0.002  0.025  0.000  0.000  0.000  0.000  0.000  0.000  0.000  0.000  0.000  0.000  0.000  0.000  0.029
   17  0.000  0.011  0.002  0.000  0.000  0.000  0.000  0.000  0.000  0.000  0.000  0.000  0.000  0.000  0.000  0.000  0.014
   18  0.000  0.011  0.002  0.000  0.000  0.000  0.000  0.000  0.000  0.000  0.000  0.000  0.000  0.000  0.000  0.000  0.014
   19  0.000  0.000  0.001  0.041  0.000  0.000  0.000  0.000  0.000  0.000  0.000  0.000  0.000  0.000  0.000  0.000  0.041
   20  0.000  0.011  0.002  0.000  0.000  0.000  0.000  0.000  0.000  0.000  0.000  0.000  0.000  0.000  0.000  0.000  0.014
   21  0.000  0.000  0.001  0.041  0.000  0.000  0.000  0.000  0.000  0.000  0.000  0.000  0.000  0.000  0.000  0.000  0.041
   22  0.000  0.000  0.001  0.041  0.000  0.000  0.000  0.000  0.000  0.000  0.000  0.000  0.000  0.000  0.000  0.000  0.041
   23  0.000  0.000  0.001  0.041  0.000  0.000  0.000  0.000  0.000  0.000  0.000  0.000  0.000  0.000  0.000  0.000  0.041
   24  0.000  0.002  0.023  0.000  0.000  0.000  0.000  0.000  0.000  0.000  0.000  0.000  0.000  0.000  0.000  0.000  0.026
   25  0.000  0.000  0.000  0.000  0.000  0.000  0.000  0.000  0.000  0.000  0.000  0.000  0.000  0.000  0.000  0.000  0.001
   26  0.032  0.000  0.000  0.000  0.000  0.000  0.000  0.000  0.000  0.000  0.000  0.000  0.000  0.000  0.000  0.000  0.033
   27  0.032  0.000  0.000  0.000  0.000  0.000  0.000  0.000  0.000  0.000  0.000  0.000  0.000  0.000  0.000  0.000  0.033
   28  0.032  0.000  0.000  0.000  0.000  0.000  0.000  0.000  0.000  0.000  0.000  0.000  0.000  0.000  0.000  0.000  0.033
   29  0.032  0.000  0.000  0.000  0.000  0.000  0.000  0.000  0.000  0.000  0.000  0.000  0.000  0.000  0.000  0.000  0.033
   30  0.000  0.000  0.000  0.000  0.000  0.000  0.000  0.000  0.000  0.000  0.000  0.000  0.000  0.000  0.000  0.000  0.001
   31  0.000  0.000  0.000  0.000  0.000  0.000  0.000  0.000  0.000  0.000  0.000  0.000  0.000  0.000  0.000  0.000  0.001
   32  0.000  0.000  0.000  0.000  0.000  0.000  0.000  0.000  0.000  0.000  0.000  0.000  0.000  0.000  0.000  0.000  0.001
tot    0.129  0.097  0.184  0.267  0.000  0.000  0.000  0.000  0.001  0.000  0.000  0.000  0.000  0.000  0.000  0.000  0.680
```

In LAK, on a 4×3×2 mesh, the highest filled level is at 0.6537 eV. The settings and the last cycles are below, and then, as a sample of VASP's projections, those of the highest filled band at the first k-point. The atoms are 4 K, 20 Br, 8 Pb, in that order.

```
ENCUT = 500
ISMEAR = 0
SIGMA = 0.03
METAGGA = LAK
LORBIT = 1
RWIGS = 1.45 1.2 1.45

       N       E                     dE             d eps       ncg     rms          rms(c)
DAV:   7     0.740465404835E+03    0.82150E-04   -0.25371E-04  4392   0.762E-02    0.238E-02
DAV:   8     0.740465408991E+03    0.41558E-05   -0.30643E-04  5000   0.478E-02
   1 F= 0.74046541E+03 E0= 0.74046541E+03  d E =-.264465E-40

band   152 # energy    0.65372448 # occ.  2.00000000
ion      s     py     pz     px    dxy    dyz    dz2    dxz  x2-y2  fy3x2   fxyz   fyz2    fz3   fxz2   fzx2    fx3    tot
    1  0.000  0.000  0.000  0.000  0.000  0.000  0.000  0.000  0.000  0.000  0.000  0.000  0.000  0.000  0.000  0.000  0.000
    2  0.000  0.000  0.000  0.000  0.000  0.000  0.000  0.000  0.000  0.000  0.000  0.000  0.000  0.000  0.000  0.000  0.000
    3  0.000  0.000  0.000  0.000  0.000  0.000  0.000  0.000  0.000  0.000  0.000  0.000  0.000  0.000  0.000  0.000  0.000
    4  0.000  0.000  0.000  0.000  0.000  0.000  0.000  0.000  0.000  0.000  0.000  0.000  0.000  0.000  0.000  0.000  0.000
    5  0.000  0.002  0.023  0.000  0.000  0.000  0.000  0.000  0.000  0.000  0.000  0.000  0.000  0.000  0.000  0.000  0.025
    6  0.000  0.009  0.018  0.000  0.000  0.000  0.000  0.000  0.000  0.000  0.000  0.000  0.000  0.000  0.000  0.000  0.027
    7  0.000  0.009  0.018  0.000  0.000  0.000  0.000  0.000  0.000  0.000  0.000  0.000  0.000  0.000  0.000  0.000  0.027
    8  0.000  0.009  0.018  0.000  0.000  0.000  0.000  0.000  0.000  0.000  0.000  0.000  0.000  0.000  0.000  0.000  0.027
    9  0.000  0.009  0.018  0.000  0.000  0.000  0.000  0.000  0.000  0.000  0.000  0.000  0.000  0.000  0.000  0.000  0.027
   10  0.000  0.002  0.023  0.000  0.000  0.000  0.000  0.000  0.000  0.000  0.000  0.000  0.000  0.000  0.000  0.000  0.025
   11  0.000  0.002  0.023  0.000  0.000  0.000  0.000  0.000  0.000  0.000  0.000  0.000  0.000  0.000  0.000  0.000  0.025
   12  0.000  0.011  0.002  0.000  0.000  0.000  0.000  0.000  0.000  0.000  0.000  0.000  0.000  0.000  0.000  0.000  0.014
   13  0.000  0.001  0.002  0.025  0.000  0.000  0.000  0.000  0.000  0.000  0.000  0.000  0.000  0.000  0.000  0.000  0.028
   14  0.000  0.001  0.002  0.025  0.000  0.000  0.000  0.000  0.000  0.000  0.000  0.000  0.000  0.000  0.000  0.000  0.028
   15  0.000  0.001  0.002  0.025  0.000  0.000  0.000  0.000  0.000  0.000  0.000  0.000  0.000  0.000  0.000  0.000  0.028
   16  0.000  0.001  0.002  0.025  0.000  0.000  0.000  0.000  0.000  0.000  0.000  0.000  0.000  0.000  0.000  0.000  0.028
   17  0.000  0.011  0.002  0.000  0.000  0.000  0.000  0.000  0.000  0.000  0.000  0.000  0.000  0.000  0.000  0.000  0.014
   18  0.000  0.011  0.002  0.000  0.000  0.000  0.000  0.000  0.000  0.000  0.000  0.000  0.000  0.000  0.000  0.000  0.014
   19  0.000  0.000  0.001  0.041  0.000  0.000  0.000  0.000  0.000  0.000  0.000  0.000  0.000  0.000  0.000  0.000  0.042
   20  0.000  0.011  0.002  0.000  0.000  0.000  0.000  0.000  0.000  0.000  0.000  0.000  0.000  0.000  0.000  0.000  0.014
   21  0.000  0.000  0.001  0.041  0.000  0.000  0.000  0.000  0.000  0.000  0.000  0.000  0.000  0.000  0.000  0.000  0.042
   22  0.000  0.000  0.001  0.041  0.000  0.000  0.000  0.000  0.000  0.000  0.000  0.000  0.000  0.000  0.000  0.000  0.042
   23  0.000  0.000  0.001  0.041  0.000  0.000  0.000  0.000  0.000  0.000  0.000  0.000  0.000  0.000  0.000  0.000  0.042
   24  0.000  0.002  0.023  0.000  0.000  0.000  0.000  0.000  0.000  0.000  0.000  0.000  0.000  0.000  0.000  0.000  0.025
   25  0.000  0.000  0.000  0.000  0.000  0.000  0.000  0.000  0.000  0.000  0.000  0.000  0.000  0.000  0.000  0.000  0.001
   26  0.032  0.000  0.000  0.000  0.000  0.000  0.000  0.000  0.000  0.000  0.000  0.000  0.000  0.000  0.000  0.000  0.033
   27  0.032  0.000  0.000  0.000  0.000  0.000  0.000  0.000  0.000  0.000  0.000  0.000  0.000  0.000  0.000  0.000  0.033
   28  0.032  0.000  0.000  0.000  0.000  0.000  0.000  0.000  0.000  0.000  0.000  0.000  0.000  0.000  0.000  0.000  0.033
   29  0.032  0.000  0.000  0.000  0.000  0.000  0.000  0.000  0.000  0.000  0.000  0.000  0.000  0.000  0.000  0.000  0.033
   30  0.000  0.000  0.000  0.000  0.000  0.000  0.000  0.000  0.000  0.000  0.000  0.000  0.000  0.000  0.000  0.000  0.001
   31  0.000  0.000  0.000  0.000  0.000  0.000  0.000  0.000  0.000  0.000  0.000  0.000  0.000  0.000  0.000  0.000  0.001
   32  0.000  0.000  0.000  0.000  0.000  0.000  0.000  0.000  0.000  0.000  0.000  0.000  0.000  0.000  0.000  0.000  0.001
tot    0.129  0.097  0.182  0.267  0.000  0.000  0.000  0.000  0.001  0.000  0.000  0.000  0.000  0.000  0.000  0.000  0.678
```

The filled states of r²SCAN, per eV and atom, summed from VASP's projections with a Gaussian of standard deviation 0.15 eV, and the two spectra in barns per eV and atom, are below. Rows with next to no filled states are left out.

| Binding energy (eV) | K s | K p | Br s | Br p | Pb s | Pb p | Pb d | At 1.5 keV | At 6 keV |
| --- | --- | --- | --- | --- | --- | --- | --- | --- | --- |
| -0.4 | 0.000 | 0.000 | 0.000 | 0.001 | 0.000 | 0.000 | 0.000 | 18.5 | 0.623 |
| -0.2 | 0.000 | 0.000 | 0.000 | 0.015 | 0.003 | 0.000 | 0.000 | 82.4 | 2.75 |
| 0.0 | 0.000 | 0.000 | 0.000 | 0.117 | 0.025 | 0.001 | 0.000 | 236 | 7.73 |
| 0.2 | 0.000 | 0.000 | 0.000 | 0.330 | 0.061 | 0.003 | 0.001 | 472 | 15 |
| 0.4 | 0.000 | 0.000 | 0.001 | 0.518 | 0.060 | 0.004 | 0.002 | 746 | 22.9 |
| 0.6 | 0.000 | 0.001 | 0.001 | 0.771 | 0.045 | 0.007 | 0.005 | 1030 | 30.5 |
| 0.8 | 0.000 | 0.002 | 0.001 | 1.010 | 0.039 | 0.011 | 0.008 | 1270 | 36.9 |
| 1.0 | 0.000 | 0.002 | 0.001 | 1.101 | 0.036 | 0.016 | 0.009 | 1360 | 39.3 |
| 1.2 | 0.000 | 0.003 | 0.001 | 0.984 | 0.027 | 0.018 | 0.009 | 1280 | 37 |
| 1.4 | 0.001 | 0.003 | 0.002 | 0.818 | 0.018 | 0.019 | 0.008 | 1100 | 31.9 |
| 1.6 | 0.001 | 0.003 | 0.002 | 0.651 | 0.011 | 0.021 | 0.006 | 903 | 26.2 |
| 1.8 | 0.001 | 0.003 | 0.003 | 0.510 | 0.007 | 0.024 | 0.004 | 733 | 21.6 |
| 2.0 | 0.001 | 0.002 | 0.003 | 0.413 | 0.005 | 0.029 | 0.003 | 628 | 18.8 |
| 2.2 | 0.001 | 0.002 | 0.003 | 0.409 | 0.005 | 0.038 | 0.003 | 591 | 18 |
| 2.4 | 0.001 | 0.002 | 0.004 | 0.429 | 0.004 | 0.046 | 0.003 | 584 | 18 |
| 2.6 | 0.001 | 0.002 | 0.004 | 0.391 | 0.003 | 0.045 | 0.002 | 579 | 18 |
| 2.8 | 0.001 | 0.002 | 0.004 | 0.407 | 0.003 | 0.050 | 0.002 | 576 | 18 |
| 3.0 | 0.001 | 0.001 | 0.004 | 0.447 | 0.003 | 0.059 | 0.002 | 524 | 16.5 |
| 3.2 | 0.000 | 0.001 | 0.002 | 0.271 | 0.002 | 0.038 | 0.001 | 367 | 11.6 |
| 3.4 | 0.000 | 0.000 | 0.001 | 0.070 | 0.001 | 0.010 | 0.000 | 176 | 5.58 |
| 3.6 | 0.000 | 0.000 | 0.000 | 0.006 | 0.000 | 0.001 | 0.000 | 54.1 | 1.72 |
| 6.2 | 0.000 | 0.000 | 0.001 | 0.000 | 0.005 | 0.000 | 0.000 | 28.1 | 1.98 |
| 6.4 | 0.000 | 0.000 | 0.006 | 0.005 | 0.053 | 0.000 | 0.000 | 79.8 | 5.62 |
| 6.6 | 0.000 | 0.000 | 0.014 | 0.014 | 0.151 | 0.000 | 0.000 | 153 | 10.8 |
| 6.8 | 0.000 | 0.000 | 0.014 | 0.019 | 0.190 | 0.000 | 0.000 | 234 | 16.4 |
| 7.0 | 0.000 | 0.000 | 0.016 | 0.034 | 0.311 | 0.000 | 0.000 | 315 | 22.1 |
| 7.2 | 0.000 | 0.000 | 0.016 | 0.049 | 0.426 | 0.000 | 0.000 | 335 | 23.4 |
| 7.4 | 0.000 | 0.000 | 0.007 | 0.029 | 0.247 | 0.000 | 0.000 | 242 | 16.9 |
| 7.6 | 0.000 | 0.000 | 0.001 | 0.005 | 0.043 | 0.000 | 0.000 | 109 | 7.63 |
| 7.8 | 0.000 | 0.000 | 0.000 | 0.000 | 0.002 | 0.000 | 0.000 | 29.4 | 2.05 |
| 12.0 | 0.000 | 0.025 | 0.001 | 0.000 | 0.000 | 0.000 | 0.000 | 201 | 2.74 |
| 12.2 | 0.000 | 0.491 | 0.012 | 0.000 | 0.000 | 0.000 | 0.000 | 573 | 7.77 |
| 12.4 | 0.000 | 1.713 | 0.037 | 0.001 | 0.000 | 0.000 | 0.000 | 890 | 12 |
| 12.6 | 0.000 | 1.060 | 0.020 | 0.000 | 0.000 | 0.000 | 0.000 | 750 | 10.1 |
| 12.8 | 0.000 | 0.116 | 0.002 | 0.000 | 0.000 | 0.000 | 0.000 | 349 | 4.9 |
| 13.0 | 0.000 | 0.002 | 0.000 | 0.000 | 0.000 | 0.000 | 0.000 | 134 | 3.96 |
| 13.2 | 0.000 | 0.000 | 0.024 | 0.000 | 0.000 | 0.000 | 0.001 | 258 | 14.5 |
| 13.4 | 0.000 | 0.005 | 0.310 | 0.000 | 0.000 | 0.000 | 0.011 | 741 | 43.2 |
| 13.6 | 0.000 | 0.017 | 1.052 | 0.000 | 0.002 | 0.002 | 0.035 | 1370 | 80.2 |
| 13.8 | 0.000 | 0.024 | 1.319 | 0.000 | 0.004 | 0.003 | 0.035 | 1650 | 96.9 |
| 14.0 | 0.000 | 0.018 | 0.958 | 0.000 | 0.007 | 0.003 | 0.017 | 1390 | 82.2 |
| 14.2 | 0.000 | 0.007 | 0.518 | 0.000 | 0.008 | 0.002 | 0.006 | 890 | 52.8 |
| 14.4 | 0.000 | 0.002 | 0.236 | 0.000 | 0.006 | 0.001 | 0.002 | 451 | 26.9 |
| 14.6 | 0.000 | 0.000 | 0.057 | 0.000 | 0.002 | 0.000 | 0.000 | 177 | 10.6 |
| 14.8 | 0.000 | 0.000 | 0.004 | 0.000 | 0.000 | 0.000 | 0.000 | 48.9 | 2.94 |
| 15.6 | 0.000 | 0.000 | 0.000 | 0.000 | 0.000 | 0.000 | 0.002 | 547 | 21.8 |
| 15.8 | 0.000 | 0.000 | 0.000 | 0.000 | 0.000 | 0.000 | 0.127 | 2530 | 101 |
| 16.0 | 0.000 | 0.000 | 0.007 | 0.000 | 0.000 | 0.000 | 1.511 | 6770 | 270 |
| 16.2 | 0.000 | 0.000 | 0.020 | 0.001 | 0.000 | 0.000 | 3.671 | 11100 | 444 |
| 16.4 | 0.000 | 0.000 | 0.021 | 0.000 | 0.000 | 0.000 | 3.885 | 12000 | 478 |
| 16.6 | 0.000 | 0.000 | 0.013 | 0.000 | 0.000 | 0.000 | 2.445 | 8530 | 340 |
| 16.8 | 0.000 | 0.000 | 0.002 | 0.000 | 0.000 | 0.000 | 0.364 | 3810 | 152 |
| 17.0 | 0.000 | 0.000 | 0.000 | 0.000 | 0.000 | 0.000 | 0.010 | 999 | 39.8 |
| 29.2 | 0.001 | 0.000 | 0.000 | 0.000 | 0.000 | 0.000 | 0.000 | 67.3 | 2.68 |
| 29.4 | 0.040 | 0.000 | 0.000 | 0.000 | 0.000 | 0.000 | 0.000 | 271 | 10.8 |
| 29.6 | 0.375 | 0.000 | 0.000 | 0.000 | 0.000 | 0.000 | 0.000 | 590 | 23.5 |
| 29.8 | 0.598 | 0.000 | 0.000 | 0.000 | 0.000 | 0.000 | 0.000 | 693 | 27.6 |
| 30.0 | 0.161 | 0.000 | 0.000 | 0.000 | 0.000 | 0.000 | 0.000 | 440 | 17.5 |
| 30.2 | 0.007 | 0.000 | 0.000 | 0.000 | 0.000 | 0.000 | 0.000 | 151 | 5.99 |

The peaks at 1.5 keV are below. A peak's place in LAK is the energy that has the same share of the electrons above it.

| Phase | Binding energy (eV) | In LAK (eV) | Height (b/eV per atom) | Made of |
| --- | --- | --- | --- | --- |
| KPb2Br5 | 1.0 ± <0.1 | 1.0 | 1360 | Br p 94% |
| KPb2Br5 | 7.1 ± 0.1 | 7.0 | 338 | Pb s 81%, Br p 13% |
| KPb2Br5 | 12.4 ± 0.1 | 12.5 | 890 | K p 96% |
| KPb2Br5 | 13.8 ± <0.1 | 13.8 | 1650 | Br s 92% |
| KPb2Br5 | 16.3 ± 0.2 | 16.5 | 12200 | Pb d 100% |
| KPb2Br5 | 29.8 ± 0.4 | 30.2 | 693 | K s 100% |

### K2CaBr4, a competing phase

In r²SCAN, on a 6×4×2 mesh, the highest filled level is at -0.3563 eV. The settings and the last cycles are below, and then, as a sample of VASP's projections, those of the highest filled band at the first k-point. The atoms are 4 K, 2 Ca, 8 Br, in that order.

```
ENCUT = 500
ISMEAR = 0
SIGMA = 0.03
METAGGA = R2SCAN
LORBIT = 1
RWIGS = 1.45 1.45 1.2

       N       E                     dE             d eps       ncg     rms          rms(c)
DAV:   7    -0.193955748666E+03    0.14130E-04   -0.73767E-05  4056   0.469E-02    0.112E-02
DAV:   8    -0.193955749473E+03   -0.80648E-06   -0.66698E-06  2688   0.223E-02
   1 F= -.19395575E+03 E0= -.19395575E+03  d E =-.316537E-11

band    56 # energy   -0.35626687 # occ.  2.00000000
ion      s     py     pz     px    dxy    dyz    dz2    dxz  x2-y2    tot
    1  0.000  0.000  0.000  0.000  0.000  0.000  0.000  0.000  0.000  0.001
    2  0.000  0.000  0.000  0.000  0.000  0.000  0.000  0.000  0.000  0.001
    3  0.000  0.000  0.000  0.000  0.000  0.000  0.000  0.000  0.000  0.001
    4  0.000  0.000  0.000  0.000  0.000  0.000  0.000  0.000  0.000  0.001
    5  0.000  0.003  0.000  0.000  0.000  0.000  0.000  0.000  0.000  0.003
    6  0.000  0.003  0.000  0.000  0.000  0.000  0.000  0.000  0.000  0.003
    7  0.000  0.071  0.000  0.003  0.000  0.000  0.000  0.000  0.000  0.074
    8  0.000  0.071  0.000  0.003  0.000  0.000  0.000  0.000  0.000  0.074
    9  0.000  0.071  0.000  0.003  0.000  0.000  0.000  0.000  0.000  0.074
   10  0.000  0.071  0.000  0.003  0.000  0.000  0.000  0.000  0.000  0.074
   11  0.000  0.080  0.000  0.001  0.000  0.000  0.000  0.000  0.000  0.081
   12  0.000  0.080  0.000  0.001  0.000  0.000  0.000  0.000  0.000  0.081
   13  0.000  0.080  0.000  0.001  0.000  0.000  0.000  0.000  0.000  0.081
   14  0.000  0.080  0.000  0.001  0.000  0.000  0.000  0.000  0.000  0.081
tot    0.000  0.614  0.000  0.016  0.000  0.000  0.001  0.000  0.000  0.631
```

In LAK, on a 6×4×2 mesh, the highest filled level is at -0.3681 eV. The settings and the last cycles are below, and then, as a sample of VASP's projections, those of the highest filled band at the first k-point. The atoms are 4 K, 2 Ca, 8 Br, in that order.

```
ENCUT = 500
ISMEAR = 0
SIGMA = 0.03
METAGGA = LAK
LORBIT = 1
RWIGS = 1.45 1.45 1.2

       N       E                     dE             d eps       ncg     rms          rms(c)
DAV:   6     0.103628813449E+03   -0.10728E-03   -0.51502E-04  4728   0.115E-01    0.382E-02
DAV:   7     0.103628802335E+03   -0.11114E-04   -0.27028E-05  3080   0.386E-02
   1 F= 0.10362880E+03 E0= 0.10362880E+03  d E =-.228963E-37

band    56 # energy   -0.36813489 # occ.  2.00000000
ion      s     py     pz     px    dxy    dyz    dz2    dxz  x2-y2    tot
    1  0.000  0.000  0.000  0.000  0.000  0.000  0.000  0.000  0.000  0.001
    2  0.000  0.000  0.000  0.000  0.000  0.000  0.000  0.000  0.000  0.001
    3  0.000  0.000  0.000  0.000  0.000  0.000  0.000  0.000  0.000  0.001
    4  0.000  0.000  0.000  0.000  0.000  0.000  0.000  0.000  0.000  0.001
    5  0.000  0.003  0.000  0.000  0.000  0.000  0.000  0.000  0.000  0.003
    6  0.000  0.003  0.000  0.000  0.000  0.000  0.000  0.000  0.000  0.003
    7  0.000  0.071  0.000  0.003  0.000  0.000  0.000  0.000  0.000  0.074
    8  0.000  0.071  0.000  0.003  0.000  0.000  0.000  0.000  0.000  0.074
    9  0.000  0.071  0.000  0.003  0.000  0.000  0.000  0.000  0.000  0.074
   10  0.000  0.071  0.000  0.003  0.000  0.000  0.000  0.000  0.000  0.074
   11  0.000  0.080  0.000  0.001  0.000  0.000  0.000  0.000  0.000  0.081
   12  0.000  0.080  0.000  0.001  0.000  0.000  0.000  0.000  0.000  0.081
   13  0.000  0.080  0.000  0.001  0.000  0.000  0.000  0.000  0.000  0.081
   14  0.000  0.080  0.000  0.001  0.000  0.000  0.000  0.000  0.000  0.081
tot    0.000  0.612  0.000  0.015  0.000  0.000  0.001  0.000  0.000  0.629
```

The filled states of r²SCAN, per eV and atom, summed from VASP's projections with a Gaussian of standard deviation 0.15 eV, and the two spectra in barns per eV and atom, are below. Rows with next to no filled states are left out.

| Binding energy (eV) | K s | K p | K d | Ca s | Ca p | Ca d | Br s | Br p | At 1.5 keV | At 6 keV |
| --- | --- | --- | --- | --- | --- | --- | --- | --- | --- | --- |
| -0.4 | 0.000 | 0.000 | 0.000 | 0.000 | 0.000 | 0.000 | 0.000 | 0.001 | 29.5 | 0.796 |
| -0.2 | 0.000 | 0.000 | 0.000 | 0.000 | 0.000 | 0.000 | 0.000 | 0.020 | 149 | 4.02 |
| 0.0 | 0.000 | 0.001 | 0.001 | 0.000 | 0.001 | 0.001 | 0.000 | 0.226 | 468 | 12.6 |
| 0.2 | 0.000 | 0.005 | 0.006 | 0.000 | 0.003 | 0.003 | 0.000 | 0.795 | 966 | 26.1 |
| 0.4 | 0.001 | 0.009 | 0.012 | 0.000 | 0.006 | 0.009 | 0.001 | 1.255 | 1420 | 38.2 |
| 0.6 | 0.002 | 0.012 | 0.011 | 0.001 | 0.009 | 0.023 | 0.001 | 1.361 | 1630 | 43.9 |
| 0.8 | 0.003 | 0.014 | 0.008 | 0.001 | 0.011 | 0.038 | 0.001 | 1.347 | 1570 | 42.2 |
| 1.0 | 0.003 | 0.011 | 0.005 | 0.002 | 0.008 | 0.031 | 0.001 | 0.994 | 1320 | 35.7 |
| 1.2 | 0.004 | 0.008 | 0.003 | 0.002 | 0.007 | 0.021 | 0.002 | 0.723 | 1100 | 29.7 |
| 1.4 | 0.005 | 0.009 | 0.004 | 0.003 | 0.012 | 0.018 | 0.002 | 0.804 | 993 | 26.9 |
| 1.6 | 0.005 | 0.009 | 0.003 | 0.005 | 0.014 | 0.012 | 0.002 | 0.744 | 871 | 23.6 |
| 1.8 | 0.003 | 0.004 | 0.002 | 0.016 | 0.006 | 0.005 | 0.003 | 0.479 | 651 | 17.8 |
| 2.0 | 0.001 | 0.001 | 0.001 | 0.017 | 0.001 | 0.003 | 0.002 | 0.298 | 396 | 10.9 |
| 2.2 | 0.000 | 0.000 | 0.000 | 0.005 | 0.000 | 0.001 | 0.001 | 0.072 | 179 | 4.96 |
| 2.4 | 0.000 | 0.000 | 0.000 | 0.000 | 0.000 | 0.000 | 0.000 | 0.005 | 53.3 | 1.48 |
| 11.0 | 0.000 | 0.001 | 0.000 | 0.000 | 0.000 | 0.000 | 0.000 | 0.000 | 76.7 | 1.24 |
| 11.2 | 0.000 | 0.059 | 0.000 | 0.000 | 0.000 | 0.000 | 0.005 | 0.000 | 395 | 6.1 |
| 11.4 | 0.000 | 0.878 | 0.000 | 0.000 | 0.000 | 0.000 | 0.050 | 0.001 | 1160 | 17.2 |
| 11.6 | 0.000 | 3.288 | 0.000 | 0.000 | 0.000 | 0.000 | 0.110 | 0.003 | 1930 | 27.4 |
| 11.8 | 0.000 | 2.928 | 0.000 | 0.000 | 0.000 | 0.000 | 0.053 | 0.003 | 1810 | 24.9 |
| 12.0 | 0.000 | 0.542 | 0.000 | 0.000 | 0.000 | 0.000 | 0.006 | 0.001 | 951 | 12.7 |
| 12.2 | 0.000 | 0.019 | 0.000 | 0.000 | 0.000 | 0.000 | 0.000 | 0.000 | 282 | 3.84 |
| 12.6 | 0.000 | 0.000 | 0.000 | 0.000 | 0.000 | 0.000 | 0.012 | 0.000 | 239 | 13.9 |
| 12.8 | 0.000 | 0.012 | 0.000 | 0.000 | 0.001 | 0.000 | 0.265 | 0.000 | 798 | 46.9 |
| 13.0 | 0.000 | 0.073 | 0.000 | 0.000 | 0.007 | 0.002 | 1.327 | 0.000 | 1550 | 91.2 |
| 13.2 | 0.001 | 0.103 | 0.000 | 0.001 | 0.009 | 0.002 | 1.698 | 0.000 | 1750 | 103 |
| 13.4 | 0.000 | 0.040 | 0.000 | 0.001 | 0.003 | 0.001 | 0.654 | 0.000 | 1150 | 67.7 |
| 13.6 | 0.000 | 0.005 | 0.000 | 0.000 | 0.000 | 0.000 | 0.082 | 0.000 | 450 | 26.4 |
| 13.8 | 0.000 | 0.000 | 0.000 | 0.000 | 0.000 | 0.000 | 0.003 | 0.000 | 104 | 6.12 |
| 20.0 | 0.000 | 0.000 | 0.000 | 0.000 | 0.001 | 0.000 | 0.000 | 0.000 | 110 | 1.39 |
| 20.2 | 0.000 | 0.000 | 0.000 | 0.000 | 0.092 | 0.000 | 0.000 | 0.000 | 480 | 6.03 |
| 20.4 | 0.000 | 0.000 | 0.000 | 0.000 | 1.067 | 0.000 | 0.002 | 0.001 | 1130 | 14.2 |
| 20.6 | 0.000 | 0.000 | 0.000 | 0.000 | 2.136 | 0.000 | 0.004 | 0.001 | 1440 | 18.1 |
| 20.8 | 0.000 | 0.000 | 0.000 | 0.000 | 0.736 | 0.000 | 0.001 | 0.000 | 994 | 12.5 |
| 21.0 | 0.000 | 0.000 | 0.000 | 0.000 | 0.044 | 0.000 | 0.000 | 0.000 | 371 | 4.66 |
| 28.4 | 0.001 | 0.000 | 0.000 | 0.000 | 0.000 | 0.000 | 0.000 | 0.000 | 113 | 4.49 |
| 28.6 | 0.051 | 0.000 | 0.000 | 0.000 | 0.000 | 0.000 | 0.000 | 0.000 | 507 | 20.2 |
| 28.8 | 0.658 | 0.000 | 0.000 | 0.000 | 0.000 | 0.000 | 0.000 | 0.000 | 1230 | 48.9 |
| 29.0 | 1.431 | 0.000 | 0.000 | 0.000 | 0.000 | 0.000 | 0.000 | 0.000 | 1610 | 64 |
| 29.2 | 0.526 | 0.000 | 0.000 | 0.000 | 0.000 | 0.000 | 0.000 | 0.000 | 1140 | 45.3 |
| 29.4 | 0.033 | 0.000 | 0.000 | 0.000 | 0.000 | 0.000 | 0.000 | 0.000 | 435 | 17.3 |

The peaks at 1.5 keV are below. A peak's place in LAK is the energy that has the same share of the electrons above it.

| Phase | Binding energy (eV) | In LAK (eV) | Height (b/eV per atom) | Made of |
| --- | --- | --- | --- | --- |
| K2CaBr4 | 0.7 ± <0.1 | 0.7 | 1630 | Br p 99% |
| K2CaBr4 | 11.7 ± 0.1 | 11.8 | 2010 | K p 95% |
| K2CaBr4 | 13.1 ± <0.1 | 13.1 | 1760 | Br s 97% |
| K2CaBr4 | 20.6 ± 0.2 | 20.8 | 1440 | Ca p 100% |
| K2CaBr4 | 29.0 ± 0.4 | 29.4 | 1610 | K s 100% |

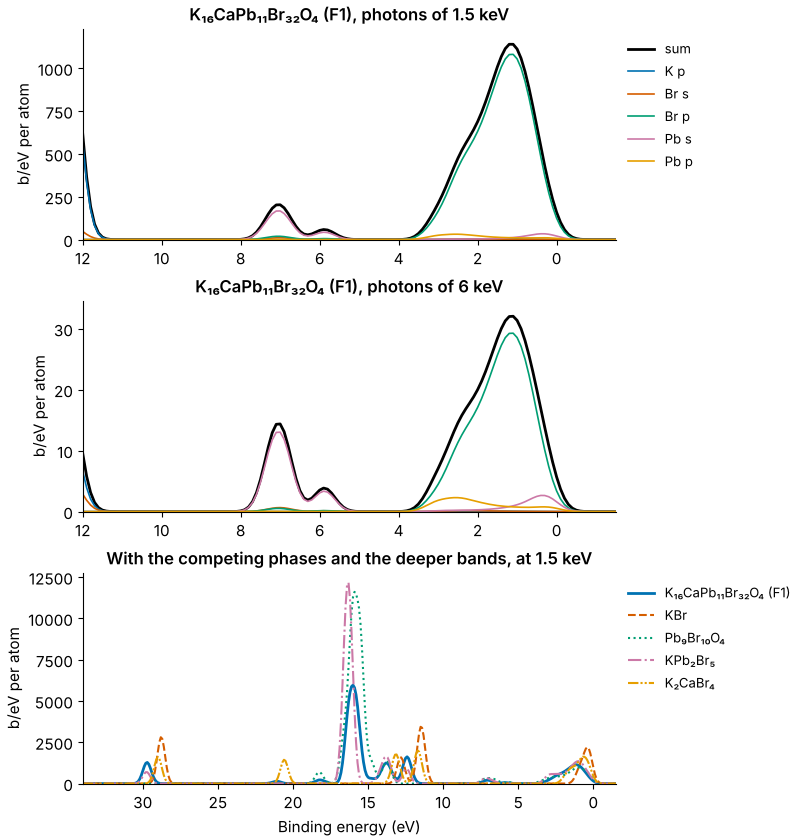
The valence photoemission of K16CaPb11Br32O4 (F1) in r²SCAN without spin–orbit coupling, by orbital at two photon energies, and beside its competing phases. Each crystal's energies are counted from its own valence top, or Fermi level if it has no gap, and lines are drawn 0.6 eV wide. The first two panels are scaled to the upper band, so a deeper peak may run off them.

### Wall times

Each is the whole time from the start to the converged result. Like runs can differ several times over from one machine to another.

```
VASP, r²SCAN, valence states, K16CaPb11Br32O4 (F1-1), 64 atoms, 500 eV, 3×3×2 k-points: 80.5 min on 16 virtual CPU cores (AMD EPYC)
VASP, LAK, valence states, K16CaPb11Br32O4 (F1-1), 64 atoms, 500 eV, 3×3×2 k-points: 43.9 min on 16 virtual CPU cores (AMD EPYC)
VASP, r²SCAN, valence states, K16CaPb11Br32O4 (F1-40), 64 atoms, 500 eV, 3×3×2 k-points: 74.6 min on 16 virtual CPU cores (AMD EPYC)
VASP, LAK, valence states, K16CaPb11Br32O4 (F1-40), 64 atoms, 500 eV, 3×3×2 k-points: 39.0 min on 16 virtual CPU cores (AMD EPYC)
VASP, r²SCAN, valence states, KBr, 2 atoms, 500 eV, 7×7×7 k-points: 0.20 min on 16 virtual CPU cores (AMD EPYC)
VASP, LAK, valence states, KBr, 2 atoms, 500 eV, 7×7×7 k-points: 0.13 min on 16 virtual CPU cores (AMD EPYC)
VASP, r²SCAN, valence states, Pb9Br10O4, 46 atoms, 500 eV, 4×3×3 k-points: 31.8 min on 16 virtual CPU cores (AMD EPYC)
VASP, LAK, valence states, Pb9Br10O4, 46 atoms, 500 eV, 4×3×3 k-points: 28.4 min on 16 virtual CPU cores (AMD EPYC)
VASP, r²SCAN, valence states, KPb2Br5, 32 atoms, 500 eV, 4×3×2 k-points: 10.9 min on 16 virtual CPU cores (AMD EPYC)
VASP, LAK, valence states, KPb2Br5, 32 atoms, 500 eV, 4×3×2 k-points: 8.7 min on 16 virtual CPU cores (AMD EPYC)
VASP, r²SCAN, valence states, K2CaBr4, 14 atoms, 500 eV, 6×4×2 k-points: 2.6 min on 16 virtual CPU cores (AMD EPYC)
VASP, LAK, valence states, K2CaBr4, 14 atoms, 500 eV, 6×4×2 k-points: 1.9 min on 16 virtual CPU cores (AMD EPYC)
```

## X-ray absorption at the K edges of K16CaPb11Br32O4, polymorph F1

At a K edge an X-ray lifts a 1s electron into the empty states that have p character at the same atom. The edge's place follows the atom's charge, and its shape the neighbours' arrangement, so it is a fingerprint of the site that needs no long-range order. An electron-loss spectrum at small angles has the same shape.

The hole pulls those states down, so it is put in. For each absorbing site a supercell is converged in r²SCAN at a cutoff of 450 eV, with the atoms held and one electron taken from that atom's 1s shell. With that density held, many more bands are found on a mesh at least as fine, and VASP sums the dipole transitions into the imaginary permittivity ε₂. It prints that multiplied by the factor CH_AMPLIFICATION, and the cross-section is σ = ωε₂V/c, with V the supercell's volume.

A transition's energy is the cost of making the hole, plus the empty level's own energy, which in a metal is counted from the Fermi level. That holds a constant of the absorber's PAW file, so only differences between crystals have meaning. The absorbing atom can have a fuller PAW file than the others, with its hole or without, so one supercell's energy and count of electrons can differ from one absorbing element to the next. The holes are made on sites that are picked to differ in the ground state's core levels and in neighbours, and each stands for the sites that are most like it in both. Quadrupole transitions, spin–orbit coupling, vibrations, multiplets and the hole's lifetime are left out.

Orderings of polymorph F1: F1-1, P1, 64 atoms, standing for orderings with 77% of the polymorph's weight at 300 K; F1-40, P1, 64 atoms, standing for orderings with 23% of the polymorph's weight at 300 K.

For reference, KBr, Pb9Br10O4, KPb2Br5 and K2CaBr4 are relaxed in the same way and put through the same calculation. They made up the lowest mixture of competing phases at 0 K in the learned potential of the structure search. DFT may favour another mixture, so a sample that split could hold other phases, with other spectra.

### K16CaPb11Br32O4, polymorph F1, ordering F1-1

Within 0.02 Å its space group is P1, and its cell of 64 atoms has these vectors in Å, which fix x, y and z: a₁ = (11.7165, -0.0068, 0.0045); a₂ = (-5.1591, 10.8412, 0.0235); a₃ = (-3.2673, -4.8123, 16.1711). Each atom's number in VASP's tables for this cell (a supercell has its own), its site and its fractional coordinates are:

(This output is printed above, under “Field gradients at the nuclei of K16CaPb11Br32O4, polymorph F1”.)

(This table is printed above, under “NMR shieldings of K16CaPb11Br32O4, polymorph F1”.)

Its holes are made in a supercell of 64 atoms, in which a hole's images lie at least 11.7 Å away. The electron leaves the cell, whose charge a uniform background cancels.

With this electronic permittivity, from r²SCAN for independent particles, the images' energy is 0.412 eV.

```
  frequency dependent      REAL DIELECTRIC FUNCTION (independent particle, no local field effects) density-density
     E(ev)        X           Y           Z
  ------------------------------------------------
    0.000000    3.762939    3.711127    3.759692
```

Only the diagonal is shown and used.

A hole in O1's 1s shell, on a 2×2×1 mesh. The settings with the hole are below, and then the last cycles without it and with it.

(This output is printed above, under “Core-level photoemission of K16CaPb11Br32O4, polymorph F1”.)

The transitions use 1380 bands on a 3×3×2 mesh, and are amplified 10000 times. These are VASP's rows round the strongest, with the energy in eV on its own scale and ε₂ along xx, yy and zz, cut of the off-diagonal columns, which aren't used:

```
    517.597707528937      0.664567667520      0.253426923875      0.084004441260
    517.618465124126      0.898241561909      0.332360305626      0.128888010230
    517.639222719316      1.062679129656      0.388963822852      0.203214902855
    517.659980314505      1.184476637310      0.429513391842      0.310691712385
    517.680737909694      1.263590203537      0.447697350582      0.433789406278
    517.701495504883      1.258663998579      0.419817648098      0.573057031592
    517.722253100073      1.168816044188      0.348570529084      0.758348818527
    517.743010695262      1.024947139585      0.271376129530      0.972181654319
    517.763768290451      0.842658393524      0.222943096271      1.134586230632
    517.784525885640      0.650397419985      0.211803788446      1.206365795405
    517.805283480829      0.500992158200      0.226165741478      1.208028778057
    517.826041076019      0.419878719919      0.251825100811      1.128475902875
    517.846798671208      0.392321348142      0.293332392350      0.945017414795
```

In the strongest row the mean of xx, yy and zz is 0.759, so before any further broadening σ = 517.7 eV × (0.759/10000) × 2055 Å³/(ħc = 1973.3 eV Å) = 4.09 Mb, as 1 Å² is 100 Mb. The table's scale differs from the bands' by a constant, and on theirs that row is at 3.02 eV.

With the PAW file's arbitrary constant, the hole changes the energy by (-1401.118) − (-1273.237) = -127.881 eV, and the lowest empty level is at 2.166 eV. So on the scale with that constant, which isn't the photon's energy, the transitions begin at -125.715 eV. This site stands for O1.

A hole in O2's 1s shell, on a 2×2×1 mesh. The settings with the hole are below, and then the last cycles without it and with it.

(This output is printed above, under “Core-level photoemission of K16CaPb11Br32O4, polymorph F1”.)

The transitions use 1380 bands on a 3×3×2 mesh, and are amplified 10000 times. These are VASP's rows round the strongest, with the energy in eV on its own scale and ε₂ along xx, yy and zz, cut of the off-diagonal columns, which aren't used:

```
    518.371730472519      0.260447105816      0.172321970673      0.826004566263
    518.392389207905      0.268304261373      0.183213451802      0.728287948312
    518.413047943291      0.294543333689      0.226375505204      0.591314993022
    518.433706678676      0.386995742817      0.333219228441      0.486608376792
    518.454365414062      0.561734749985      0.495782302192      0.469824701133
    518.475024149447      0.751412494460      0.629776887535      0.527969683795
    518.495682884833      0.850322143832      0.645789758491      0.596854797400
    518.516341620218      0.819995938414      0.552267875189      0.626096067523
    518.537000355604      0.703641662866      0.434199105001      0.600419774659
    518.557659090990      0.553371633622      0.355573221512      0.522604725480
    518.578317826375      0.399835384514      0.325387537471      0.414213236029
    518.598976561761      0.273740359525      0.329531627065      0.321983788497
    518.619635297146      0.200199817501      0.354694608302      0.291591016837
```

In the strongest row the mean of xx, yy and zz is 0.698, so before any further broadening σ = 518.5 eV × (0.698/10000) × 2055 Å³/(ħc = 1973.3 eV Å) = 3.77 Mb, as 1 Å² is 100 Mb. The table's scale differs from the bands' by a constant, and on theirs that row is at 3.79 eV.

With the PAW file's arbitrary constant, the hole changes the energy by (-1401.415) − (-1273.239) = -128.176 eV, and the lowest empty level is at 2.443 eV. So on the scale with that constant, which isn't the photon's energy, the transitions begin at -125.734 eV. This site stands for O2, O4.

A hole in O3's 1s shell, on a 2×2×1 mesh. The settings with the hole are below, and then the last cycles without it and with it.

(This output is printed above, under “Core-level photoemission of K16CaPb11Br32O4, polymorph F1”.)

The transitions use 1380 bands on a 3×3×2 mesh, and are amplified 10000 times. These are VASP's rows round the strongest, with the energy in eV on its own scale and ε₂ along xx, yy and zz, cut of the off-diagonal columns, which aren't used:

```
    518.281490830045      0.301432965762      0.777270131205      0.122930347275
    518.302138963992      0.346153952604      0.729225896641      0.154867652213
    518.322787097938      0.428563806607      0.670699090666      0.191541564471
    518.343435231885      0.575921744394      0.609854271169      0.243880654065
    518.364083365832      0.759277338510      0.573907659704      0.311831603091
    518.384731499778      0.884562511437      0.574720765025      0.369263108920
    518.405379633725      0.885055796362      0.586173878067      0.390072948423
    518.426027767671      0.802784140377      0.582948532139      0.383973341294
    518.446675901618      0.717155216828      0.575481715293      0.376190696732
    518.467324035565      0.643894303217      0.594468985125      0.367199724621
    518.487972169511      0.563688645481      0.654851177335      0.345602913076
    518.508620303458      0.479324510036      0.727914844920      0.315328360076
    518.529268437404      0.398369679442      0.756158581127      0.282526392442
```

In the strongest row the mean of xx, yy and zz is 0.62, so before any further broadening σ = 518.4 eV × (0.62/10000) × 2055 Å³/(ħc = 1973.3 eV Å) = 3.35 Mb, as 1 Å² is 100 Mb. The table's scale differs from the bands' by a constant, and on theirs that row is at 3.70 eV.

With the PAW file's arbitrary constant, the hole changes the energy by (-1401.323) − (-1273.241) = -128.082 eV, and the lowest empty level is at 2.234 eV. So on the scale with that constant, which isn't the photon's energy, the transitions begin at -125.848 eV. This site stands for O3.

A hole in K2's 1s shell, on a 2×2×1 mesh. The settings with the hole are below, and then the last cycles without it and with it.

```
ENCUT = 450
LREAL = Auto
NBANDS = 217
ISMEAR = 0
SIGMA = 0.03
NELECT = 414.0
METAGGA = R2SCAN
ICORELEVEL = 2
CLNT = 2
CLN = 1
CLL = 0
CLZ = 1

       N       E                     dE             d eps       ncg     rms          rms(c)
DAV:  10    -0.127575943244E+04   -0.47373E-03   -0.31189E-03  2175   0.122E-01    0.210E-01
DAV:  11    -0.127575937306E+04    0.59386E-04   -0.26458E-04  1830   0.411E-02
   1 F= -.12757594E+04 E0= -.12757594E+04  d E =-.477057E-25
the core state eigenenergies are
   5-  1s  -3554.4916  2s   -359.0018  2p   -285.9551

       N       E                     dE             d eps       ncg     rms          rms(c)
DAV:  17    -0.129179273377E+04   -0.10077E-04   -0.12227E-03  2175   0.725E-02    0.462E-01
DAV:  18    -0.129179269322E+04    0.40547E-04   -0.19506E-04  1650   0.337E-02
   1 F= -.12917927E+04 E0= -.12917927E+04  d E =-.216413E-12
```

The transitions use 1380 bands on a 3×3×2 mesh, and are amplified 500000 times. These are VASP's rows round the strongest, with the energy in eV on its own scale and ε₂ along xx, yy and zz, cut of the off-diagonal columns, which aren't used:

```
   3529.578580897787      0.023257433912      0.096159653827      0.228168110308
   3529.603262781111      0.021904143672      0.134299672377      0.205304884999
   3529.627944664435      0.020073473115      0.199529983645      0.198986716399
   3529.652626547759      0.019908786313      0.259675652920      0.231905028951
   3529.677308431083      0.024902789921      0.283448869579      0.298309172411
   3529.701990314407      0.038145477404      0.278005029893      0.355462775614
   3529.726672197731      0.055472813633      0.265412396583      0.359001437664
   3529.751354081055      0.063795160346      0.250153706991      0.297188178728
   3529.776035964379      0.057030528281      0.234911688548      0.203594530534
   3529.800717847703      0.045329327592      0.224436358698      0.127469150107
   3529.825399731027      0.039105708495      0.209789535443      0.089609193759
   3529.850081614351      0.041168043479      0.183641214313      0.080929925051
   3529.874763497674      0.052661297669      0.151434985109      0.086133188356
```

In the strongest row the mean of xx, yy and zz is 0.227, so before any further broadening σ = 3529.7 eV × (0.227/500000) × 2055 Å³/(ħc = 1973.3 eV Å) = 0.167 Mb, as 1 Å² is 100 Mb. The table's scale differs from the bands' by a constant, and on theirs that row is at 5.52 eV.

With the PAW file's arbitrary constant, the hole changes the energy by (-1291.793) − (-1275.759) = -16.033 eV, and the lowest empty level is at 2.824 eV. So on the scale with that constant, which isn't the photon's energy, the transitions begin at -13.210 eV. This site stands for K2, K8, K13, K16.

A hole in K3's 1s shell, on a 2×2×1 mesh. The settings with the hole are below, and then the last cycles without it and with it.

```
ENCUT = 450
LREAL = Auto
NBANDS = 217
ISMEAR = 0
SIGMA = 0.03
NELECT = 414.0
METAGGA = R2SCAN
ICORELEVEL = 2
CLNT = 2
CLN = 1
CLL = 0
CLZ = 1

       N       E                     dE             d eps       ncg     rms          rms(c)
DAV:  12    -0.127576599176E+04    0.13990E-03   -0.14226E-03  2025   0.816E-02    0.264E-02
DAV:  13    -0.127576597838E+04    0.13374E-04   -0.12064E-04  1395   0.301E-02
   1 F= -.12757660E+04 E0= -.12757660E+04  d E =-.777337E-26
the core state eigenenergies are
   5-  1s  -3554.4355  2s   -358.9509  2p   -285.9037

       N       E                     dE             d eps       ncg     rms          rms(c)
DAV:  18    -0.129191843577E+04   -0.20252E-04   -0.90406E-04  2280   0.597E-02    0.304E-01
DAV:  19    -0.129191842045E+04    0.15323E-04   -0.37562E-05  1200   0.160E-02
   1 F= -.12919184E+04 E0= -.12919184E+04  d E =-.704365E-33
```

The transitions use 1380 bands on a 3×3×2 mesh, and are amplified 500000 times. These are VASP's rows round the strongest, with the energy in eV on its own scale and ε₂ along xx, yy and zz, cut of the off-diagonal columns, which aren't used:

```
   3529.848562700421      0.266594212698      0.050954290391      0.109194924107
   3529.873230875583      0.275019446071      0.044165726661      0.114852608553
   3529.897899050744      0.295159730868      0.035503604589      0.130860795242
   3529.922567225905      0.366151110155      0.034778572836      0.152326063732
   3529.947235401066      0.478122956268      0.047653410016      0.201155008833
   3529.971903576228      0.552773614413      0.070491461985      0.287272492196
   3529.996571751389      0.543148925126      0.091961528115      0.375278828715
   3530.021239926550      0.483854498569      0.103681442155      0.417535676165
   3530.045908101712      0.413179912931      0.108428886946      0.401177328242
   3530.070576276873      0.332927991701      0.108528701389      0.342478356297
   3530.095244452034      0.243456064656      0.099060972964      0.264675016175
   3530.119912627196      0.161260003026      0.084357298936      0.196491253686
   3530.144580802357      0.102098401543      0.074637205277      0.154144350472
```

In the strongest row the mean of xx, yy and zz is 0.337, so before any further broadening σ = 3530.0 eV × (0.337/500000) × 2055 Å³/(ħc = 1973.3 eV Å) = 0.248 Mb, as 1 Å² is 100 Mb. The table's scale differs from the bands' by a constant, and on theirs that row is at 5.79 eV.

With the PAW file's arbitrary constant, the hole changes the energy by (-1291.918) − (-1275.766) = -16.152 eV, and the lowest empty level is at 2.791 eV. So on the scale with that constant, which isn't the photon's energy, the transitions begin at -13.361 eV. This site stands for K3, K11.

A hole in K5's 1s shell, on a 2×2×1 mesh. The settings with the hole are below, and then the last cycles without it and with it.

```
ENCUT = 450
LREAL = Auto
NBANDS = 217
ISMEAR = 0
SIGMA = 0.03
NELECT = 414.0
METAGGA = R2SCAN
ICORELEVEL = 2
CLNT = 2
CLN = 1
CLL = 0
CLZ = 1

       N       E                     dE             d eps       ncg     rms          rms(c)
DAV:  12    -0.127574950133E+04    0.95186E-04   -0.23122E-03  1995   0.104E-01    0.502E-02
DAV:  13    -0.127574945823E+04    0.43110E-04   -0.25588E-04  1785   0.469E-02
   1 F= -.12757495E+04 E0= -.12757495E+04  d E =-.370354E-11
the core state eigenenergies are
   5-  1s  -3554.6198  2s   -359.1233  2p   -286.0773

       N       E                     dE             d eps       ncg     rms          rms(c)
DAV:  21    -0.129165611773E+04    0.11153E-03   -0.52382E-04  2040   0.598E-02    0.230E-01
DAV:  22    -0.129165611300E+04    0.47339E-05   -0.23902E-04  1815   0.374E-02
   1 F= -.12916561E+04 E0= -.12916561E+04  d E =-.471104E-34
```

The transitions use 1380 bands on a 3×3×2 mesh, and are amplified 500000 times. These are VASP's rows round the strongest, with the energy in eV on its own scale and ε₂ along xx, yy and zz, cut of the off-diagonal columns, which aren't used:

```
   3530.089674577217      0.232367276243      0.183779674765      0.207732601243
   3530.114357663076      0.178327072755      0.195067268752      0.263875617602
   3530.139040748936      0.157603077828      0.221182819913      0.306561708206
   3530.163723834796      0.168974104912      0.249137030614      0.303231842433
   3530.188406920656      0.196009541547      0.274319303235      0.265964458294
   3530.213090006516      0.231018724188      0.311578747325      0.225637366743
   3530.237773092376      0.271633060905      0.344490637562      0.187262883761
   3530.262456178236      0.301581575990      0.336361330714      0.149058646899
   3530.287139264096      0.295934115892      0.289856134716      0.126676822085
   3530.311822349956      0.250721597395      0.250696704207      0.125166309023
   3530.336505435816      0.197299951152      0.262906383506      0.133079184422
   3530.361188521676      0.168868275392      0.318878095620      0.147366594865
   3530.385871607536      0.170267242316      0.378849484019      0.169739335917
```

In the strongest row the mean of xx, yy and zz is 0.268, so before any further broadening σ = 3530.2 eV × (0.268/500000) × 2055 Å³/(ħc = 1973.3 eV Å) = 0.197 Mb, as 1 Å² is 100 Mb. The table's scale differs from the bands' by a constant, and on theirs that row is at 6.03 eV.

With the PAW file's arbitrary constant, the hole changes the energy by (-1291.656) − (-1275.749) = -15.907 eV, and the lowest empty level is at 2.630 eV. So on the scale with that constant, which isn't the photon's energy, the transitions begin at -13.277 eV. This site stands for K5.

A hole in K7's 1s shell, on a 2×2×1 mesh. The settings with the hole are below, and then the last cycles without it and with it.

```
ENCUT = 450
LREAL = Auto
NBANDS = 217
ISMEAR = 0
SIGMA = 0.03
NELECT = 414.0
METAGGA = R2SCAN
ICORELEVEL = 2
CLNT = 2
CLN = 1
CLL = 0
CLZ = 1

       N       E                     dE             d eps       ncg     rms          rms(c)
DAV:  11    -0.127575961325E+04    0.37790E-03   -0.28215E-03  1935   0.113E-01    0.439E-02
DAV:  12    -0.127575960364E+04    0.96036E-05   -0.35335E-04  1890   0.477E-02
   1 F= -.12757596E+04 E0= -.12757596E+04  d E =-.872399E-27
the core state eigenenergies are
   5-  1s  -3554.4057  2s   -358.9154  2p   -285.8688

       N       E                     dE             d eps       ncg     rms          rms(c)
DAV:  18    -0.129187967757E+04   -0.36776E-05   -0.82778E-04  2040   0.589E-02    0.120E-01
DAV:  19    -0.129187966479E+04    0.12781E-04   -0.11193E-04  1335   0.285E-02
   1 F= -.12918797E+04 E0= -.12918797E+04  d E =-.440514E-28
```

The transitions use 1380 bands on a 3×3×2 mesh, and are amplified 500000 times. These are VASP's rows round the strongest, with the energy in eV on its own scale and ε₂ along xx, yy and zz, cut of the off-diagonal columns, which aren't used:

```
   3529.718610776973      0.195144908471      0.231909168565      0.261973946455
   3529.743283597717      0.124413782332      0.209381100628      0.204266812647
   3529.767956418462      0.099812976593      0.192482464517      0.193049384316
   3529.792629239207      0.150546051866      0.211488923258      0.232402618093
   3529.817302059951      0.276977935055      0.290784235542      0.341704369444
   3529.841974880696      0.406320855140      0.391089266038      0.494901865623
   3529.866647701441      0.435146725876      0.417246757381      0.582066172461
   3529.891320522185      0.366213490787      0.356433482979      0.533860427030
   3529.915993342930      0.284597370652      0.284463756841      0.404248668136
   3529.940666163674      0.226642293336      0.235311937999      0.284937430344
   3529.965338984419      0.175180128170      0.192111256069      0.209972369508
   3529.990011805164      0.132571399249      0.152890568389      0.158248797362
   3530.014684625909      0.131538680343      0.133293509993      0.117084291227
```

In the strongest row the mean of xx, yy and zz is 0.478, so before any further broadening σ = 3529.9 eV × (0.478/500000) × 2055 Å³/(ħc = 1973.3 eV Å) = 0.352 Mb, as 1 Å² is 100 Mb. The table's scale differs from the bands' by a constant, and on theirs that row is at 5.66 eV.

With the PAW file's arbitrary constant, the hole changes the energy by (-1291.880) − (-1275.760) = -16.120 eV, and the lowest empty level is at 2.911 eV. So on the scale with that constant, which isn't the photon's energy, the transitions begin at -13.209 eV. This site stands for K7.

A hole in K9's 1s shell, on a 2×2×1 mesh. The settings with the hole are below, and then the last cycles without it and with it.

```
ENCUT = 450
LREAL = Auto
NBANDS = 217
ISMEAR = 0
SIGMA = 0.03
NELECT = 414.0
METAGGA = R2SCAN
ICORELEVEL = 2
CLNT = 2
CLN = 1
CLL = 0
CLZ = 1

       N       E                     dE             d eps       ncg     rms          rms(c)
DAV:  12    -0.127574869885E+04    0.38864E-03   -0.32543E-03  1845   0.131E-01    0.428E-02
DAV:  13    -0.127574869091E+04    0.79386E-05   -0.47460E-04  1845   0.597E-02
   1 F= -.12757487E+04 E0= -.12757487E+04  d E =-.760935E-21
the core state eigenenergies are
   5-  1s  -3554.6477  2s   -359.1512  2p   -286.1052

       N       E                     dE             d eps       ncg     rms          rms(c)
DAV:  18    -0.129157546609E+04    0.10265E-04   -0.22341E-03  2130   0.973E-02    0.404E-01
DAV:  19    -0.129157541379E+04    0.52305E-04   -0.43559E-04  2205   0.556E-02
   1 F= -.12915754E+04 E0= -.12915754E+04  d E =-.839658E-26
```

The transitions use 1380 bands on a 3×3×2 mesh, and are amplified 500000 times. These are VASP's rows round the strongest, with the energy in eV on its own scale and ε₂ along xx, yy and zz, cut of the off-diagonal columns, which aren't used:

```
   3530.188016818552      0.249740973319      0.138071445324      0.282148085326
   3530.212710081373      0.231666554124      0.141827903105      0.299074763029
   3530.237403344194      0.209404401513      0.145568086271      0.312701376365
   3530.262096607015      0.202565608825      0.151501502747      0.359681562633
   3530.286789869836      0.213050806433      0.159185137363      0.440497198750
   3530.311483132657      0.232907080396      0.173546216447      0.491383691304
   3530.336176395479      0.261223397050      0.203068837417      0.460069969826
   3530.360869658300      0.289437405477      0.243282945187      0.377362963769
   3530.385562921121      0.301016324379      0.272492314554      0.306421412782
   3530.410256183942      0.294781564701      0.278851035355      0.273815362812
   3530.434949446763      0.269824368507      0.269953943720      0.263500420119
   3530.459642709584      0.217048628747      0.249962010927      0.250904142662
   3530.484335972405      0.153549486011      0.226301252189      0.242056934802
```

In the strongest row the mean of xx, yy and zz is 0.308, so before any further broadening σ = 3530.3 eV × (0.308/500000) × 2055 Å³/(ħc = 1973.3 eV Å) = 0.227 Mb, as 1 Å² is 100 Mb. The table's scale differs from the bands' by a constant, and on theirs that row is at 6.13 eV.

With the PAW file's arbitrary constant, the hole changes the energy by (-1291.575) − (-1275.749) = -15.827 eV, and the lowest empty level is at 2.728 eV. So on the scale with that constant, which isn't the photon's energy, the transitions begin at -13.098 eV. This site stands for K1, K4, K6, K9, K15.

A hole in K10's 1s shell, on a 2×2×1 mesh. The settings with the hole are below, and then the last cycles without it and with it.

```
ENCUT = 450
LREAL = Auto
NBANDS = 217
ISMEAR = 0
SIGMA = 0.03
NELECT = 414.0
METAGGA = R2SCAN
ICORELEVEL = 2
CLNT = 2
CLN = 1
CLL = 0
CLZ = 1

       N       E                     dE             d eps       ncg     rms          rms(c)
DAV:   9    -0.127576183231E+04   -0.82242E-03   -0.83085E-03  2310   0.195E-01    0.194E-01
DAV:  10    -0.127576178220E+04    0.50105E-04   -0.40880E-04  1905   0.547E-02
   1 F= -.12757618E+04 E0= -.12757618E+04  d E =-.496656E-12
the core state eigenenergies are
   5-  1s  -3554.2323  2s   -358.7431  2p   -285.6964

       N       E                     dE             d eps       ncg     rms          rms(c)
DAV:  24    -0.129206424210E+04    0.26260E-04   -0.66187E-04  2070   0.682E-02    0.455E-02
DAV:  25    -0.129206425388E+04   -0.11775E-04   -0.25702E-04  1545   0.348E-02
   1 F= -.12920643E+04 E0= -.12920643E+04  d E =-.561372E-32
```

The transitions use 1380 bands on a 3×3×2 mesh, and are amplified 500000 times. These are VASP's rows round the strongest, with the energy in eV on its own scale and ε₂ along xx, yy and zz, cut of the off-diagonal columns, which aren't used:

```
   3530.538273093791      0.224878941690      0.181709851699      0.111547543904
   3530.562934417284      0.233524767911      0.188037139361      0.102189067324
   3530.587595740777      0.227143387408      0.183166634781      0.090607929940
   3530.612257064271      0.225426404587      0.213264877746      0.104486526229
   3530.636918387765      0.253962410294      0.302761793617      0.160003926012
   3530.661579711258      0.304739636406      0.388340887370      0.234393230062
   3530.686241034752      0.326845096096      0.397756695646      0.275737736468
   3530.710902358245      0.298422306986      0.362318159569      0.259379071362
   3530.735563681739      0.259090688719      0.366571161812      0.217565720741
   3530.760225005232      0.244444620586      0.420559398894      0.199347454334
   3530.784886328726      0.257198585749      0.455929282580      0.214431812917
   3530.809547652219      0.283769789071      0.437934099446      0.232280046447
   3530.834208975712      0.294513698977      0.399003739429      0.230470112276
```

In the strongest row the mean of xx, yy and zz is 0.333, so before any further broadening σ = 3530.7 eV × (0.333/500000) × 2055 Å³/(ħc = 1973.3 eV Å) = 0.245 Mb, as 1 Å² is 100 Mb. The table's scale differs from the bands' by a constant, and on theirs that row is at 6.48 eV.

With the PAW file's arbitrary constant, the hole changes the energy by (-1292.064) − (-1275.762) = -16.302 eV, and the lowest empty level is at 2.891 eV. So on the scale with that constant, which isn't the photon's energy, the transitions begin at -13.411 eV. This site stands for K10.

A hole in K12's 1s shell, on a 2×2×1 mesh. The settings with the hole are below, and then the last cycles without it and with it.

```
ENCUT = 450
LREAL = Auto
NBANDS = 217
ISMEAR = 0
SIGMA = 0.03
NELECT = 414.0
METAGGA = R2SCAN
ICORELEVEL = 2
CLNT = 2
CLN = 1
CLL = 0
CLZ = 1

       N       E                     dE             d eps       ncg     rms          rms(c)
DAV:  12    -0.127576734259E+04    0.26274E-03   -0.30301E-03  1860   0.119E-01    0.398E-02
DAV:  13    -0.127576732089E+04    0.21700E-04   -0.33689E-04  1815   0.535E-02
   1 F= -.12757673E+04 E0= -.12757673E+04  d E =-.291649E-25
the core state eigenenergies are
   5-  1s  -3554.4162  2s   -358.9299  2p   -285.8829

       N       E                     dE             d eps       ncg     rms          rms(c)
DAV:  18    -0.129195525541E+04   -0.10475E-03   -0.14742E-03  2040   0.689E-02    0.320E-01
DAV:  19    -0.129195525624E+04   -0.82512E-06   -0.69509E-05  1245   0.228E-02
   1 F= -.12919553E+04 E0= -.12919553E+04  d E =-.294189E-28
```

The transitions use 1380 bands on a 3×3×2 mesh, and are amplified 500000 times. These are VASP's rows round the strongest, with the energy in eV on its own scale and ε₂ along xx, yy and zz, cut of the off-diagonal columns, which aren't used:

```
   3529.844762912214      0.223510533740      0.039394014959      0.052364539492
   3529.869429126232      0.240813817065      0.036624857435      0.040328016595
   3529.894095340249      0.307018895887      0.032959207326      0.033981929425
   3529.918761554267      0.422957697944      0.029983046718      0.037767420599
   3529.943427768284      0.539005237401      0.029328605713      0.049453596456
   3529.968093982302      0.619525723610      0.032613521632      0.060658401924
   3529.992760196320      0.643996012832      0.039339004031      0.065047674163
   3530.017426410337      0.594888509629      0.046084576343      0.067005543191
   3530.042092624355      0.475510556972      0.047173454559      0.074491596418
   3530.066758838372      0.333313539561      0.041810383704      0.086867598190
   3530.091425052390      0.237487945035      0.035493285750      0.097118839808
   3530.116091266407      0.206527827645      0.031479343031      0.101989192404
   3530.140757480425      0.196308094441      0.029594176599      0.102305739458
```

In the strongest row the mean of xx, yy and zz is 0.249, so before any further broadening σ = 3530.0 eV × (0.249/500000) × 2055 Å³/(ħc = 1973.3 eV Å) = 0.183 Mb, as 1 Å² is 100 Mb. The table's scale differs from the bands' by a constant, and on theirs that row is at 5.78 eV.

With the PAW file's arbitrary constant, the hole changes the energy by (-1291.955) − (-1275.767) = -16.188 eV, and the lowest empty level is at 2.613 eV. So on the scale with that constant, which isn't the photon's energy, the transitions begin at -13.575 eV. This site stands for K12.

A hole in K14's 1s shell, on a 2×2×1 mesh. The settings with the hole are below, and then the last cycles without it and with it.

```
ENCUT = 450
LREAL = Auto
NBANDS = 217
ISMEAR = 0
SIGMA = 0.03
NELECT = 414.0
METAGGA = R2SCAN
ICORELEVEL = 2
CLNT = 2
CLN = 1
CLL = 0
CLZ = 1

       N       E                     dE             d eps       ncg     rms          rms(c)
DAV:  12    -0.127575523675E+04    0.87320E-04   -0.19451E-03  1920   0.962E-02    0.428E-02
DAV:  13    -0.127575519933E+04    0.37421E-04   -0.19029E-04  1545   0.452E-02
   1 F= -.12757552E+04 E0= -.12757552E+04  d E =-.273906E-26
the core state eigenenergies are
   5-  1s  -3554.4132  2s   -358.9213  2p   -285.8749

       N       E                     dE             d eps       ncg     rms          rms(c)
DAV:  17    -0.129189823560E+04    0.22964E-03   -0.16383E-03  2430   0.863E-02    0.539E-01
DAV:  18    -0.129189818831E+04    0.47282E-04   -0.20370E-04  1770   0.355E-02
   1 F= -.12918982E+04 E0= -.12918982E+04  d E =-.189384E-16
```

The transitions use 1380 bands on a 3×3×2 mesh, and are amplified 500000 times. These are VASP's rows round the strongest, with the energy in eV on its own scale and ε₂ along xx, yy and zz, cut of the off-diagonal columns, which aren't used:

```
   3529.788014608736      0.112169117439      0.038350003366      0.090340139100
   3529.812682011366      0.089037108145      0.042799507598      0.109980511840
   3529.837349413996      0.070024927615      0.063074077514      0.159321216453
   3529.862016816627      0.073125020010      0.114006188550      0.219943892686
   3529.886684219257      0.092444495911      0.200394161969      0.259366358738
   3529.911351621888      0.113971430101      0.303988224720      0.265830284410
   3529.936019024518      0.116367063222      0.382627743469      0.237141619172
   3529.960686427149      0.093546687438      0.413657281885      0.188606817631
   3529.985353829779      0.069142874180      0.411069760183      0.152174495808
   3530.010021232409      0.066077777209      0.383290517193      0.138102921654
   3530.034688635040      0.083838371163      0.327770645146      0.132405990878
   3530.059356037670      0.104625518172      0.258774580644      0.121049418280
   3530.084023440300      0.113061128947      0.204814266115      0.103024619911
```

In the strongest row the mean of xx, yy and zz is 0.245, so before any further broadening σ = 3529.9 eV × (0.245/500000) × 2055 Å³/(ħc = 1973.3 eV Å) = 0.18 Mb, as 1 Å² is 100 Mb. The table's scale differs from the bands' by a constant, and on theirs that row is at 5.72 eV.

With the PAW file's arbitrary constant, the hole changes the energy by (-1291.898) − (-1275.755) = -16.143 eV, and the lowest empty level is at 2.801 eV. So on the scale with that constant, which isn't the photon's energy, the transitions begin at -13.342 eV. This site stands for K14.

A hole in Ca1's 1s shell, on a 2×2×1 mesh. The settings with the hole are below, and then the last cycles without it and with it.

```
ENCUT = 450
LREAL = Auto
NBANDS = 217
ISMEAR = 0
SIGMA = 0.03
NELECT = 414.0
METAGGA = R2SCAN
ICORELEVEL = 2
CLNT = 3
CLN = 1
CLL = 0
CLZ = 1

       N       E                     dE             d eps       ncg     rms          rms(c)
DAV:  13    -0.127821865565E+04    0.18648E-03   -0.12529E-03  1905   0.746E-02    0.269E-02
DAV:  14    -0.127821864331E+04    0.12344E-04   -0.12627E-04  1425   0.303E-02
   1 F= -.12782186E+04 E0= -.12782186E+04  d E =-.935983E-32
the core state eigenenergies are
  21-  1s  -3983.0272  2s   -419.7473  2p   -340.4920

       N       E                     dE             d eps       ncg     rms          rms(c)
DAV:  23    -0.131924788859E+04    0.76070E-04   -0.45475E-04  2040   0.595E-02    0.565E-02
DAV:  24    -0.131924788998E+04   -0.13913E-05   -0.11144E-04  1320   0.280E-02
   1 F= -.13192479E+04 E0= -.13192479E+04  d E =-.709628E-25
```

The transitions use 1380 bands on a 3×3×2 mesh, and are amplified 600000 times. These are VASP's rows round the strongest, with the energy in eV on its own scale and ε₂ along xx, yy and zz, cut of the off-diagonal columns, which aren't used:

```
   3956.061837907863      0.111596652362      0.144523321050      0.160432852960
   3956.087094770621      0.105993821011      0.147951790949      0.152351955507
   3956.112351633378      0.120877191677      0.148146136093      0.140061363690
   3956.137608496136      0.160653901013      0.155384093719      0.139760220443
   3956.162865358894      0.200906406256      0.173254088926      0.151240001754
   3956.188122221651      0.215483996871      0.184450224487      0.168213002600
   3956.213379084409      0.213701944798      0.182067974689      0.182512994613
   3956.238635947166      0.208798037781      0.178405881732      0.181719729724
   3956.263892809924      0.198745207730      0.172988375029      0.170573094013
   3956.289149672682      0.188866197828      0.160758622007      0.166747807819
   3956.314406535439      0.183605943858      0.146302893927      0.167139179856
   3956.339663398197      0.175947751881      0.130618781806      0.157891228231
   3956.364920260954      0.160382780681      0.112873667694      0.141691315268
```

In the strongest row the mean of xx, yy and zz is 0.193, so before any further broadening σ = 3956.2 eV × (0.193/600000) × 2055 Å³/(ħc = 1973.3 eV Å) = 0.132 Mb, as 1 Å² is 100 Mb. The table's scale differs from the bands' by a constant, and on theirs that row is at 9.07 eV.

With the PAW file's arbitrary constant, the hole changes the energy by (-1319.248) − (-1278.219) = -41.029 eV, and the lowest empty level is at 0.694 eV. So on the scale with that constant, which isn't the photon's energy, the transitions begin at -40.335 eV. This site stands for Ca1.

A hole in Br7's 1s shell, on a 2×2×1 mesh. The settings with the hole are below, and then the last cycles without it and with it.

```
ENCUT = 450
LREAL = Auto
NBANDS = 216
ISMEAR = 0
SIGMA = 0.03
METAGGA = R2SCAN
ICORELEVEL = 2
CLNT = 4
CLN = 1
CLL = 0
CLZ = 1
NELECT = 412.0

       N       E                     dE             d eps       ncg     rms          rms(c)
DAV:  11    -0.127325518413E+04    0.15471E-03   -0.11180E-03  2040   0.676E-02    0.361E-02
DAV:  12    -0.127325516284E+04    0.21290E-04   -0.12520E-04  1380   0.244E-02
   1 F= -.12732552E+04 E0= -.12732552E+04  d E =-.354449E-12
the core state eigenenergies are
  22-  1s -13386.8386  2s  -1752.3438  2p  -1549.3526  3s   -242.4603  3p   -177.1089
       3d    -68.5246

       N       E                     dE             d eps       ncg     rms          rms(c)
DAV:  17    -0.979572865302E+03    0.54632E-04   -0.24123E-03  2070   0.903E-02    0.180E-01
DAV:  18    -0.979572825490E+03    0.39812E-04   -0.14138E-04  1395   0.278E-02
   1 F= -.97957283E+03 E0= -.97957283E+03  d E =-.933075E-16
```

The transitions use 1380 bands on a 3×3×2 mesh, and are amplified 7e+06 times. These are VASP's rows round the strongest, with the energy in eV on its own scale and ε₂ along xx, yy and zz, cut of the off-diagonal columns, which aren't used:

```
  13318.591358536027      0.000857654151      0.000028464840      0.000081704159
  13318.615728556537      0.009699612412      0.000321587883      0.000925336062
  13318.640098577045      0.068553349601      0.002270609542      0.006549170969
  13318.664468597555      0.302829736752      0.010020739891      0.028971174223
  13318.688838618065      0.836221037150      0.027645731733      0.080111332548
  13318.713208638574      1.443597714310      0.047684407277      0.138489764384
  13318.737578659084      1.558170942650      0.051426298076      0.149684411338
  13318.761948679594      1.051621877178      0.034680540761      0.101158066951
  13318.786318700102      0.443814118689      0.014625107556      0.042747342568
  13318.810688720612      0.117125097571      0.003856871482      0.011295655830
  13318.835058741122      0.019329036032      0.000636145434      0.001866739827
  13318.859428761631      0.001999927081      0.000067557260      0.000199932012
  13318.883798782141      0.000207618902      0.000030216028      0.000105998989
```

In the strongest row the mean of xx, yy and zz is 0.586, so before any further broadening σ = 13318.7 eV × (0.586/7e+06) × 2055 Å³/(ħc = 1973.3 eV Å) = 0.116 Mb, as 1 Å² is 100 Mb. The table's scale differs from the bands' by a constant, and on theirs that row is at 2.38 eV.

With the PAW file's arbitrary constant, the hole changes the energy by (-979.573) − (-1273.255) = 293.682 eV, and the lowest empty level is at 2.365 eV. So on the scale with that constant, which isn't the photon's energy, the transitions begin at 296.047 eV. This site stands for Br2, Br7, Br11, Br13, Br14, Br15, Br16, Br18, Br21, Br24, Br27.

A hole in Br9's 1s shell, on a 2×2×1 mesh. The settings with the hole are below, and then the last cycles without it and with it.

```
ENCUT = 450
LREAL = Auto
NBANDS = 216
ISMEAR = 0
SIGMA = 0.03
METAGGA = R2SCAN
ICORELEVEL = 2
CLNT = 4
CLN = 1
CLL = 0
CLZ = 1
NELECT = 412.0

       N       E                     dE             d eps       ncg     rms          rms(c)
DAV:  11    -0.127325510606E+04    0.20851E-03   -0.12422E-03  1875   0.719E-02    0.458E-02
DAV:  12    -0.127325509333E+04    0.12729E-04   -0.39948E-04  2085   0.414E-02
   1 F= -.12732551E+04 E0= -.12732551E+04  d E =-.406369E-12
the core state eigenenergies are
  22-  1s -13387.2223  2s  -1752.7294  2p  -1549.7380  3s   -242.8505  3p   -177.4993
       3d    -68.9153

       N       E                     dE             d eps       ncg     rms          rms(c)
DAV:  17    -0.979268732068E+03    0.39268E-04   -0.15034E-03  2100   0.810E-02    0.771E-02
DAV:  18    -0.979268713929E+03    0.18139E-04   -0.20388E-04  1275   0.356E-02
   1 F= -.97926871E+03 E0= -.97926871E+03  d E =-.246395E-14
```

The transitions use 1380 bands on a 3×3×2 mesh, and are amplified 7e+06 times. These are VASP's rows round the strongest, with the energy in eV on its own scale and ε₂ along xx, yy and zz, cut of the off-diagonal columns, which aren't used:

```
  13321.120243906258      0.020044866793      0.016121184005      0.136195918228
  13321.144633393937      0.025383054563      0.014314637378      0.121279643621
  13321.169022881617      0.044452837321      0.018465589897      0.090818344749
  13321.193412369297      0.108712106047      0.041543201710      0.075900257579
  13321.217801856978      0.249479252383      0.093256199812      0.090119326951
  13321.242191344658      0.428390448644      0.156665020071      0.120391461144
  13321.266580832336      0.533088515777      0.193354005305      0.135607692280
  13321.290970320017      0.526127000929      0.196530677261      0.123675283554
  13321.315359807697      0.498731227517      0.199565972437      0.102959083307
  13321.339749295377      0.502921292873      0.213745993557      0.088048643844
  13321.364138783058      0.491544214233      0.215144887795      0.075622619608
  13321.388528270736      0.438947713278      0.191681717894      0.063558048615
  13321.412917758416      0.378968867679      0.156533602102      0.057675227147
```

In the strongest row the mean of xx, yy and zz is 0.287, so before any further broadening σ = 13321.3 eV × (0.287/7e+06) × 2055 Å³/(ħc = 1973.3 eV Å) = 0.057 Mb, as 1 Å² is 100 Mb. The table's scale differs from the bands' by a constant, and on theirs that row is at 4.91 eV.

With the PAW file's arbitrary constant, the hole changes the energy by (-979.269) − (-1273.255) = 293.986 eV, and the lowest empty level is at 2.295 eV. So on the scale with that constant, which isn't the photon's energy, the transitions begin at 296.281 eV. This site stands for Br4, Br9, Br30.

A hole in Br10's 1s shell, on a 2×2×1 mesh. The settings with the hole are below, and then the last cycles without it and with it.

```
ENCUT = 450
LREAL = Auto
NBANDS = 216
ISMEAR = 0
SIGMA = 0.03
METAGGA = R2SCAN
ICORELEVEL = 2
CLNT = 4
CLN = 1
CLL = 0
CLZ = 1
NELECT = 412.0

       N       E                     dE             d eps       ncg     rms          rms(c)
DAV:  11    -0.127325561950E+04    0.15788E-03   -0.88252E-04  1980   0.605E-02    0.503E-02
DAV:  12    -0.127325558004E+04    0.39460E-04   -0.20084E-04  1770   0.302E-02
   1 F= -.12732556E+04 E0= -.12732556E+04  d E =-.447727E-12
the core state eigenenergies are
  22-  1s -13387.2839  2s  -1752.7918  2p  -1549.8003  3s   -242.9150  3p   -177.5639
       3d    -68.9801

       N       E                     dE             d eps       ncg     rms          rms(c)
DAV:  23    -0.979342486311E+03    0.30038E-02   -0.27253E-03  1935   0.116E-01    0.908E-01
DAV:  24    -0.979342477136E+03    0.91746E-05   -0.27863E-04  1740   0.350E-02
   1 F= -.97934248E+03 E0= -.97934248E+03  d E =-.895858E-21
```

The transitions use 1380 bands on a 3×3×2 mesh, and are amplified 7e+06 times. These are VASP's rows round the strongest, with the energy in eV on its own scale and ε₂ along xx, yy and zz, cut of the off-diagonal columns, which aren't used:

```
  13319.398827787109      0.084558555204      0.099699299561      0.241100702348
  13319.423200982357      0.077540688327      0.075782687940      0.314709105112
  13319.447574177606      0.056848714259      0.049382345654      0.371390431427
  13319.471947372855      0.040531002945      0.037227356211      0.533869435796
  13319.496320568103      0.042139137652      0.042442112951      0.848269147150
  13319.520693763352      0.056168209289      0.056688741081      1.141731725092
  13319.545066958601      0.071692953362      0.072848052842      1.260255841776
  13319.569440153849      0.083141612986      0.085215961931      1.207745716319
  13319.593813349098      0.084222956756      0.089460621117      1.023824833390
  13319.618186544347      0.070349200110      0.092268392867      0.802318890079
  13319.642559739596      0.050142039472      0.102633272333      0.659963493707
  13319.666932934844      0.037110515577      0.118845017004      0.570589948060
  13319.691306130091      0.032377591047      0.128557137920      0.439487627349
```

In the strongest row the mean of xx, yy and zz is 0.468, so before any further broadening σ = 13319.5 eV × (0.468/7e+06) × 2055 Å³/(ħc = 1973.3 eV Å) = 0.0928 Mb, as 1 Å² is 100 Mb. The table's scale differs from the bands' by a constant, and on theirs that row is at 3.19 eV.

With the PAW file's arbitrary constant, the hole changes the energy by (-979.342) − (-1273.256) = 293.913 eV, and the lowest empty level is at 2.282 eV. So on the scale with that constant, which isn't the photon's energy, the transitions begin at 296.195 eV. This site stands for Br1, Br5, Br6, Br8, Br10, Br22, Br25, Br29.

A hole in Br17's 1s shell, on a 2×2×1 mesh. The settings with the hole are below, and then the last cycles without it and with it.

```
ENCUT = 450
LREAL = Auto
NBANDS = 216
ISMEAR = 0
SIGMA = 0.03
METAGGA = R2SCAN
ICORELEVEL = 2
CLNT = 4
CLN = 1
CLL = 0
CLZ = 1
NELECT = 412.0

       N       E                     dE             d eps       ncg     rms          rms(c)
DAV:  11    -0.127325578849E+04    0.30102E-03   -0.23061E-03  1755   0.100E-01    0.375E-02
DAV:  12    -0.127325579726E+04   -0.87659E-05   -0.38643E-04  2055   0.418E-02
   1 F= -.12732558E+04 E0= -.12732558E+04  d E =-.217962E-12
the core state eigenenergies are
  22-  1s -13387.2628  2s  -1752.7806  2p  -1549.7877  3s   -242.9195  3p   -177.5689
       3d    -68.9866

       N       E                     dE             d eps       ncg     rms          rms(c)
DAV:  18    -0.979041272171E+03    0.93773E-04   -0.44054E-04  2040   0.549E-02    0.867E-02
DAV:  19    -0.979041235541E+03    0.36630E-04   -0.38255E-04  2055   0.385E-02
   1 F= -.97904124E+03 E0= -.97904124E+03  d E =-.446024E-12
```

The transitions use 1380 bands on a 3×3×2 mesh, and are amplified 7e+06 times. These are VASP's rows round the strongest, with the energy in eV on its own scale and ε₂ along xx, yy and zz, cut of the off-diagonal columns, which aren't used:

```
  13318.791696920576      0.000372108807      0.003130478209      0.000450580611
  13318.816090656812      0.002357622376      0.019595144965      0.002776499559
  13318.840484393046      0.009989811435      0.081537658567      0.011315525826
  13318.864878129281      0.029068886284      0.231273252971      0.031231740891
  13318.889271865517      0.059913294798      0.461336671433      0.060132486902
  13318.913665601751      0.090206280673      0.669763259381      0.083492981839
  13318.938059337986      0.101450089202      0.727691287632      0.086136035320
  13318.962453074220      0.085658484483      0.596957010724      0.067043746568
  13318.986846810456      0.053518483198      0.364321156952      0.039102517917
  13319.011240546690      0.024053419069      0.160476873718      0.016655900028
  13319.035634282925      0.007522981704      0.049312088567      0.005007657376
  13319.060028019161      0.001587467914      0.010253086468      0.001028166646
  13319.084421755395      0.000220804955      0.001416614419      0.000146691096
```

In the strongest row the mean of xx, yy and zz is 0.305, so before any further broadening σ = 13318.9 eV × (0.305/7e+06) × 2055 Å³/(ħc = 1973.3 eV Å) = 0.0605 Mb, as 1 Å² is 100 Mb. The table's scale differs from the bands' by a constant, and on theirs that row is at 2.58 eV.

With the PAW file's arbitrary constant, the hole changes the energy by (-979.041) − (-1273.256) = 294.215 eV, and the lowest empty level is at 2.531 eV. So on the scale with that constant, which isn't the photon's energy, the transitions begin at 296.745 eV. This site stands for Br3, Br17, Br32.

A hole in Br19's 1s shell, on a 2×2×1 mesh. The settings with the hole are below, and then the last cycles without it and with it.

```
ENCUT = 450
LREAL = Auto
NBANDS = 216
ISMEAR = 0
SIGMA = 0.03
METAGGA = R2SCAN
ICORELEVEL = 2
CLNT = 4
CLN = 1
CLL = 0
CLZ = 1
NELECT = 412.0

       N       E                     dE             d eps       ncg     rms          rms(c)
DAV:  11    -0.127325563605E+04    0.19292E-03   -0.96650E-04  2040   0.622E-02    0.577E-02
DAV:  12    -0.127325559437E+04    0.41685E-04   -0.28075E-04  1875   0.348E-02
   1 F= -.12732556E+04 E0= -.12732556E+04  d E =-.303494E-12
the core state eigenenergies are
  22-  1s -13386.2019  2s  -1751.7154  2p  -1548.7231  3s   -241.8450  3p   -176.4940
       3d    -67.9111

       N       E                     dE             d eps       ncg     rms          rms(c)
DAV:  17    -0.979975274146E+03   -0.17318E-03   -0.14651E-03  2250   0.692E-02    0.122E-01
DAV:  18    -0.979975271740E+03    0.24057E-05   -0.40131E-05  1125   0.146E-02
   1 F= -.97997527E+03 E0= -.97997527E+03  d E =-.243700E-19
```

The transitions use 1380 bands on a 3×3×2 mesh, and are amplified 7e+06 times. These are VASP's rows round the strongest, with the energy in eV on its own scale and ε₂ along xx, yy and zz, cut of the off-diagonal columns, which aren't used:

```
  13321.905227044324      0.114953325782      0.111175320346      0.198684211404
  13321.929602387412      0.107168092355      0.141976453830      0.173942259687
  13321.953977730498      0.115776761837      0.183571821589      0.173144073023
  13321.978353073586      0.135143933048      0.229029923137      0.224376341090
  13322.002728416674      0.140279643030      0.265994017177      0.311174216113
  13322.027103759759      0.124751057207      0.289324188215      0.388806526685
  13322.051479102847      0.099426302600      0.299676071339      0.426563781484
  13322.075854445935      0.072325713689      0.294583720012      0.411274147914
  13322.100229789021      0.048341909248      0.265591643471      0.338416613644
  13322.124605132109      0.034311220301      0.219638154920      0.237601107948
  13322.148980475196      0.034375191707      0.180620872000      0.163107084770
  13322.173355818282      0.045763782225      0.156272728764      0.132799350451
  13322.197731161370      0.060434494200      0.139722640391      0.129092083418
```

In the strongest row the mean of xx, yy and zz is 0.275, so before any further broadening σ = 13322.1 eV × (0.275/7e+06) × 2055 Å³/(ħc = 1973.3 eV Å) = 0.0546 Mb, as 1 Å² is 100 Mb. The table's scale differs from the bands' by a constant, and on theirs that row is at 5.69 eV.

With the PAW file's arbitrary constant, the hole changes the energy by (-979.975) − (-1273.256) = 293.280 eV, and the lowest empty level is at 2.841 eV. So on the scale with that constant, which isn't the photon's energy, the transitions begin at 296.122 eV. This site stands for Br19, Br23.

A hole in Br20's 1s shell, on a 2×2×1 mesh. The settings with the hole are below, and then the last cycles without it and with it.

```
ENCUT = 450
LREAL = Auto
NBANDS = 216
ISMEAR = 0
SIGMA = 0.03
METAGGA = R2SCAN
ICORELEVEL = 2
CLNT = 4
CLN = 1
CLL = 0
CLZ = 1
NELECT = 412.0

       N       E                     dE             d eps       ncg     rms          rms(c)
DAV:  11    -0.127325493455E+04    0.15769E-03   -0.10763E-03  2025   0.661E-02    0.400E-02
DAV:  12    -0.127325490860E+04    0.25949E-04   -0.13907E-04  1455   0.256E-02
   1 F= -.12732549E+04 E0= -.12732549E+04  d E =-.329509E-12
the core state eigenenergies are
  22-  1s -13386.9565  2s  -1752.4654  2p  -1549.4737  3s   -242.5873  3p   -177.2361
       3d    -68.6524

       N       E                     dE             d eps       ncg     rms          rms(c)
DAV:  18    -0.979189910262E+03   -0.24818E-04   -0.14505E-03  2100   0.739E-02    0.656E-02
DAV:  19    -0.979189919290E+03   -0.90287E-05   -0.18370E-04  1605   0.261E-02
   1 F= -.97918992E+03 E0= -.97918992E+03  d E =-.138716E-13
```

The transitions use 1380 bands on a 3×3×2 mesh, and are amplified 7e+06 times. These are VASP's rows round the strongest, with the energy in eV on its own scale and ε₂ along xx, yy and zz, cut of the off-diagonal columns, which aren't used:

```
  13321.583818272953      0.205602262323      0.351124900179      0.295039292661
  13321.608213104477      0.192755731668      0.359001673095      0.229023757320
  13321.632607936001      0.169180200217      0.361803822071      0.201359971975
  13321.657002767522      0.167611151724      0.435244929404      0.265261500081
  13321.681397599046      0.197636213827      0.579386641404      0.421873447449
  13321.705792430570      0.239382366004      0.674827635250      0.583918450397
  13321.730187262092      0.252377844519      0.617327633322      0.631748146782
  13321.754582093616      0.216195879614      0.451254502234      0.529034758377
  13321.778976925139      0.159904616234      0.295912809417      0.355135238480
  13321.803371756663      0.131443528815      0.217153198549      0.217581152137
  13321.827766588185      0.144450380151      0.190967810131      0.145582825176
  13321.852161419709      0.196182032255      0.171628352913      0.102095141742
  13321.876556251233      0.313188843316      0.165948977621      0.068238149418
```

In the strongest row the mean of xx, yy and zz is 0.5, so before any further broadening σ = 13321.7 eV × (0.5/7e+06) × 2055 Å³/(ħc = 1973.3 eV Å) = 0.0992 Mb, as 1 Å² is 100 Mb. The table's scale differs from the bands' by a constant, and on theirs that row is at 5.37 eV.

With the PAW file's arbitrary constant, the hole changes the energy by (-979.190) − (-1273.255) = 294.065 eV, and the lowest empty level is at 2.831 eV. So on the scale with that constant, which isn't the photon's energy, the transitions begin at 296.896 eV. This site stands for Br20.

A hole in Br26's 1s shell, on a 2×2×1 mesh. The settings with the hole are below, and then the last cycles without it and with it.

```
ENCUT = 450
LREAL = Auto
NBANDS = 216
ISMEAR = 0
SIGMA = 0.03
METAGGA = R2SCAN
ICORELEVEL = 2
CLNT = 4
CLN = 1
CLL = 0
CLZ = 1
NELECT = 412.0

       N       E                     dE             d eps       ncg     rms          rms(c)
DAV:  11    -0.127325515582E+04    0.13837E-03   -0.88320E-04  2085   0.584E-02    0.529E-02
DAV:  12    -0.127325511478E+04    0.41034E-04   -0.22653E-04  1770   0.313E-02
   1 F= -.12732551E+04 E0= -.12732551E+04  d E =-.305483E-12
the core state eigenenergies are
  22-  1s -13387.4347  2s  -1752.9440  2p  -1549.9522  3s   -243.0697  3p   -177.7187
       3d    -69.1351

       N       E                     dE             d eps       ncg     rms          rms(c)
DAV:  18    -0.979149457432E+03   -0.38985E-04   -0.65153E-04  2025   0.580E-02    0.713E-02
DAV:  19    -0.979149460707E+03   -0.32746E-05   -0.82227E-05  1215   0.201E-02
   1 F= -.97914946E+03 E0= -.97914946E+03  d E =-.357321E-14
```

The transitions use 1380 bands on a 3×3×2 mesh, and are amplified 7e+06 times. These are VASP's rows round the strongest, with the energy in eV on its own scale and ε₂ along xx, yy and zz, cut of the off-diagonal columns, which aren't used:

```
  13318.896631612677      0.000114036032      0.000029185736      0.000025115732
  13318.921021024147      0.001444546003      0.000371286615      0.000318653101
  13318.945410435617      0.011812512128      0.003064983139      0.002599351081
  13318.969799847087      0.062453761491      0.016376039366      0.013674799592
  13318.994189258558      0.214549267200      0.056905817529      0.046516190891
  13319.018578670028      0.481713799164      0.129307220043      0.102532187425
  13319.042968081496      0.712114606595      0.193385871501      0.146969660440
  13319.067357492966      0.699701030199      0.191950213208      0.139722582108
  13319.091746904436      0.462774057190      0.128249646335      0.102707414796
  13319.116136315906      0.212025997543      0.061183977606      0.109607897152
  13319.140525727376      0.077578471438      0.030946886786      0.202327200801
  13319.164915138846      0.037816339966      0.041210714880      0.332268264679
  13319.189304550317      0.032349360593      0.094263803873      0.400081537589
```

In the strongest row the mean of xx, yy and zz is 0.351, so before any further broadening σ = 13319.0 eV × (0.351/7e+06) × 2055 Å³/(ħc = 1973.3 eV Å) = 0.0695 Mb, as 1 Å² is 100 Mb. The table's scale differs from the bands' by a constant, and on theirs that row is at 2.68 eV.

With the PAW file's arbitrary constant, the hole changes the energy by (-979.149) − (-1273.255) = 294.106 eV, and the lowest empty level is at 2.303 eV. So on the scale with that constant, which isn't the photon's energy, the transitions begin at 296.408 eV. This site stands for Br12, Br26.

A hole in Br31's 1s shell, on a 2×2×1 mesh. The settings with the hole are below, and then the last cycles without it and with it.

```
ENCUT = 450
LREAL = Auto
NBANDS = 216
ISMEAR = 0
SIGMA = 0.03
METAGGA = R2SCAN
ICORELEVEL = 2
CLNT = 4
CLN = 1
CLL = 0
CLZ = 1
NELECT = 412.0

       N       E                     dE             d eps       ncg     rms          rms(c)
DAV:  11    -0.127325547641E+04    0.14974E-03   -0.96097E-04  2070   0.614E-02    0.456E-02
DAV:  12    -0.127325544656E+04    0.29855E-04   -0.15366E-04  1545   0.267E-02
   1 F= -.12732554E+04 E0= -.12732554E+04  d E =-.381574E-12
the core state eigenenergies are
  22-  1s -13386.9855  2s  -1752.5020  2p  -1549.5093  3s   -242.6410  3p   -177.2904
       3d    -68.7079

       N       E                     dE             d eps       ncg     rms          rms(c)
DAV:  17    -0.979681633130E+03   -0.13749E-03   -0.23986E-03  2220   0.102E-01    0.148E-01
DAV:  18    -0.979681650509E+03   -0.17379E-04   -0.19750E-04  1545   0.290E-02
   1 F= -.97968165E+03 E0= -.97968165E+03  d E =-.213118E-21
```

The transitions use 1380 bands on a 3×3×2 mesh, and are amplified 7e+06 times. These are VASP's rows round the strongest, with the energy in eV on its own scale and ε₂ along xx, yy and zz, cut of the off-diagonal columns, which aren't used:

```
  13319.076193402039      0.007175708751      0.039695380742      0.007423931864
  13319.100566491659      0.025883550024      0.128528651671      0.023680736066
  13319.124939581279      0.065527905051      0.277831649713      0.051396103385
  13319.149312670899      0.125312618086      0.410893005148      0.084141446215
  13319.173685760519      0.199233813497      0.425712150413      0.124774063000
  13319.198058850139      0.280419481104      0.316643800560      0.189106338892
  13319.222431939759      0.341888252728      0.176237545633      0.270160194227
  13319.246805029379      0.344405586153      0.082298411207      0.339984410468
  13319.271178118999      0.291717335023      0.044645245474      0.403425384452
  13319.295551208619      0.225972822260      0.038407009738      0.463318021585
  13319.319924298241      0.167742015627      0.041096993932      0.464614044751
  13319.344297387861      0.117677658705      0.046447892766      0.382056897039
  13319.368670477481      0.086836895117      0.056176055959      0.277063167223
```

In the strongest row the mean of xx, yy and zz is 0.263, so before any further broadening σ = 13319.2 eV × (0.263/7e+06) × 2055 Å³/(ħc = 1973.3 eV Å) = 0.0521 Mb, as 1 Å² is 100 Mb. The table's scale differs from the bands' by a constant, and on theirs that row is at 2.86 eV.

With the PAW file's arbitrary constant, the hole changes the energy by (-979.682) − (-1273.255) = 293.574 eV, and the lowest empty level is at 2.396 eV. So on the scale with that constant, which isn't the photon's energy, the transitions begin at 295.970 eV. This site stands for Br28, Br31.

### K16CaPb11Br32O4, polymorph F1, ordering F1-40

Within 0.02 Å its space group is P1, and its cell of 64 atoms has these vectors in Å, which fix x, y and z: a₁ = (11.6373, 0.0012, 0.0001); a₂ = (-5.1807, 10.6635, -0.0037); a₃ = (-3.6587, -4.3918, 16.3222). Each atom's number in VASP's tables for this cell (a supercell has its own), its site and its fractional coordinates are:

(This output is printed above, under “Field gradients at the nuclei of K16CaPb11Br32O4, polymorph F1”.)

(This table is printed above, under “NMR shieldings of K16CaPb11Br32O4, polymorph F1”.)

Its holes are made in a supercell of 64 atoms, in which a hole's images lie at least 11.6 Å away. The electron leaves the cell, whose charge a uniform background cancels.

With this electronic permittivity, from r²SCAN for independent particles, the images' energy is 0.404 eV.

```
  frequency dependent      REAL DIELECTRIC FUNCTION (independent particle, no local field effects) density-density
     E(ev)        X           Y           Z
  ------------------------------------------------
    0.000000    3.859829    3.761490    3.835371
```

Only the diagonal is shown and used.

A hole in O4's 1s shell, on a 2×2×1 mesh. The settings with the hole are below, and then the last cycles without it and with it.

(This output is printed above, under “Core-level photoemission of K16CaPb11Br32O4, polymorph F1”.)

The transitions use 1380 bands on a 3×3×2 mesh, and are amplified 10000 times. These are VASP's rows round the strongest, with the energy in eV on its own scale and ε₂ along xx, yy and zz, cut of the off-diagonal columns, which aren't used:

```
    518.680119783493      0.232963864547      0.367978111384      0.842650616592
    518.700847467252      0.257493493159      0.472107276472      0.933949688977
    518.721575151011      0.253787681042      0.634529719360      0.974424207095
    518.742302834769      0.227619888782      0.831919996645      0.984012512410
    518.763030518528      0.203167430692      1.003165191410      0.994274753913
    518.783758202287      0.214097420742      1.090758865140      1.005887507925
    518.804485886046      0.279357389478      1.088485514848      0.989678578947
    518.825213569805      0.382303680569      1.030746678291      0.910184669765
    518.845941253564      0.475647093157      0.949623402954      0.754052686500
    518.866668937323      0.517398832799      0.866588219098      0.545735923877
    518.887396621082      0.510886765535      0.806398844710      0.339799092256
    518.908124304841      0.489695296341      0.775108113459      0.189557131018
    518.928851988600      0.457770181337      0.731028544588      0.114187749399
```

In the strongest row the mean of xx, yy and zz is 0.786, so before any further broadening σ = 518.8 eV × (0.786/10000) × 2025 Å³/(ħc = 1973.3 eV Å) = 4.18 Mb, as 1 Å² is 100 Mb. The table's scale differs from the bands' by a constant, and on theirs that row is at 4.10 eV.

With the PAW file's arbitrary constant, the hole changes the energy by (-1401.063) − (-1272.893) = -128.170 eV, and the lowest empty level is at 2.320 eV. So on the scale with that constant, which isn't the photon's energy, the transitions begin at -125.850 eV. This site stands for O1, O2, O3, O4.

A hole in K1's 1s shell, on a 2×2×1 mesh. The settings with the hole are below, and then the last cycles without it and with it.

```
ENCUT = 450
LREAL = Auto
NBANDS = 217
ISMEAR = 0
SIGMA = 0.03
NELECT = 414.0
METAGGA = R2SCAN
ICORELEVEL = 2
CLNT = 2
CLN = 1
CLL = 0
CLZ = 1

       N       E                     dE             d eps       ncg     rms          rms(c)
DAV:  11    -0.127540503014E+04    0.85697E-04   -0.67050E-05  1200   0.285E-02    0.804E-02
DAV:  12    -0.127540496682E+04    0.63316E-04   -0.60875E-04  1800   0.519E-02
   1 F= -.12754050E+04 E0= -.12754050E+04  d E =-.124512E-22
the core state eigenenergies are
   5-  1s  -3554.3710  2s   -358.8778  2p   -285.8315

       N       E                     dE             d eps       ncg     rms          rms(c)
DAV:  28    -0.129155657903E+04    0.15004E-03   -0.18007E-03  1845   0.893E-02    0.421E-01
DAV:  29    -0.129155661049E+04   -0.31454E-04   -0.18109E-04  1590   0.329E-02
   1 F= -.12915566E+04 E0= -.12915566E+04  d E =-.265252E-31
```

The transitions use 1380 bands on a 3×3×2 mesh, and are amplified 500000 times. These are VASP's rows round the strongest, with the energy in eV on its own scale and ε₂ along xx, yy and zz, cut of the off-diagonal columns, which aren't used:

```
   3529.940800793912      0.095016541069      0.086359088813      0.181052338842
   3529.965497442689      0.108871046234      0.079343185972      0.213855526967
   3529.990194091466      0.123490775642      0.089337583720      0.264409312638
   3530.014890740243      0.135709165348      0.135322047184      0.304496834895
   3530.039587389019      0.144781374016      0.225809852376      0.336641969655
   3530.064284037796      0.143326540057      0.332746248639      0.372143969495
   3530.088980686573      0.124734197349      0.411437438368      0.389761022781
   3530.113677335350      0.097820196905      0.444182623076      0.366519251338
   3530.138373984126      0.078822815830      0.439225974199      0.315237947437
   3530.163070632903      0.073339849727      0.397896581101      0.269703515250
   3530.187767281680      0.075793473409      0.322774768266      0.252710093392
   3530.212463930457      0.083450434352      0.258687711467      0.260677521762
   3530.237160579233      0.097925974119      0.263186563160      0.276262295039
```

In the strongest row the mean of xx, yy and zz is 0.309, so before any further broadening σ = 3530.1 eV × (0.309/500000) × 2025 Å³/(ħc = 1973.3 eV Å) = 0.224 Mb, as 1 Å² is 100 Mb. The table's scale differs from the bands' by a constant, and on theirs that row is at 5.88 eV.

With the PAW file's arbitrary constant, the hole changes the energy by (-1291.557) − (-1275.405) = -16.152 eV, and the lowest empty level is at 2.831 eV. So on the scale with that constant, which isn't the photon's energy, the transitions begin at -13.321 eV. This site stands for K1.

A hole in K2's 1s shell, on a 2×2×1 mesh. The settings with the hole are below, and then the last cycles without it and with it.

```
ENCUT = 450
LREAL = Auto
NBANDS = 217
ISMEAR = 0
SIGMA = 0.03
NELECT = 414.0
METAGGA = R2SCAN
ICORELEVEL = 2
CLNT = 2
CLN = 1
CLL = 0
CLZ = 1

       N       E                     dE             d eps       ncg     rms          rms(c)
DAV:  10    -0.127541803225E+04   -0.14453E-03   -0.10584E-03  2280   0.685E-02    0.103E-01
DAV:  11    -0.127541799459E+04    0.37660E-04   -0.10265E-04  1260   0.261E-02
   1 F= -.12754180E+04 E0= -.12754180E+04  d E =-.219955E-28
the core state eigenenergies are
   5-  1s  -3554.1126  2s   -358.6256  2p   -285.5787

       N       E                     dE             d eps       ncg     rms          rms(c)
DAV:  20    -0.129185334662E+04    0.17962E-04   -0.19317E-03  2325   0.904E-02    0.812E-01
DAV:  21    -0.129185330214E+04    0.44477E-04   -0.20083E-04  1590   0.359E-02
   1 F= -.12918533E+04 E0= -.12918533E+04  d E =-.400263E-23
```

The transitions use 1380 bands on a 3×3×2 mesh, and are amplified 500000 times. These are VASP's rows round the strongest, with the energy in eV on its own scale and ε₂ along xx, yy and zz, cut of the off-diagonal columns, which aren't used:

```
   3530.825698449734      0.249948498913      0.257616274573      0.091787721765
   3530.850377835095      0.243041440334      0.285098605092      0.091182997807
   3530.875057220454      0.245858399815      0.302254445618      0.099221794610
   3530.899736605814      0.237295408171      0.298111906285      0.111491678266
   3530.924415991174      0.221990592029      0.292317699004      0.131486572176
   3530.949095376534      0.207013996089      0.301303791277      0.159834769705
   3530.973774761894      0.183820023714      0.304392747392      0.182534258530
   3530.998454147254      0.156650068594      0.269661886730      0.187764851589
   3531.023133532614      0.141873235998      0.212999173248      0.180195192440
   3531.047812917974      0.143572524663      0.182038690077      0.176099170898
   3531.072492303334      0.159326996366      0.182726348902      0.182955339295
   3531.097171688693      0.190761037708      0.184022014332      0.191271090042
   3531.121851074053      0.223371428062      0.169880807407      0.197021050301
```

In the strongest row the mean of xx, yy and zz is 0.224, so before any further broadening σ = 3531.0 eV × (0.224/500000) × 2025 Å³/(ħc = 1973.3 eV Å) = 0.162 Mb, as 1 Å² is 100 Mb. The table's scale differs from the bands' by a constant, and on theirs that row is at 6.76 eV.

With the PAW file's arbitrary constant, the hole changes the energy by (-1291.853) − (-1275.418) = -16.435 eV, and the lowest empty level is at 2.745 eV. So on the scale with that constant, which isn't the photon's energy, the transitions begin at -13.690 eV. This site stands for K2, K10.

A hole in K4's 1s shell, on a 2×2×1 mesh. The settings with the hole are below, and then the last cycles without it and with it.

```
ENCUT = 450
LREAL = Auto
NBANDS = 217
ISMEAR = 0
SIGMA = 0.03
NELECT = 414.0
METAGGA = R2SCAN
ICORELEVEL = 2
CLNT = 2
CLN = 1
CLL = 0
CLZ = 1

       N       E                     dE             d eps       ncg     rms          rms(c)
DAV:  11    -0.127540990697E+04    0.12652E-03   -0.13735E-04  1380   0.370E-02    0.734E-02
DAV:  12    -0.127540986717E+04    0.39797E-04   -0.53662E-04  1785   0.448E-02
   1 F= -.12754099E+04 E0= -.12754099E+04  d E =-.332536E-18
the core state eigenenergies are
   5-  1s  -3554.6409  2s   -359.1496  2p   -286.1031

       N       E                     dE             d eps       ncg     rms          rms(c)
DAV:  22    -0.129132158366E+04    0.18362E-03   -0.19032E-03  2220   0.125E-01    0.109E+00
DAV:  23    -0.129132156047E+04    0.23192E-04   -0.63116E-04  2070   0.539E-02
   1 F= -.12913216E+04 E0= -.12913216E+04  d E =-.294649E-30
```

The transitions use 1380 bands on a 3×3×2 mesh, and are amplified 500000 times. These are VASP's rows round the strongest, with the energy in eV on its own scale and ε₂ along xx, yy and zz, cut of the off-diagonal columns, which aren't used:

```
   3531.035263531763      0.259857692885      0.129012022582      0.181344316689
   3531.059972608268      0.252298003659      0.138354154071      0.171430336581
   3531.084681684772      0.260527455208      0.145735287237      0.156116224261
   3531.109390761277      0.286338632015      0.152844842119      0.156791166914
   3531.134099837781      0.322644922586      0.156784927429      0.168830974191
   3531.158808914285      0.355545640906      0.154723647742      0.177453975857
   3531.183517990790      0.368376451172      0.140929085235      0.180423061823
   3531.208227067294      0.361983302685      0.118663424447      0.183429675553
   3531.232936143799      0.349308744841      0.101798211819      0.189350668673
   3531.257645220303      0.329922397081      0.095029371048      0.192149153480
   3531.282354296808      0.296007331898      0.090480184121      0.183642667956
   3531.307063373312      0.256059320793      0.081717531430      0.167350949803
   3531.331772449817      0.233009970732      0.070939676859      0.152454134652
```

In the strongest row the mean of xx, yy and zz is 0.23, so before any further broadening σ = 3531.2 eV × (0.23/500000) × 2025 Å³/(ħc = 1973.3 eV Å) = 0.167 Mb, as 1 Å² is 100 Mb. The table's scale differs from the bands' by a constant, and on theirs that row is at 6.97 eV.

With the PAW file's arbitrary constant, the hole changes the energy by (-1291.322) − (-1275.410) = -15.912 eV, and the lowest empty level is at 2.638 eV. So on the scale with that constant, which isn't the photon's energy, the transitions begin at -13.274 eV. This site stands for K4, K12.

A hole in K7's 1s shell, on a 2×2×1 mesh. The settings with the hole are below, and then the last cycles without it and with it.

```
ENCUT = 450
LREAL = Auto
NBANDS = 217
ISMEAR = 0
SIGMA = 0.03
NELECT = 414.0
METAGGA = R2SCAN
ICORELEVEL = 2
CLNT = 2
CLN = 1
CLL = 0
CLZ = 1

       N       E                     dE             d eps       ncg     rms          rms(c)
DAV:  10    -0.127541151449E+04   -0.13773E-03   -0.11107E-03  2355   0.716E-02    0.941E-02
DAV:  11    -0.127541152326E+04   -0.87729E-05   -0.94530E-05  1200   0.243E-02
   1 F= -.12754115E+04 E0= -.12754115E+04  d E =-.217557E-26
the core state eigenenergies are
   5-  1s  -3554.1442  2s   -358.6539  2p   -285.6073

       N       E                     dE             d eps       ncg     rms          rms(c)
DAV:  30    -0.129181364091E+04    0.35761E-04   -0.71712E-04  2040   0.605E-02    0.688E-01
DAV:  31    -0.129181364136E+04   -0.44709E-06   -0.18912E-04  1485   0.342E-02
   1 F= -.12918136E+04 E0= -.12918136E+04  d E =-.705109E-14
```

The transitions use 1380 bands on a 3×3×2 mesh, and are amplified 500000 times. These are VASP's rows round the strongest, with the energy in eV on its own scale and ε₂ along xx, yy and zz, cut of the off-diagonal columns, which aren't used:

```
   3529.841280834142      0.065768711456      0.130523955364      0.108635619064
   3529.865958708606      0.078206097563      0.146082144510      0.108900564650
   3529.890636583070      0.091018422625      0.178359597920      0.122030969441
   3529.915314457534      0.099772656474      0.245629446712      0.146908882917
   3529.939992331998      0.107942554011      0.342510967223      0.184127626227
   3529.964670206462      0.121029684919      0.437779682742      0.230339213440
   3529.989348080926      0.132537261738      0.486484259056      0.270845696653
   3530.014025955391      0.134766483820      0.447660241619      0.280728886881
   3530.038703829855      0.128446289135      0.342341142713      0.247431251644
   3530.063381704319      0.114777494327      0.239899301337      0.186936367117
   3530.088059578783      0.097624565200      0.169724120263      0.127936573829
   3530.112737453248      0.083318817196      0.121764128813      0.090858196158
   3530.137415327712      0.074299215581      0.087346301282      0.077525190660
```

In the strongest row the mean of xx, yy and zz is 0.297, so before any further broadening σ = 3530.0 eV × (0.297/500000) × 2025 Å³/(ħc = 1973.3 eV Å) = 0.215 Mb, as 1 Å² is 100 Mb. The table's scale differs from the bands' by a constant, and on theirs that row is at 5.78 eV.

With the PAW file's arbitrary constant, the hole changes the energy by (-1291.814) − (-1275.412) = -16.402 eV, and the lowest empty level is at 2.573 eV. So on the scale with that constant, which isn't the photon's energy, the transitions begin at -13.829 eV. This site stands for K7.

A hole in K8's 1s shell, on a 2×2×1 mesh. The settings with the hole are below, and then the last cycles without it and with it.

```
ENCUT = 450
LREAL = Auto
NBANDS = 217
ISMEAR = 0
SIGMA = 0.03
NELECT = 414.0
METAGGA = R2SCAN
ICORELEVEL = 2
CLNT = 2
CLN = 1
CLL = 0
CLZ = 1

       N       E                     dE             d eps       ncg     rms          rms(c)
DAV:  10    -0.127541261970E+04   -0.22469E-03   -0.16892E-03  2340   0.903E-02    0.102E-01
DAV:  11    -0.127541261239E+04    0.73138E-05   -0.10883E-04  1230   0.271E-02
   1 F= -.12754126E+04 E0= -.12754126E+04  d E =-.239627E-20
the core state eigenenergies are
   5-  1s  -3554.5064  2s   -359.0175  2p   -285.9708

       N       E                     dE             d eps       ncg     rms          rms(c)
DAV:  17    -0.129143015072E+04    0.24086E-03   -0.11086E-03  2400   0.101E-01    0.212E-01
DAV:  18    -0.129143014609E+04    0.46223E-05   -0.43503E-04  1905   0.430E-02
   1 F= -.12914301E+04 E0= -.12914301E+04  d E =-.295480E-23
```

The transitions use 1380 bands on a 3×3×2 mesh, and are amplified 500000 times. These are VASP's rows round the strongest, with the energy in eV on its own scale and ε₂ along xx, yy and zz, cut of the off-diagonal columns, which aren't used:

```
   3529.969519838233      0.040518812068      0.243747169781      0.222450503553
   3529.994226985892      0.045447435032      0.235167409815      0.258860261064
   3530.018934133550      0.050128977464      0.226976840878      0.278132007567
   3530.043641281208      0.055780411739      0.215931410817      0.307220075520
   3530.068348428867      0.062444054220      0.198338037089      0.348552067321
   3530.093055576525      0.075236594020      0.183069666377      0.373152822324
   3530.117762724184      0.095176200315      0.181045266235      0.368791418311
   3530.142469871842      0.107219543060      0.180895219278      0.333951308932
   3530.167177019501      0.099548781042      0.163374132784      0.267909678300
   3530.191884167159      0.081392571628      0.128654634264      0.185045502983
   3530.216591314817      0.068004163862      0.093590068926      0.112923146541
   3530.241298462476      0.063132953396      0.073914891811      0.072413424415
   3530.266005610134      0.062023245228      0.072779018009      0.064361946549
```

In the strongest row the mean of xx, yy and zz is 0.215, so before any further broadening σ = 3530.1 eV × (0.215/500000) × 2025 Å³/(ħc = 1973.3 eV Å) = 0.156 Mb, as 1 Å² is 100 Mb. The table's scale differs from the bands' by a constant, and on theirs that row is at 5.91 eV.

With the PAW file's arbitrary constant, the hole changes the energy by (-1291.430) − (-1275.413) = -16.018 eV, and the lowest empty level is at 2.643 eV. So on the scale with that constant, which isn't the photon's energy, the transitions begin at -13.375 eV. This site stands for K8, K16.

A hole in K9's 1s shell, on a 2×2×1 mesh. The settings with the hole are below, and then the last cycles without it and with it.

```
ENCUT = 450
LREAL = Auto
NBANDS = 217
ISMEAR = 0
SIGMA = 0.03
NELECT = 414.0
METAGGA = R2SCAN
ICORELEVEL = 2
CLNT = 2
CLN = 1
CLL = 0
CLZ = 1

       N       E                     dE             d eps       ncg     rms          rms(c)
DAV:  12    -0.127540363163E+04    0.83334E-04   -0.66293E-04  1830   0.553E-02    0.189E-02
DAV:  13    -0.127540362282E+04    0.88085E-05   -0.59927E-05  1155   0.225E-02
   1 F= -.12754036E+04 E0= -.12754036E+04  d E =-.866572E-22
the core state eigenenergies are
   5-  1s  -3554.4121  2s   -358.9180  2p   -285.8718

       N       E                     dE             d eps       ncg     rms          rms(c)
DAV:  21    -0.129150956074E+04    0.54261E-04   -0.68368E-04  2235   0.909E-02    0.134E-01
DAV:  22    -0.129150953715E+04    0.23593E-04   -0.29306E-04  1740   0.382E-02
   1 F= -.12915095E+04 E0= -.12915095E+04  d E =-.137614E-27
```

The transitions use 1380 bands on a 3×3×2 mesh, and are amplified 500000 times. These are VASP's rows round the strongest, with the energy in eV on its own scale and ε₂ along xx, yy and zz, cut of the off-diagonal columns, which aren't used:

```
   3530.151721873127      0.097062611873      0.148033535295      0.278548664414
   3530.176417739825      0.094613993262      0.152742014940      0.289173950036
   3530.201113606522      0.094950094417      0.173885825577      0.354666415290
   3530.225809473218      0.092896922417      0.198645536411      0.433551007931
   3530.250505339915      0.093167448034      0.253526433107      0.489665746755
   3530.275201206612      0.095921321236      0.349856129313      0.491888744568
   3530.299897073309      0.094064151307      0.428447826909      0.438483533333
   3530.324592940006      0.085349478690      0.427608370284      0.378855253454
   3530.349288806703      0.080482140251      0.379586442866      0.360455899230
   3530.373984673400      0.090872720476      0.352036250749      0.362524239485
   3530.398680540097      0.111013894367      0.337275769822      0.332765142699
   3530.423376406794      0.125403202957      0.295530476590      0.270252067478
   3530.448072273491      0.123748143654      0.239429018950      0.215271895323
```

In the strongest row the mean of xx, yy and zz is 0.32, so before any further broadening σ = 3530.3 eV × (0.32/500000) × 2025 Å³/(ħc = 1973.3 eV Å) = 0.232 Mb, as 1 Å² is 100 Mb. The table's scale differs from the bands' by a constant, and on theirs that row is at 6.09 eV.

With the PAW file's arbitrary constant, the hole changes the energy by (-1291.510) − (-1275.404) = -16.106 eV, and the lowest empty level is at 2.725 eV. So on the scale with that constant, which isn't the photon's energy, the transitions begin at -13.381 eV. This site stands for K5, K9, K13.

A hole in K14's 1s shell, on a 2×2×1 mesh. The settings with the hole are below, and then the last cycles without it and with it.

```
ENCUT = 450
LREAL = Auto
NBANDS = 217
ISMEAR = 0
SIGMA = 0.03
NELECT = 414.0
METAGGA = R2SCAN
ICORELEVEL = 2
CLNT = 2
CLN = 1
CLL = 0
CLZ = 1

       N       E                     dE             d eps       ncg     rms          rms(c)
DAV:  12    -0.127540302950E+04    0.87953E-04   -0.68496E-04  1800   0.532E-02    0.320E-02
DAV:  13    -0.127540301389E+04    0.15612E-04   -0.64313E-05  1140   0.244E-02
   1 F= -.12754030E+04 E0= -.12754030E+04  d E =-.115891E-22
the core state eigenenergies are
   5-  1s  -3554.3676  2s   -358.8730  2p   -285.8269

       N       E                     dE             d eps       ncg     rms          rms(c)
DAV:  18    -0.129153904859E+04   -0.30201E-04   -0.70719E-04  2055   0.531E-02    0.487E-01
DAV:  19    -0.129153900954E+04    0.39054E-04   -0.25242E-05  1260   0.160E-02
   1 F= -.12915390E+04 E0= -.12915390E+04  d E =-.122080E-23
```

The transitions use 1380 bands on a 3×3×2 mesh, and are amplified 500000 times. These are VASP's rows round the strongest, with the energy in eV on its own scale and ε₂ along xx, yy and zz, cut of the off-diagonal columns, which aren't used:

```
   3530.429265094776      0.214028570093      0.136929965700      0.134437172701
   3530.453961366974      0.236143418783      0.191058327186      0.166152731756
   3530.478657639172      0.270420204242      0.229896301177      0.190244938676
   3530.503353911370      0.318161036614      0.234213347177      0.185770299110
   3530.528050183568      0.396496531258      0.220437500658      0.158276189452
   3530.552746455766      0.471706135758      0.217413175480      0.132988629010
   3530.577442727964      0.476475482107      0.222156008184      0.125044029037
   3530.602139000162      0.415369623368      0.207606763757      0.128586701057
   3530.626835272360      0.345940150887      0.170930909861      0.135158885995
   3530.651531544559      0.306077730212      0.144808305619      0.146694793044
   3530.676227816757      0.296558726499      0.143598843647      0.156711378238
   3530.700924088955      0.277133020116      0.146887273021      0.146228266297
   3530.725620361153      0.217532417985      0.149507384382      0.119133806322
```

In the strongest row the mean of xx, yy and zz is 0.275, so before any further broadening σ = 3530.6 eV × (0.275/500000) × 2025 Å³/(ħc = 1973.3 eV Å) = 0.199 Mb, as 1 Å² is 100 Mb. The table's scale differs from the bands' by a constant, and on theirs that row is at 6.37 eV.

With the PAW file's arbitrary constant, the hole changes the energy by (-1291.539) − (-1275.403) = -16.136 eV, and the lowest empty level is at 2.759 eV. So on the scale with that constant, which isn't the photon's energy, the transitions begin at -13.377 eV. This site stands for K3, K6, K11, K14.

A hole in K15's 1s shell, on a 2×2×1 mesh. The settings with the hole are below, and then the last cycles without it and with it.

```
ENCUT = 450
LREAL = Auto
NBANDS = 217
ISMEAR = 0
SIGMA = 0.03
NELECT = 414.0
METAGGA = R2SCAN
ICORELEVEL = 2
CLNT = 2
CLN = 1
CLL = 0
CLZ = 1

       N       E                     dE             d eps       ncg     rms          rms(c)
DAV:  12    -0.127541198679E+04    0.93916E-04   -0.57187E-04  1740   0.498E-02    0.293E-02
DAV:  13    -0.127541197170E+04    0.15091E-04   -0.86560E-05  1245   0.264E-02
   1 F= -.12754120E+04 E0= -.12754120E+04  d E =-.862073E-29
the core state eigenenergies are
   5-  1s  -3554.0797  2s   -358.5896  2p   -285.5430

       N       E                     dE             d eps       ncg     rms          rms(c)
DAV:  57    -0.129188372577E+04    0.16596E-03   -0.27884E-04  1785   0.429E-02    0.131E-01
DAV:  58    -0.129188367499E+04    0.50771E-04   -0.12961E-04  1410   0.277E-02
   1 F= -.12918837E+04 E0= -.12918837E+04  d E =-.747165E-20
```

The transitions use 1380 bands on a 3×3×2 mesh, and are amplified 500000 times. These are VASP's rows round the strongest, with the energy in eV on its own scale and ε₂ along xx, yy and zz, cut of the off-diagonal columns, which aren't used:

```
   3530.749925666799      0.189528993951      0.069218254173      0.221399224153
   3530.774599843692      0.217611917924      0.061347905460      0.225932736993
   3530.799274020585      0.217229831101      0.057474348652      0.212941821284
   3530.823948197477      0.200375084954      0.063144245504      0.215394900257
   3530.848622374369      0.191240399204      0.080526452364      0.240313733800
   3530.873296551262      0.197997034671      0.095635785792      0.284592160961
   3530.897970728155      0.202619111518      0.095295989876      0.324648375414
   3530.922644905047      0.194205057356      0.087596709443      0.326479451408
   3530.947319081940      0.178435946232      0.086379849009      0.292117554556
   3530.971993258832      0.161273644657      0.094714726355      0.257434042111
   3530.996667435725      0.145007614024      0.114703502125      0.252015081344
   3531.021341612618      0.132188651620      0.143655035992      0.264171432442
   3531.046015789510      0.126577809919      0.162025343858      0.262782493794
```

In the strongest row the mean of xx, yy and zz is 0.208, so before any further broadening σ = 3530.9 eV × (0.208/500000) × 2025 Å³/(ħc = 1973.3 eV Å) = 0.15 Mb, as 1 Å² is 100 Mb. The table's scale differs from the bands' by a constant, and on theirs that row is at 6.69 eV.

With the PAW file's arbitrary constant, the hole changes the energy by (-1291.884) − (-1275.412) = -16.472 eV, and the lowest empty level is at 2.776 eV. So on the scale with that constant, which isn't the photon's energy, the transitions begin at -13.695 eV. This site stands for K15.

A hole in Ca1's 1s shell, on a 2×2×1 mesh. The settings with the hole are below, and then the last cycles without it and with it.

```
ENCUT = 450
LREAL = Auto
NBANDS = 217
ISMEAR = 0
SIGMA = 0.03
NELECT = 414.0
METAGGA = R2SCAN
ICORELEVEL = 2
CLNT = 3
CLN = 1
CLL = 0
CLZ = 1

       N       E                     dE             d eps       ncg     rms          rms(c)
DAV:  10    -0.127785840709E+04    0.11196E-03   -0.34958E-04  1920   0.500E-02    0.838E-02
DAV:  11    -0.127785837625E+04    0.30840E-04   -0.54135E-04  1815   0.480E-02
   1 F= -.12778584E+04 E0= -.12778584E+04  d E =-.406701E-24
the core state eigenenergies are
  21-  1s  -3983.4310  2s   -420.1420  2p   -340.8879

       N       E                     dE             d eps       ncg     rms          rms(c)
DAV:  21    -0.131857796074E+04    0.14360E-03   -0.15644E-04  1530   0.477E-02    0.178E-01
DAV:  22    -0.131857790915E+04    0.51589E-04   -0.35583E-04  1695   0.626E-02
   1 F= -.13185779E+04 E0= -.13185779E+04  d E =-.249027E-31
```

The transitions use 1380 bands on a 3×3×2 mesh, and are amplified 600000 times. These are VASP's rows round the strongest, with the energy in eV on its own scale and ε₂ along xx, yy and zz, cut of the off-diagonal columns, which aren't used:

```
   3956.650073261672      0.122246708572      0.174896440307      0.159419507800
   3956.675357440010      0.128508996569      0.151818439519      0.150098830664
   3956.700641618347      0.137314757765      0.121548972000      0.149507878815
   3956.725925796685      0.150206276478      0.122219597436      0.146238870901
   3956.751209975022      0.165144087495      0.162296008586      0.140691044761
   3956.776494153360      0.177171931056      0.208204701161      0.146952698380
   3956.801778331698      0.181065888093      0.220123466685      0.165833850844
   3956.827062510035      0.176453790250      0.195946314817      0.176712019615
   3956.852346688373      0.163861675470      0.166046311084      0.163798187371
   3956.877630866710      0.141641487748      0.155181492410      0.135940638416
   3956.902915045048      0.115403484840      0.159399292694      0.119055474884
   3956.928199223385      0.099899069787      0.160639169142      0.129395660697
   3956.953483401723      0.101289508532      0.155299566785      0.157186168788
```

In the strongest row the mean of xx, yy and zz is 0.189, so before any further broadening σ = 3956.8 eV × (0.189/600000) × 2025 Å³/(ħc = 1973.3 eV Å) = 0.128 Mb, as 1 Å² is 100 Mb. The table's scale differs from the bands' by a constant, and on theirs that row is at 9.66 eV.

With the PAW file's arbitrary constant, the hole changes the energy by (-1318.578) − (-1277.858) = -40.720 eV, and the lowest empty level is at 0.748 eV. So on the scale with that constant, which isn't the photon's energy, the transitions begin at -39.972 eV. This site stands for Ca1.

A hole in Br1's 1s shell, on a 2×2×1 mesh. The settings with the hole are below, and then the last cycles without it and with it.

```
ENCUT = 450
LREAL = Auto
NBANDS = 216
ISMEAR = 0
SIGMA = 0.03
METAGGA = R2SCAN
ICORELEVEL = 2
CLNT = 4
CLN = 1
CLL = 0
CLZ = 1
NELECT = 412.0

       N       E                     dE             d eps       ncg     rms          rms(c)
DAV:  13    -0.127290702795E+04    0.65831E-05   -0.10494E-03  1785   0.615E-02    0.333E-02
DAV:  14    -0.127290701994E+04    0.80098E-05   -0.46867E-05  1125   0.156E-02
   1 F= -.12729070E+04 E0= -.12729070E+04  d E =-.168897E-15
the core state eigenenergies are
  22-  1s -13387.2567  2s  -1752.7746  2p  -1549.7816  3s   -242.9148  3p   -177.5642
       3d    -68.9819

       N       E                     dE             d eps       ncg     rms          rms(c)
DAV:  17    -0.978850647041E+03    0.41669E-04   -0.15855E-03  2115   0.865E-02    0.133E-01
DAV:  18    -0.978850653465E+03   -0.64232E-05   -0.18202E-04  1590   0.249E-02
   1 F= -.97885065E+03 E0= -.97885065E+03  d E =-.253722E-15
```

The transitions use 1380 bands on a 3×3×2 mesh, and are amplified 7e+06 times. These are VASP's rows round the strongest, with the energy in eV on its own scale and ε₂ along xx, yy and zz, cut of the off-diagonal columns, which aren't used:

```
  13318.536852969353      0.000047471974      0.000021956704      0.000292699335
  13318.561254985398      0.000545228297      0.000259649084      0.003375288636
  13318.585657001442      0.004034022940      0.001970949430      0.025079996709
  13318.610059017486      0.019328832398      0.009650468915      0.120733073356
  13318.634461033531      0.060398325283      0.030695952567      0.379264229593
  13318.658863049575      0.124120309418      0.063990231425      0.784119707476
  13318.683265065620      0.169117406558      0.088197844714      1.075559374587
  13318.707667081664      0.153552002258      0.080833453997      0.983335319044
  13318.732069097709      0.092852197859      0.049257543530      0.598467311375
  13318.756471113753      0.037143859795      0.019829700368      0.240697901964
  13318.780873129799      0.009723849292      0.005217855081      0.063264032350
  13318.805275145844      0.001646152142      0.000886925845      0.010737953957
  13318.829677161888      0.000178298229      0.000096369424      0.001164724962
```

In the strongest row the mean of xx, yy and zz is 0.444, so before any further broadening σ = 13318.7 eV × (0.444/7e+06) × 2025 Å³/(ħc = 1973.3 eV Å) = 0.0868 Mb, as 1 Å² is 100 Mb. The table's scale differs from the bands' by a constant, and on theirs that row is at 2.32 eV.

With the PAW file's arbitrary constant, the hole changes the energy by (-978.851) − (-1272.907) = 294.056 eV, and the lowest empty level is at 2.304 eV. So on the scale with that constant, which isn't the photon's energy, the transitions begin at 296.361 eV. This site stands for Br1, Br31.

A hole in Br8's 1s shell, on a 2×2×1 mesh. The settings with the hole are below, and then the last cycles without it and with it.

```
ENCUT = 450
LREAL = Auto
NBANDS = 216
ISMEAR = 0
SIGMA = 0.03
METAGGA = R2SCAN
ICORELEVEL = 2
CLNT = 4
CLN = 1
CLL = 0
CLZ = 1
NELECT = 412.0

       N       E                     dE             d eps       ncg     rms          rms(c)
DAV:  13    -0.127290707791E+04   -0.15532E-05   -0.88682E-04  1755   0.560E-02    0.286E-02
DAV:  14    -0.127290707148E+04    0.64330E-05   -0.30845E-05  1095   0.128E-02
   1 F= -.12729071E+04 E0= -.12729071E+04  d E =-.167867E-15
the core state eigenenergies are
  22-  1s -13387.0565  2s  -1752.5696  2p  -1549.5773  3s   -242.7012  3p   -177.3504
       3d    -68.7674

       N       E                     dE             d eps       ncg     rms          rms(c)
DAV:  17    -0.979059250830E+03   -0.28661E-04   -0.78554E-04  1995   0.547E-02    0.104E-01
DAV:  18    -0.979059252788E+03   -0.19587E-05   -0.31924E-05  1215   0.123E-02
   1 F= -.97905925E+03 E0= -.97905925E+03  d E =-.374766E-25
```

The transitions use 1380 bands on a 3×3×2 mesh, and are amplified 7e+06 times. These are VASP's rows round the strongest, with the energy in eV on its own scale and ε₂ along xx, yy and zz, cut of the off-diagonal columns, which aren't used:

```
  13318.456801475248      0.000187165289      0.000000342070      0.000497264837
  13318.481208724686      0.001931360209      0.000003411623      0.005069908725
  13318.505615974123      0.012891885112      0.000021471294      0.033356448395
  13318.530023223560      0.055947197750      0.000085580942      0.142409939833
  13318.554430472997      0.158352743712      0.000217023200      0.396170602013
  13318.578837722434      0.292427517195      0.000351989912      0.719304035011
  13318.603244971873      0.351400038699      0.000367065534      0.851128057969
  13318.627652221310      0.273383685440      0.000247179849      0.653545970074
  13318.652059470747      0.136825734602      0.000107723803      0.323684385748
  13318.676466720184      0.043768109335      0.000030368685      0.102717674949
  13318.700873969621      0.008895850233      0.000005520641      0.020755265029
  13318.725281219060      0.001143232240      0.000000643909      0.002656150317
  13318.749688468497      0.000092540195      0.000000047909      0.000214371195
```

In the strongest row the mean of xx, yy and zz is 0.401, so before any further broadening σ = 13318.6 eV × (0.401/7e+06) × 2025 Å³/(ħc = 1973.3 eV Å) = 0.0783 Mb, as 1 Å² is 100 Mb. The table's scale differs from the bands' by a constant, and on theirs that row is at 2.24 eV.

With the PAW file's arbitrary constant, the hole changes the energy by (-979.059) − (-1272.907) = 293.848 eV, and the lowest empty level is at 2.219 eV. So on the scale with that constant, which isn't the photon's energy, the transitions begin at 296.066 eV. This site stands for Br8, Br12.

A hole in Br9's 1s shell, on a 2×2×1 mesh. The settings with the hole are below, and then the last cycles without it and with it.

```
ENCUT = 450
LREAL = Auto
NBANDS = 216
ISMEAR = 0
SIGMA = 0.03
METAGGA = R2SCAN
ICORELEVEL = 2
CLNT = 4
CLN = 1
CLL = 0
CLZ = 1
NELECT = 412.0

       N       E                     dE             d eps       ncg     rms          rms(c)
DAV:  13    -0.127290746300E+04    0.95270E-05   -0.94454E-04  1815   0.578E-02    0.318E-02
DAV:  14    -0.127290745489E+04    0.81113E-05   -0.35801E-05  1080   0.141E-02
   1 F= -.12729075E+04 E0= -.12729075E+04  d E =-.178232E-15
the core state eigenenergies are
  22-  1s -13386.9393  2s  -1752.4439  2p  -1549.4528  3s   -242.5604  3p   -177.2091
       3d    -68.6247

       N       E                     dE             d eps       ncg     rms          rms(c)
DAV:  17    -0.979275246149E+03   -0.26872E-04   -0.15153E-03  2040   0.766E-02    0.136E-01
DAV:  18    -0.979275207221E+03    0.38928E-04   -0.20877E-04  1545   0.284E-02
   1 F= -.97927521E+03 E0= -.97927521E+03  d E =-.302371E-13
```

The transitions use 1380 bands on a 3×3×2 mesh, and are amplified 7e+06 times. These are VASP's rows round the strongest, with the energy in eV on its own scale and ε₂ along xx, yy and zz, cut of the off-diagonal columns, which aren't used:

```
  13318.853099719212      0.001626443729      0.000464891567      0.000038221573
  13318.877486105916      0.013106748821      0.003761256359      0.000310047035
  13318.901872492619      0.068789933572      0.019875197575      0.001645152018
  13318.926258879321      0.237946675717      0.069505081032      0.005816194997
  13318.950645266024      0.550158436775      0.163557968057      0.014073355679
  13318.975031652728      0.867721979528      0.265710314667      0.024289890971
  13318.999418039430      0.967343195490      0.311542194297      0.031662923741
  13319.023804426133      0.806864899706      0.280568334938      0.032701214508
  13319.048190812837      0.531679179550      0.201909597347      0.026553821530
  13319.072577199539      0.276328394137      0.112739462799      0.016076646734
  13319.096963586242      0.109429465551      0.047155052441      0.008250379356
  13319.121349972946      0.046681189357      0.022971701902      0.010817196610
  13319.145736359649      0.065269410619      0.035762031644      0.030316413527
```

In the strongest row the mean of xx, yy and zz is 0.437, so before any further broadening σ = 13319.0 eV × (0.437/7e+06) × 2025 Å³/(ħc = 1973.3 eV Å) = 0.0853 Mb, as 1 Å² is 100 Mb. The table's scale differs from the bands' by a constant, and on theirs that row is at 2.64 eV.

With the PAW file's arbitrary constant, the hole changes the energy by (-979.275) − (-1272.907) = 293.632 eV, and the lowest empty level is at 2.225 eV. So on the scale with that constant, which isn't the photon's energy, the transitions begin at 295.857 eV. This site stands for Br4, Br5, Br9, Br13, Br14, Br24, Br25, Br28, Br29, Br30.

A hole in Br17's 1s shell, on a 2×2×1 mesh. The settings with the hole are below, and then the last cycles without it and with it.

```
ENCUT = 450
LREAL = Auto
NBANDS = 216
ISMEAR = 0
SIGMA = 0.03
METAGGA = R2SCAN
ICORELEVEL = 2
CLNT = 4
CLN = 1
CLL = 0
CLZ = 1
NELECT = 412.0

       N       E                     dE             d eps       ncg     rms          rms(c)
DAV:  13    -0.127290714388E+04    0.44168E-04   -0.19087E-03  1845   0.844E-02    0.500E-02
DAV:  14    -0.127290713052E+04    0.13358E-04   -0.67755E-05  1140   0.205E-02
   1 F= -.12729071E+04 E0= -.12729071E+04  d E =-.157358E-15
the core state eigenenergies are
  22-  1s -13387.3299  2s  -1752.8444  2p  -1549.8519  3s   -242.9796  3p   -177.6290
       3d    -69.0461

       N       E                     dE             d eps       ncg     rms          rms(c)
DAV:  17    -0.978935744248E+03   -0.73416E-04   -0.10949E-03  1995   0.639E-02    0.109E-01
DAV:  18    -0.978935696940E+03    0.47308E-04   -0.15517E-04  1455   0.328E-02
   1 F= -.97893570E+03 E0= -.97893570E+03  d E =-.461499E-11
```

The transitions use 1380 bands on a 3×3×2 mesh, and are amplified 7e+06 times. These are VASP's rows round the strongest, with the energy in eV on its own scale and ε₂ along xx, yy and zz, cut of the off-diagonal columns, which aren't used:

```
  13318.719909511679      0.011870251961      0.004652149631      0.035612058115
  13318.744291235465      0.007839233785      0.009174099863      0.091387270516
  13318.768672959251      0.015380570712      0.023686481742      0.196742426248
  13318.793054683039      0.027110704885      0.055871700988      0.326790140585
  13318.817436406825      0.039667584799      0.116013695383      0.459185051677
  13318.841818130612      0.047436849781      0.191395258956      0.563943909187
  13318.866199854398      0.043707614767      0.234190103239      0.581458243945
  13318.890581578185      0.029836674488      0.206155557023      0.474222642397
  13318.914963301972      0.014880460355      0.127553583217      0.287988950686
  13318.939345025758      0.005450267328      0.054288924805      0.123490625536
  13318.963726749545      0.002209909559      0.017320816532      0.038980367365
  13318.988108473332      0.004329896737      0.012189909077      0.023106721601
  13319.012490197118      0.012681136658      0.028394097413      0.050537977093
```

In the strongest row the mean of xx, yy and zz is 0.286, so before any further broadening σ = 13318.9 eV × (0.286/7e+06) × 2025 Å³/(ħc = 1973.3 eV Å) = 0.0559 Mb, as 1 Å² is 100 Mb. The table's scale differs from the bands' by a constant, and on theirs that row is at 2.51 eV.

With the PAW file's arbitrary constant, the hole changes the energy by (-978.936) − (-1272.907) = 293.971 eV, and the lowest empty level is at 2.132 eV. So on the scale with that constant, which isn't the photon's energy, the transitions begin at 296.104 eV. This site stands for Br15, Br17.

A hole in Br18's 1s shell, on a 2×2×1 mesh. The settings with the hole are below, and then the last cycles without it and with it.

```
ENCUT = 450
LREAL = Auto
NBANDS = 216
ISMEAR = 0
SIGMA = 0.03
METAGGA = R2SCAN
ICORELEVEL = 2
CLNT = 4
CLN = 1
CLL = 0
CLZ = 1
NELECT = 412.0

       N       E                     dE             d eps       ncg     rms          rms(c)
DAV:  13    -0.127290736577E+04    0.22171E-05   -0.94760E-04  1785   0.587E-02    0.334E-02
DAV:  14    -0.127290735840E+04    0.73677E-05   -0.44437E-05  1125   0.151E-02
   1 F= -.12729074E+04 E0= -.12729074E+04  d E =-.154045E-15
the core state eigenenergies are
  22-  1s -13386.7435  2s  -1752.2540  2p  -1549.2621  3s   -242.3791  3p   -177.0281
       3d    -68.4446

       N       E                     dE             d eps       ncg     rms          rms(c)
DAV:  17    -0.979228689277E+03   -0.16708E-03   -0.27442E-03  1965   0.927E-02    0.109E-01
DAV:  18    -0.979228666945E+03    0.22332E-04   -0.27654E-04  1860   0.336E-02
   1 F= -.97922867E+03 E0= -.97922867E+03  d E =-.124406E-15
```

The transitions use 1380 bands on a 3×3×2 mesh, and are amplified 7e+06 times. These are VASP's rows round the strongest, with the energy in eV on its own scale and ε₂ along xx, yy and zz, cut of the off-diagonal columns, which aren't used:

```
  13318.707179026400      0.000060477044      0.002905184263      0.000094150269
  13318.731568541401      0.000447216753      0.021526100370      0.000707286078
  13318.755958056405      0.002131711006      0.102087061059      0.003402550527
  13318.780347571406      0.006689418622      0.313223972956      0.010572353875
  13318.804737086410      0.014384823574      0.634594239070      0.021560262717
  13318.829126601411      0.022562165663      0.882321876007      0.029765227848
  13318.853516116415      0.027324076050      0.892740435355      0.029278603533
  13318.877905631416      0.025518052146      0.692024763270      0.021679518903
  13318.902295146419      0.017304111430      0.409512298590      0.012260723534
  13318.926684661421      0.007979198259      0.174702450632      0.005083752500
  13318.951074176424      0.002435253678      0.050658632729      0.001598847623
  13318.975463691426      0.000777405386      0.011041643845      0.001432753815
  13318.999853206427      0.001695259839      0.009335179214      0.005552338761
```

In the strongest row the mean of xx, yy and zz is 0.316, so before any further broadening σ = 13318.9 eV × (0.316/7e+06) × 2025 Å³/(ħc = 1973.3 eV Å) = 0.0618 Mb, as 1 Å² is 100 Mb. The table's scale differs from the bands' by a constant, and on theirs that row is at 2.50 eV.

With the PAW file's arbitrary constant, the hole changes the energy by (-979.229) − (-1272.907) = 293.679 eV, and the lowest empty level is at 2.457 eV. So on the scale with that constant, which isn't the photon's energy, the transitions begin at 296.136 eV. This site stands for Br2, Br6, Br18, Br22.

A hole in Br19's 1s shell, on a 2×2×1 mesh. The settings with the hole are below, and then the last cycles without it and with it.

```
ENCUT = 450
LREAL = Auto
NBANDS = 216
ISMEAR = 0
SIGMA = 0.03
METAGGA = R2SCAN
ICORELEVEL = 2
CLNT = 4
CLN = 1
CLL = 0
CLZ = 1
NELECT = 412.0

       N       E                     dE             d eps       ncg     rms          rms(c)
DAV:  13    -0.127290747550E+04   -0.13956E-05   -0.90333E-04  1770   0.575E-02    0.309E-02
DAV:  14    -0.127290746781E+04    0.76850E-05   -0.34808E-05  1110   0.136E-02
   1 F= -.12729075E+04 E0= -.12729075E+04  d E =-.174256E-15
the core state eigenenergies are
  22-  1s -13386.7725  2s  -1752.2930  2p  -1549.2997  3s   -242.4360  3p   -177.0855
       3d    -68.5037

       N       E                     dE             d eps       ncg     rms          rms(c)
DAV:  18    -0.979065956034E+03    0.46194E-05   -0.12723E-03  2205   0.699E-02    0.124E-01
DAV:  19    -0.979065952017E+03    0.40163E-05   -0.14469E-04  1350   0.269E-02
   1 F= -.97906595E+03 E0= -.97906595E+03  d E =-.116257E-13
```

The transitions use 1380 bands on a 3×3×2 mesh, and are amplified 7e+06 times. These are VASP's rows round the strongest, with the energy in eV on its own scale and ε₂ along xx, yy and zz, cut of the off-diagonal columns, which aren't used:

```
  13322.360125381481      0.127691287754      0.147243607053      0.215500350016
  13322.384537051696      0.133503018486      0.130951843529      0.211030306588
  13322.408948721910      0.134919630646      0.112716140846      0.206992521350
  13322.433360392126      0.146285025496      0.117022536697      0.207662452651
  13322.457772062340      0.186153021929      0.165854303852      0.221860077191
  13322.482183732554      0.241062790701      0.246998346728      0.237723613315
  13322.506595402769      0.264677144013      0.306193074204      0.236929954282
  13322.531007072983      0.236476481853      0.311824535754      0.212855644193
  13322.555418743199      0.193932434390      0.298953208887      0.175163101704
  13322.579830413413      0.178459087749      0.303170866719      0.146529361347
  13322.604242083627      0.189892238783      0.307849133582      0.145816491191
  13322.628653753842      0.207435769597      0.293887679045      0.174709525679
  13322.653065424056      0.217041587427      0.273536031347      0.218843494236
```

In the strongest row the mean of xx, yy and zz is 0.269, so before any further broadening σ = 13322.5 eV × (0.269/7e+06) × 2025 Å³/(ħc = 1973.3 eV Å) = 0.0526 Mb, as 1 Å² is 100 Mb. The table's scale differs from the bands' by a constant, and on theirs that row is at 6.15 eV.

With the PAW file's arbitrary constant, the hole changes the energy by (-979.066) − (-1272.907) = 293.842 eV, and the lowest empty level is at 2.811 eV. So on the scale with that constant, which isn't the photon's energy, the transitions begin at 296.653 eV. This site stands for Br7, Br19.

A hole in Br21's 1s shell, on a 2×2×1 mesh. The settings with the hole are below, and then the last cycles without it and with it.

```
ENCUT = 450
LREAL = Auto
NBANDS = 216
ISMEAR = 0
SIGMA = 0.03
METAGGA = R2SCAN
ICORELEVEL = 2
CLNT = 4
CLN = 1
CLL = 0
CLZ = 1
NELECT = 412.0

       N       E                     dE             d eps       ncg     rms          rms(c)
DAV:  13    -0.127290653413E+04    0.47491E-05   -0.10042E-03  1815   0.598E-02    0.315E-02
DAV:  14    -0.127290652724E+04    0.68813E-05   -0.34192E-05  1080   0.136E-02
   1 F= -.12729065E+04 E0= -.12729065E+04  d E =-.166849E-15
the core state eigenenergies are
  22-  1s -13386.1132  2s  -1751.6175  2p  -1548.6265  3s   -241.7311  3p   -176.3796
       3d    -67.7952

       N       E                     dE             d eps       ncg     rms          rms(c)
DAV:  17    -0.979863894656E+03    0.20353E-03   -0.97688E-04  2385   0.859E-02    0.125E-01
DAV:  18    -0.979863887743E+03    0.69135E-05   -0.37540E-04  1875   0.404E-02
   1 F= -.97986389E+03 E0= -.97986389E+03  d E =-.129164E-10
```

The transitions use 1380 bands on a 3×3×2 mesh, and are amplified 7e+06 times. These are VASP's rows round the strongest, with the energy in eV on its own scale and ε₂ along xx, yy and zz, cut of the off-diagonal columns, which aren't used:

```
  13322.757743835591      0.209801868752      0.118228666279      0.224053410239
  13322.782132051687      0.253052253059      0.112683658808      0.231627935105
  13322.806520267783      0.294493979504      0.106690442275      0.212351118264
  13322.830908483878      0.326109318607      0.102566136710      0.186081622111
  13322.855296699972      0.347402484922      0.109935971228      0.170861164411
  13322.879684916068      0.351367317552      0.139056161346      0.168160033818
  13322.904073132164      0.329852489034      0.177002141549      0.176346419946
  13322.928461348260      0.288105087434      0.189902043687      0.187955319447
  13322.952849564355      0.241987116743      0.168783210646      0.191483943560
  13322.977237780451      0.208355369689      0.144431289334      0.192287383858
  13323.001625996547      0.189789366777      0.138288805815      0.201397119614
  13323.026014212643      0.171894230282      0.137988904733      0.215522966959
  13323.050402428737      0.146577162731      0.127708106824      0.228321043066
```

In the strongest row the mean of xx, yy and zz is 0.228, so before any further broadening σ = 13322.9 eV × (0.228/7e+06) × 2025 Å³/(ħc = 1973.3 eV Å) = 0.0445 Mb, as 1 Å² is 100 Mb. The table's scale differs from the bands' by a constant, and on theirs that row is at 6.55 eV.

With the PAW file's arbitrary constant, the hole changes the energy by (-979.864) − (-1272.907) = 293.043 eV, and the lowest empty level is at 2.687 eV. So on the scale with that constant, which isn't the photon's energy, the transitions begin at 295.729 eV. This site stands for Br20, Br21.

A hole in Br32's 1s shell, on a 2×2×1 mesh. The settings with the hole are below, and then the last cycles without it and with it.

```
ENCUT = 450
LREAL = Auto
NBANDS = 216
ISMEAR = 0
SIGMA = 0.03
METAGGA = R2SCAN
ICORELEVEL = 2
CLNT = 4
CLN = 1
CLL = 0
CLZ = 1
NELECT = 412.0

       N       E                     dE             d eps       ncg     rms          rms(c)
DAV:  10    -0.127290859466E+04   -0.84647E-03   -0.44462E-03  1860   0.136E-01    0.332E-01
DAV:  11    -0.127290865587E+04   -0.61216E-04   -0.54077E-04  2115   0.412E-02
   1 F= -.12729087E+04 E0= -.12729087E+04  d E =-.168248E-14
the core state eigenenergies are
  22-  1s -13387.1500  2s  -1752.6608  2p  -1549.6688  3s   -242.7880  3p   -177.4371
       3d    -68.8537

       N       E                     dE             d eps       ncg     rms          rms(c)
DAV:  17    -0.978991738202E+03    0.90297E-04   -0.14263E-03  2100   0.879E-02    0.168E-01
DAV:  18    -0.978991740447E+03   -0.22451E-05   -0.21758E-04  1620   0.275E-02
   1 F= -.97899174E+03 E0= -.97899174E+03  d E =-.507493E-18
```

The transitions use 1380 bands on a 3×3×2 mesh, and are amplified 7e+06 times. These are VASP's rows round the strongest, with the energy in eV on its own scale and ε₂ along xx, yy and zz, cut of the off-diagonal columns, which aren't used:

```
  13318.458546734169      0.000554009558      0.000214320078      0.000039893394
  13318.482930365944      0.005979268042      0.002329799508      0.000430058266
  13318.507313997718      0.040981769780      0.016095888860      0.002944324864
  13318.531697629491      0.178739197046      0.070799728140      0.012828108424
  13318.556081261266      0.496762986041      0.198496889197      0.035619212782
  13318.580464893039      0.880338265372      0.354819228526      0.063071394827
  13318.604848524812      0.994520877655      0.404154085015      0.071204575549
  13318.629232156587      0.715455539759      0.292956589454      0.051198213715
  13318.653615788360      0.327204549477      0.134886772779      0.023406475982
  13318.677999420133      0.094932284582      0.039364711351      0.006789494561
  13318.702383051908      0.017433612335      0.007265147808      0.001246733606
  13318.726766683681      0.002021981361      0.000846155777      0.000144602191
  13318.751150315455      0.000147806932      0.000062069828      0.000010571712
```

In the strongest row the mean of xx, yy and zz is 0.49, so before any further broadening σ = 13318.6 eV × (0.49/7e+06) × 2025 Å³/(ħc = 1973.3 eV Å) = 0.0957 Mb, as 1 Å² is 100 Mb. The table's scale differs from the bands' by a constant, and on theirs that row is at 2.25 eV.

With the PAW file's arbitrary constant, the hole changes the energy by (-978.992) − (-1272.909) = 293.917 eV, and the lowest empty level is at 2.226 eV. So on the scale with that constant, which isn't the photon's energy, the transitions begin at 296.143 eV. This site stands for Br3, Br10, Br11, Br16, Br23, Br26, Br27, Br32.

### KBr, a competing phase

Within 0.02 Å its space group is Fm-3m, and its cell of 2 atoms has these vectors in Å, which fix x, y and z: a₁ = (0.0000, 3.2697, 3.2697); a₂ = (3.2697, 0.0000, 3.2697); a₃ = (3.2697, 3.2697, 0.0000). Each atom's number in VASP's tables for this cell (a supercell has its own), its site and its fractional coordinates are:

```
  1 K1    0.00000 0.00000 0.00000
  2 Br1   0.50000 0.50000 0.50000
```

| Site | Atoms in the cell | Neighbours (within 1.2 times either atom's nearest, as they are or scaled by covalent radii, with no atom but hydrogen between; a cation among anions lists only those) |
| --- | --- | --- |
| K1 | 1 | 6 Br at 3.27 Å |
| Br1 | 1 | 6 K at 3.27 Å |

Its holes are made in a supercell of 26 atoms, in which a hole's images lie at least 10.3 Å away. The electron leaves the cell, whose charge a uniform background cancels.

With this electronic permittivity, from r²SCAN for independent particles, the images' energy is 0.800 eV.

(This output is printed above, under “Core-level photoemission of K16CaPb11Br32O4, polymorph F1”.)

A hole in K1's 1s shell, on a 2×2×2 mesh. The settings with the hole are below, and then the last cycles without it and with it.

```
ENCUT = 450
LREAL = Auto
NBANDS = 100
ISMEAR = 0
SIGMA = 0.03
NELECT = 184.0
METAGGA = R2SCAN
ICORELEVEL = 2
CLNT = 1
CLN = 1
CLL = 0
CLZ = 1

       N       E                     dE             d eps       ncg     rms          rms(c)
DAV:   6    -0.303926134764E+03   -0.42630E-04   -0.24376E-04  1072   0.661E-02    0.465E-02
DAV:   7    -0.303926159412E+03   -0.24648E-04   -0.19550E-04   784   0.523E-02
   1 F= -.30392616E+03 E0= -.30392616E+03  d E =-.133199E-22
the core state eigenenergies are
   1-  1s  -3555.7022  2s   -360.2197  2p   -287.1724

       N       E                     dE             d eps       ncg     rms          rms(c)
DAV:  14    -0.318891816575E+03   -0.35175E-04   -0.78391E-05   804   0.338E-02    0.986E-02
DAV:  15    -0.318891812101E+03    0.44744E-05   -0.11133E-05   528   0.169E-02
   1 F= -.31889181E+03 E0= -.31889181E+03  d E =-.639298E-40
```

The transitions use 608 bands on a 3×3×3 mesh, and are amplified 500000 times. These are VASP's rows round the strongest, with the energy in eV on its own scale and ε₂ along xx, yy and zz, cut of the off-diagonal columns, which aren't used:

```
   3530.580757242387      0.333646506158      0.333646506158      0.333646506158
   3530.605460544301      0.356181405527      0.356181405527      0.356181405527
   3530.630163846216      0.435877542164      0.435877542164      0.435877542164
   3530.654867148131      0.618117717251      0.618117717251      0.618117717251
   3530.679570450046      0.925677865830      0.925677865830      0.925677865830
   3530.704273751960      1.226849746959      1.226849746959      1.226849746959
   3530.728977053875      1.328115964928      1.328115964928      1.328115964928
   3530.753680355790      1.236428625156      1.236428625156      1.236428625156
   3530.778383657704      1.112146954911      1.112146954911      1.112146954911
   3530.803086959619      1.000343979016      1.000343979016      1.000343979016
   3530.827790261533      0.885076159992      0.885076159992      0.885076159992
   3530.852493563448      0.829151750653      0.829151750653      0.829151750653
   3530.877196865363      0.836907009382      0.836907009382      0.836907009382
```

In the strongest row the mean of xx, yy and zz is 1.33, so before any further broadening σ = 3530.7 eV × (1.33/500000) × 909 Å³/(ħc = 1973.3 eV Å) = 0.432 Mb, as 1 Å² is 100 Mb. The table's scale differs from the bands' by a constant, and on theirs that row is at 6.52 eV.

With the PAW file's arbitrary constant, the hole changes the energy by (-318.892) − (-303.926) = -14.966 eV, and the lowest empty level is at 1.905 eV. So on the scale with that constant, which isn't the photon's energy, the transitions begin at -13.060 eV. This site stands for K1.

A hole in Br1's 1s shell, on a 2×2×2 mesh. The settings with the hole are below, and then the last cycles without it and with it.

```
ENCUT = 450
LREAL = Auto
NBANDS = 99
ISMEAR = 0
SIGMA = 0.03
METAGGA = R2SCAN
ICORELEVEL = 2
CLNT = 2
CLN = 1
CLL = 0
CLZ = 1
NELECT = 182.0

       N       E                     dE             d eps       ncg     rms          rms(c)
DAV:   5    -0.301422809774E+03   -0.42327E-03   -0.17955E-04   700   0.467E-02    0.178E-02
DAV:   6    -0.301422799477E+03    0.10297E-04   -0.10719E-05   520   0.117E-02
   1 F= -.30142280E+03 E0= -.30142280E+03  d E =-.341613E-18
the core state eigenenergies are
  14-  1s -13388.2444  2s  -1753.7558  2p  -1550.7638  3s   -243.8809  3p   -178.5298
       3d    -69.9464

       N       E                     dE             d eps       ncg     rms          rms(c)
DAV:  14    -0.620017274351E+01   -0.34514E-04   -0.58707E-05   616   0.250E-02    0.149E-02
DAV:  15    -0.620018668887E+01   -0.13945E-04   -0.23961E-05   576   0.139E-02
   1 F= -.62001867E+01 E0= -.62001867E+01  d E =-.356728E-20
```

The transitions use 608 bands on a 3×3×3 mesh, and are amplified 7e+06 times. These are VASP's rows round the strongest, with the energy in eV on its own scale and ε₂ along xx, yy and zz, cut of the off-diagonal columns, which aren't used:

```
  13320.111879232163      0.638182934047      0.638182934047      0.638182934047
  13320.136269902909      0.527222771364      0.527222771364      0.527222771364
  13320.160660573652      0.545519636721      0.545519636721      0.545519636721
  13320.185051244396      0.691667184259      0.691667184259      0.691667184259
  13320.209441915142      0.890651838434      0.890651838434      0.890651838434
  13320.233832585885      1.066732555034      1.066732555034      1.066732555034
  13320.258223256631      1.104475353341      1.104475353341      1.104475353341
  13320.282613927375      0.970507435150      0.970507435150      0.970507435150
  13320.307004598119      0.832898604032      0.832898604032      0.832898604032
  13320.331395268864      0.879761408112      0.879761408112      0.879761408112
  13320.355785939608      1.039182409977      1.039182409977      1.039182409977
  13320.380176610353      1.034250642485      1.034250642485      1.034250642485
  13320.404567281097      0.790736652640      0.790736652640      0.790736652640
```

In the strongest row the mean of xx, yy and zz is 1.1, so before any further broadening σ = 13320.3 eV × (1.1/7e+06) × 909 Å³/(ħc = 1973.3 eV Å) = 0.0968 Mb, as 1 Å² is 100 Mb. The table's scale differs from the bands' by a constant, and on theirs that row is at 3.90 eV.

With the PAW file's arbitrary constant, the hole changes the energy by (-6.200) − (-301.423) = 295.223 eV, and the lowest empty level is at 1.782 eV. So on the scale with that constant, which isn't the photon's energy, the transitions begin at 297.004 eV. This site stands for Br1.

### Pb9Br10O4, a competing phase

Within 0.02 Å its space group is P4/n, and its cell of 46 atoms has these vectors in Å, which fix x, y and z: a₁ = (0.0000, 0.0000, 8.3312); a₂ = (12.2849, 0.0000, 0.0000); a₃ = (0.0000, 12.2849, 0.0000). Each atom's number in VASP's tables for this cell (a supercell has its own), its site and its fractional coordinates are:

(This output is printed above, under “NMR shieldings of K16CaPb11Br32O4, polymorph F1”.)

(This table is printed above, under “NMR shieldings of K16CaPb11Br32O4, polymorph F1”.)

Its holes are made in a supercell of 92 atoms, in which a hole's images lie at least 14.8 Å away. The electron leaves the cell, whose charge a uniform background cancels.

With this electronic permittivity, from r²SCAN for independent particles, the images' energy is 0.283 eV.

(This output is printed above, under “Core-level photoemission of K16CaPb11Br32O4, polymorph F1”.)

A hole in O1's 1s shell, on a 2×2×2 mesh. The settings with the hole are below, and then the last cycles without it and with it.

(This output is printed above, under “Core-level photoemission of K16CaPb11Br32O4, polymorph F1”.)

The transitions use 1680 bands on a 2×2×2 mesh, and are amplified 10000 times. These are VASP's rows round the strongest, with the energy in eV on its own scale and ε₂ along xx, yy and zz, cut of the off-diagonal columns, which aren't used:

```
    520.666310440451      0.300493449953      0.323300944407      0.283560697508
    520.686705591272      0.231622452531      0.337811810390      0.246871418015
    520.707100742093      0.181621333984      0.380734595077      0.235691881979
    520.727495892914      0.174085752322      0.436329926326      0.257984489734
    520.747891043735      0.210434195085      0.472246024641      0.312492736661
    520.768286194556      0.271142390754      0.461059671987      0.379560454649
    520.788681345377      0.325671560356      0.404027121418      0.426596963647
    520.809076496198      0.353781452955      0.331302566067      0.440022706735
    520.829471647019      0.355262013964      0.272335968147      0.438564421050
    520.849866797840      0.334949768895      0.240113927469      0.439286709555
    520.870261948661      0.293720329584      0.241884737980      0.429505665257
    520.890657099482      0.244449265378      0.282955073918      0.390260290612
    520.911052250303      0.215649617233      0.350085990640      0.333450642954
```

In the strongest row the mean of xx, yy and zz is 0.385, so before any further broadening σ = 520.8 eV × (0.385/10000) × 2515 Å³/(ħc = 1973.3 eV Å) = 2.56 Mb, as 1 Å² is 100 Mb. The table's scale differs from the bands' by a constant, and on theirs that row is at 6.08 eV.

With the PAW file's arbitrary constant, the hole changes the energy by (-2895.149) − (-2765.058) = -130.091 eV, and the lowest empty level is at 4.231 eV. So on the scale with that constant, which isn't the photon's energy, the transitions begin at -125.860 eV. This site stands for O1.

A hole in Br1's 1s shell, on a 2×2×2 mesh. The settings with the hole are below, and then the last cycles without it and with it.

```
ENCUT = 450
LREAL = Auto
NBANDS = 274
ISMEAR = 0
SIGMA = 0.03
METAGGA = R2SCAN
ICORELEVEL = 2
CLNT = 2
CLN = 1
CLL = 0
CLZ = 1
NELECT = 520.0

       N       E                     dE             d eps       ncg     rms          rms(c)
DAV:   9    -0.276507642936E+04   -0.59805E-04   -0.92269E-04  2310   0.485E-02    0.172E-01
DAV:  10    -0.276507644884E+04   -0.19484E-04   -0.29611E-05  1280   0.146E-02
   1 F= -.27650764E+04 E0= -.27650764E+04  d E =-.347212E-17
the core state eigenenergies are
  17-  1s -13385.1314  2s  -1750.6508  2p  -1547.6575  3s   -240.8012  3p   -175.4511
       3d    -66.8690

       N       E                     dE             d eps       ncg     rms          rms(c)
DAV:  19    -0.247357711730E+04    0.17313E-03   -0.89799E-04  2320   0.564E-02    0.541E-02
DAV:  20    -0.247357712323E+04   -0.59359E-05   -0.15574E-04  1430   0.232E-02
   1 F= -.24735771E+04 E0= -.24735771E+04  d E =-.256123E-20
```

The transitions use 1680 bands on a 2×2×2 mesh, and are amplified 7e+06 times. These are VASP's rows round the strongest, with the energy in eV on its own scale and ε₂ along xx, yy and zz, cut of the off-diagonal columns, which aren't used:

```
  13320.365514167888      0.000000119242      0.000000119242      0.001626263121
  13320.389848579647      0.000001481446      0.000001481446      0.016911246082
  13320.414182991406      0.000012118769      0.000012118769      0.113873116255
  13320.438517403165      0.000072376284      0.000072376284      0.496697950468
  13320.462851814922      0.000370699656      0.000370699656      1.401048709865
  13320.487186226681      0.001700079084      0.001700079084      2.547486098376
  13320.511520638440      0.006101120601      0.006101120601      2.974114557513
  13320.535855050199      0.015428663308      0.015428663308      2.220734676234
  13320.560189461958      0.028398378674      0.028398378674      1.058027908082
  13320.584523873717      0.045118817212      0.045118817212      0.325418516982
  13320.608858285475      0.069859795087      0.069859795087      0.075213694450
  13320.633192697233      0.094211846802      0.094211846802      0.027912873396
  13320.657527108991      0.099504453675      0.099504453675      0.021949654167
```

In the strongest row the mean of xx, yy and zz is 0.995, so before any further broadening σ = 13320.5 eV × (0.995/7e+06) × 2515 Å³/(ħc = 1973.3 eV Å) = 0.241 Mb, as 1 Å² is 100 Mb. The table's scale differs from the bands' by a constant, and on theirs that row is at 4.15 eV.

With the PAW file's arbitrary constant, the hole changes the energy by (-2473.577) − (-2765.076) = 291.499 eV, and the lowest empty level is at 4.130 eV. So on the scale with that constant, which isn't the photon's energy, the transitions begin at 295.629 eV. This site stands for Br1, Br4.

A hole in Br2's 1s shell, on a 2×2×2 mesh. The settings with the hole are below, and then the last cycles without it and with it.

```
ENCUT = 450
LREAL = Auto
NBANDS = 274
ISMEAR = 0
SIGMA = 0.03
METAGGA = R2SCAN
ICORELEVEL = 2
CLNT = 2
CLN = 1
CLL = 0
CLZ = 1
NELECT = 520.0

       N       E                     dE             d eps       ncg     rms          rms(c)
DAV:   9    -0.276507657007E+04    0.17628E-03   -0.18153E-03  6330   0.790E-02    0.191E-01
DAV:  10    -0.276507664395E+04   -0.73877E-04   -0.19896E-04  3075   0.369E-02
   1 F= -.27650766E+04 E0= -.27650766E+04  d E =-.949069E-22
the core state eigenenergies are
  17-  1s -13385.0570  2s  -1750.5640  2p  -1547.5726  3s   -240.6889  3p   -175.3379
       3d    -66.7539

       N       E                     dE             d eps       ncg     rms          rms(c)
DAV:  14    -0.247361358425E+04   -0.15304E-03   -0.41813E-03  4890   0.115E-01    0.203E-01
DAV:  15    -0.247361360807E+04   -0.23822E-04   -0.23194E-04  3465   0.236E-02
   1 F= -.24736136E+04 E0= -.24736136E+04  d E =-.173201E-21
```

The transitions use 1680 bands on a 2×2×2 mesh, and are amplified 7e+06 times. These are VASP's rows round the strongest, with the energy in eV on its own scale and ε₂ along xx, yy and zz, cut of the off-diagonal columns, which aren't used:

```
  13320.476973869121      0.000002605655      0.000083979961      0.001563542988
  13320.501306321721      0.000022557594      0.000637592216      0.011518867947
  13320.525638774321      0.000131480396      0.003210616631      0.055936100458
  13320.549971226919      0.000521374969      0.010929563958      0.182372374382
  13320.574303679519      0.001441068803      0.025645283021      0.404562794689
  13320.598636132119      0.002933248844      0.042577360895      0.614106660161
  13320.622968584719      0.004795778940      0.052528918913      0.642942332112
  13320.647301037317      0.006922235371      0.053014714748      0.482976644776
  13320.671633489917      0.009964759032      0.053208162562      0.289051525821
  13320.695965942517      0.016517280782      0.069536576453      0.154349991217
  13320.720298395116      0.030443904831      0.114558796314      0.073789851435
  13320.744630847716      0.052348452194      0.182589428031      0.040303889649
  13320.768963300316      0.073700431034      0.242985238851      0.053523711682
```

In the strongest row the mean of xx, yy and zz is 0.233, so before any further broadening σ = 13320.6 eV × (0.233/7e+06) × 2515 Å³/(ħc = 1973.3 eV Å) = 0.0566 Mb, as 1 Å² is 100 Mb. The table's scale differs from the bands' by a constant, and on theirs that row is at 4.26 eV.

With the PAW file's arbitrary constant, the hole changes the energy by (-2473.614) − (-2765.077) = 291.463 eV, and the lowest empty level is at 4.227 eV. So on the scale with that constant, which isn't the photon's energy, the transitions begin at 295.690 eV. This site stands for Br2.

A hole in Br3's 1s shell, on a 2×2×2 mesh. The settings with the hole are below, and then the last cycles without it and with it.

```
ENCUT = 450
LREAL = Auto
NBANDS = 274
ISMEAR = 0
SIGMA = 0.03
METAGGA = R2SCAN
ICORELEVEL = 2
CLNT = 2
CLN = 1
CLL = 0
CLZ = 1
NELECT = 520.0

       N       E                     dE             d eps       ncg     rms          rms(c)
DAV:   9    -0.276507538406E+04   -0.61286E-04   -0.10022E-03  2420   0.505E-02    0.159E-01
DAV:  10    -0.276507540118E+04   -0.17122E-04   -0.33843E-05  1280   0.188E-02
   1 F= -.27650754E+04 E0= -.27650754E+04  d E =-.335163E-17
the core state eigenenergies are
  17-  1s -13385.0851  2s  -1750.5862  2p  -1547.5956  3s   -240.6983  3p   -175.3469
       3d    -66.7621

       N       E                     dE             d eps       ncg     rms          rms(c)
DAV:  17    -0.247358950621E+04    0.42602E-03   -0.24762E-03  2620   0.101E-01    0.498E-01
DAV:  18    -0.247358952140E+04   -0.15192E-04   -0.34594E-04  1790   0.379E-02
   1 F= -.24735895E+04 E0= -.24735895E+04  d E =-.322233E-23
```

The transitions use 1680 bands on a 2×2×2 mesh, and are amplified 7e+06 times. These are VASP's rows round the strongest, with the energy in eV on its own scale and ε₂ along xx, yy and zz, cut of the off-diagonal columns, which aren't used:

```
  13321.304945410900      0.124648432010      0.124648432010      0.100429425532
  13321.329277875664      0.075652844974      0.075652844974      0.067635968376
  13321.353610340428      0.049309638324      0.049309638324      0.076834727722
  13321.377942805189      0.058232540496      0.058232540496      0.124921690870
  13321.402275269953      0.103378774659      0.103378774659      0.178317378776
  13321.426607734717      0.174568335481      0.174568335481      0.199382007354
  13321.450940199480      0.228575426666      0.228575426666      0.183905876438
  13321.475272664242      0.220330871233      0.220330871233      0.161175573054
  13321.499605129005      0.167742649211      0.167742649211      0.153072124427
  13321.523937593769      0.120653191042      0.120653191042      0.156720309440
  13321.548270058533      0.093198062555      0.093198062555      0.156092745236
  13321.572602523294      0.074370133500      0.074370133500      0.131464052596
  13321.596934988058      0.065434902393      0.065434902393      0.088212448191
```

In the strongest row the mean of xx, yy and zz is 0.214, so before any further broadening σ = 13321.5 eV × (0.214/7e+06) × 2515 Å³/(ħc = 1973.3 eV Å) = 0.0518 Mb, as 1 Å² is 100 Mb. The table's scale differs from the bands' by a constant, and on theirs that row is at 5.09 eV.

With the PAW file's arbitrary constant, the hole changes the energy by (-2473.590) − (-2765.075) = 291.486 eV, and the lowest empty level is at 4.293 eV. So on the scale with that constant, which isn't the photon's energy, the transitions begin at 295.778 eV. This site stands for Br3.

### KPb2Br5, a competing phase

Within 0.02 Å its space group is P21/c, and its cell of 32 atoms has these vectors in Å, which fix x, y and z: a₁ = (0.0000, -8.3374, 0.0000); a₂ = (-9.2334, 0.0000, -0.0051); a₃ = (0.0065, 0.0000, -12.9957). Each atom's number in VASP's tables for this cell (a supercell has its own), its site and its fractional coordinates are:

(This output is printed above, under “Field gradients at the nuclei of K16CaPb11Br32O4, polymorph F1”.)

(This table is printed above, under “NMR shieldings of K16CaPb11Br32O4, polymorph F1”.)

Its holes are made in a supercell of 64 atoms, in which a hole's images lie at least 12.4 Å away. The electron leaves the cell, whose charge a uniform background cancels.

With this electronic permittivity, from r²SCAN for independent particles, the images' energy is 0.337 eV.

(This output is printed above, under “Core-level photoemission of K16CaPb11Br32O4, polymorph F1”.)

A hole in K1's 1s shell, on a 2×2×2 mesh. The settings with the hole are below, and then the last cycles without it and with it.

```
ENCUT = 450
LREAL = Auto
NBANDS = 211
ISMEAR = 0
SIGMA = 0.03
NELECT = 402.0
METAGGA = R2SCAN
ICORELEVEL = 2
CLNT = 1
CLN = 1
CLL = 0
CLZ = 1

       N       E                     dE             d eps       ncg     rms          rms(c)
DAV:   8    -0.156640995138E+04    0.48545E-04   -0.12069E-03  4455   0.675E-02    0.375E-02
DAV:   9    -0.156640998633E+04   -0.34949E-04   -0.32786E-04  3810   0.343E-02
   1 F= -.15664100E+04 E0= -.15664100E+04  d E =-.425681E-11
the core state eigenenergies are
   1-  1s  -3553.4663  2s   -357.9676  2p   -284.9219

       N       E                     dE             d eps       ncg     rms          rms(c)
DAV:  14    -0.158350293869E+04   -0.41441E-04   -0.89222E-04  4500   0.541E-02    0.108E-01
DAV:  15    -0.158350292959E+04    0.91058E-05   -0.98418E-05  2640   0.208E-02
   1 F= -.15835029E+04 E0= -.15835029E+04  d E =-.321201E-25
```

The transitions use 1320 bands on a 3×3×2 mesh, and are amplified 500000 times. These are VASP's rows round the strongest, with the energy in eV on its own scale and ε₂ along xx, yy and zz, cut of the off-diagonal columns, which aren't used:

```
   3531.095035780892      0.000230176124      0.001893926048      0.005073901906
   3531.119650772709      0.000986495016      0.011850592386      0.034533821130
   3531.144265764525      0.004043133048      0.052778240315      0.154661644207
   3531.168880756342      0.011624877438      0.155776217679      0.458349123773
   3531.193495748159      0.022401265136      0.306721685344      0.915925414667
   3531.218110739975      0.029377811068      0.414138523112      1.267488550715
   3531.242725731792      0.027605683998      0.410395884463      1.277123874005
   3531.267340723608      0.022078918241      0.359049959542      1.054134653520
   3531.291955715425      0.021105119398      0.360153360252      0.857618975621
   3531.316570707242      0.024590282371      0.396980368846      0.725795435439
   3531.341185699058      0.025321730870      0.380004091038      0.553483271677
   3531.365800690874      0.020660923477      0.301281333006      0.342538716920
   3531.390415682691      0.015807514214      0.233417906152      0.202385706174
```

In the strongest row the mean of xx, yy and zz is 0.572, so before any further broadening σ = 3531.2 eV × (0.572/500000) × 2001 Å³/(ħc = 1973.3 eV Å) = 0.409 Mb, as 1 Å² is 100 Mb. The table's scale differs from the bands' by a constant, and on theirs that row is at 7.03 eV.

With the PAW file's arbitrary constant, the hole changes the energy by (-1583.503) − (-1566.410) = -17.093 eV, and the lowest empty level is at 3.732 eV. So on the scale with that constant, which isn't the photon's energy, the transitions begin at -13.361 eV. This site stands for K1.

A hole in Br1's 1s shell, on a 2×2×2 mesh. The settings with the hole are below, and then the last cycles without it and with it.

```
ENCUT = 450
LREAL = Auto
NBANDS = 210
ISMEAR = 0
SIGMA = 0.03
METAGGA = R2SCAN
ICORELEVEL = 2
CLNT = 2
CLN = 1
CLL = 0
CLZ = 1
NELECT = 400.0

       N       E                     dE             d eps       ncg     rms          rms(c)
DAV:   8    -0.156391978020E+04    0.96097E-04   -0.77583E-04  3795   0.467E-02    0.103E-01
DAV:   9    -0.156391980149E+04   -0.21291E-04   -0.15996E-04  2625   0.225E-02
   1 F= -.15639198E+04 E0= -.15639198E+04  d E =-.185190E-18
the core state eigenenergies are
   9-  1s -13386.1122  2s  -1751.6205  2p  -1548.6289  3s   -241.7457  3p   -176.3947
       3d    -67.8109

       N       E                     dE             d eps       ncg     rms          rms(c)
DAV:  16    -0.127133394765E+04    0.18857E-03   -0.10190E-03  3975   0.711E-02    0.208E-01
DAV:  17    -0.127133392393E+04    0.23714E-04   -0.46810E-04  3285   0.384E-02
   1 F= -.12713339E+04 E0= -.12713339E+04  d E =-.236214E-12
```

The transitions use 1320 bands on a 3×3×2 mesh, and are amplified 7e+06 times. These are VASP's rows round the strongest, with the energy in eV on its own scale and ε₂ along xx, yy and zz, cut of the off-diagonal columns, which aren't used:

```
  13320.140754915557      0.128835431453      0.272458372364      0.185740504314
  13320.165098094290      0.165348831020      0.293320811731      0.221197005150
  13320.189441273023      0.188048962235      0.296864259722      0.261365674995
  13320.213784451757      0.197882280930      0.297667332943      0.270645461998
  13320.238127630490      0.201677216929      0.313557210819      0.250723136590
  13320.262470809223      0.205800197728      0.341193180508      0.250439872329
  13320.286813987956      0.206712837182      0.355166406524      0.291534325694
  13320.311157166690      0.187515789643      0.328347214251      0.324874059096
  13320.335500345423      0.148256832490      0.277889737299      0.303590098174
  13320.359843524157      0.112469015086      0.249192897189      0.246272015127
  13320.384186702890      0.092560598594      0.246259360300      0.202250851766
  13320.408529881623      0.085501629928      0.247048335118      0.199647794876
  13320.432873060356      0.086082824327      0.248217003592      0.218961331942
```

In the strongest row the mean of xx, yy and zz is 0.284, so before any further broadening σ = 13320.3 eV × (0.284/7e+06) × 2001 Å³/(ħc = 1973.3 eV Å) = 0.0549 Mb, as 1 Å² is 100 Mb. The table's scale differs from the bands' by a constant, and on theirs that row is at 3.93 eV.

With the PAW file's arbitrary constant, the hole changes the energy by (-1271.334) − (-1563.920) = 292.586 eV, and the lowest empty level is at 3.432 eV. So on the scale with that constant, which isn't the photon's energy, the transitions begin at 296.018 eV. This site stands for Br1, Br3.

A hole in Br2's 1s shell, on a 2×2×2 mesh. The settings with the hole are below, and then the last cycles without it and with it.

```
ENCUT = 450
LREAL = Auto
NBANDS = 210
ISMEAR = 0
SIGMA = 0.03
METAGGA = R2SCAN
ICORELEVEL = 2
CLNT = 2
CLN = 1
CLL = 0
CLZ = 1
NELECT = 400.0

       N       E                     dE             d eps       ncg     rms          rms(c)
DAV:   8    -0.156391949038E+04    0.92918E-04   -0.77277E-04  3795   0.465E-02    0.102E-01
DAV:   9    -0.156391951134E+04   -0.20962E-04   -0.15428E-04  2580   0.222E-02
   1 F= -.15639195E+04 E0= -.15639195E+04  d E =-.188853E-18
the core state eigenenergies are
   9-  1s -13386.1269  2s  -1751.6309  2p  -1548.6398  3s   -241.7485  3p   -176.3973
       3d    -67.8128

       N       E                     dE             d eps       ncg     rms          rms(c)
DAV:  17    -0.127133248066E+04   -0.69902E-04   -0.63761E-04  3480   0.447E-02    0.224E-01
DAV:  18    -0.127133248328E+04   -0.26224E-05   -0.52105E-06  2040   0.534E-03
   1 F= -.12713325E+04 E0= -.12713325E+04  d E =-.643363E-16
```

The transitions use 1320 bands on a 3×3×2 mesh, and are amplified 7e+06 times. These are VASP's rows round the strongest, with the energy in eV on its own scale and ε₂ along xx, yy and zz, cut of the off-diagonal columns, which aren't used:

```
  13319.551934116133      0.000167564501      0.000063446851      0.000042106420
  13319.576278099175      0.002151665931      0.000819067355      0.000537472574
  13319.600622082216      0.017513594570      0.006709237771      0.004350378766
  13319.624966065259      0.090642566880      0.034976996572      0.022406313710
  13319.649310048300      0.299339240897      0.116437764199      0.073718113127
  13319.673654031341      0.633201954103      0.248414632150      0.155583378655
  13319.697998014384      0.861472288524      0.340944719791      0.211549106942
  13319.722341997425      0.756863632841      0.302167661979      0.186075915642
  13319.746685980468      0.430938946784      0.173504057654      0.106231827349
  13319.771029963509      0.159408650274      0.064695731682      0.039445179518
  13319.795373946550      0.038341098074      0.015677406740      0.009528560617
  13319.819717929593      0.005989229989      0.002466189392      0.001497542157
  13319.844061912634      0.000606191807      0.000253910184      0.000204820890
```

In the strongest row the mean of xx, yy and zz is 0.471, so before any further broadening σ = 13319.7 eV × (0.471/7e+06) × 2001 Å³/(ħc = 1973.3 eV Å) = 0.0909 Mb, as 1 Å² is 100 Mb. The table's scale differs from the bands' by a constant, and on theirs that row is at 3.34 eV.

With the PAW file's arbitrary constant, the hole changes the energy by (-1271.332) − (-1563.920) = 292.587 eV, and the lowest empty level is at 3.331 eV. So on the scale with that constant, which isn't the photon's energy, the transitions begin at 295.918 eV. This site stands for Br2.

A hole in Br4's 1s shell, on a 2×2×2 mesh. The settings with the hole are below, and then the last cycles without it and with it.

```
ENCUT = 450
LREAL = Auto
NBANDS = 210
ISMEAR = 0
SIGMA = 0.03
METAGGA = R2SCAN
ICORELEVEL = 2
CLNT = 2
CLN = 1
CLL = 0
CLZ = 1
NELECT = 400.0

       N       E                     dE             d eps       ncg     rms          rms(c)
DAV:   8    -0.156391881724E+04    0.83227E-04   -0.75426E-04  3810   0.461E-02    0.974E-02
DAV:   9    -0.156391883920E+04   -0.21963E-04   -0.14553E-04  2580   0.216E-02
   1 F= -.15639188E+04 E0= -.15639188E+04  d E =-.188441E-18
the core state eigenenergies are
   9-  1s -13386.1338  2s  -1751.6464  2p  -1548.6542  3s   -241.7822  3p   -176.4316
       3d    -67.8485

       N       E                     dE             d eps       ncg     rms          rms(c)
DAV:  17    -0.127144285986E+04   -0.10474E-03   -0.12043E-03  3480   0.597E-02    0.165E-01
DAV:  18    -0.127144285313E+04    0.67280E-05   -0.16501E-05  2040   0.113E-02
   1 F= -.12714429E+04 E0= -.12714429E+04  d E =-.681028E-20
```

The transitions use 1320 bands on a 3×3×2 mesh, and are amplified 7e+06 times. These are VASP's rows round the strongest, with the energy in eV on its own scale and ε₂ along xx, yy and zz, cut of the off-diagonal columns, which aren't used:

```
  13320.334217158779      0.179617425541      0.294583276440      0.341965126304
  13320.358555434581      0.170273469185      0.238921307058      0.296047874321
  13320.382893710384      0.162557522538      0.216887733541      0.240817343095
  13320.407231986186      0.165579882743      0.251815604235      0.243512444040
  13320.431570261988      0.176524991077      0.312866880738      0.330359941625
  13320.455908537790      0.189165019600      0.341388512713      0.458904806925
  13320.480246813591      0.203543940168      0.314360433746      0.550853895956
  13320.504585089393      0.222225960141      0.263855432870      0.551418006816
  13320.528923365197      0.252092122716      0.233925724911      0.481802489700
  13320.553261640998      0.296330841420      0.229706942999      0.414141762416
  13320.577599916800      0.346077899447      0.231184219807      0.374978454429
  13320.601938192602      0.386567527868      0.232383791909      0.328846967510
  13320.626276468403      0.395880790115      0.231188712469      0.262117216676
```

In the strongest row the mean of xx, yy and zz is 0.356, so before any further broadening σ = 13320.5 eV × (0.356/7e+06) × 2001 Å³/(ħc = 1973.3 eV Å) = 0.0687 Mb, as 1 Å² is 100 Mb. The table's scale differs from the bands' by a constant, and on theirs that row is at 4.12 eV.

With the PAW file's arbitrary constant, the hole changes the energy by (-1271.443) − (-1563.919) = 292.476 eV, and the lowest empty level is at 3.388 eV. So on the scale with that constant, which isn't the photon's energy, the transitions begin at 295.864 eV. This site stands for Br4.

A hole in Br5's 1s shell, on a 2×2×2 mesh. The settings with the hole are below, and then the last cycles without it and with it.

```
ENCUT = 450
LREAL = Auto
NBANDS = 210
ISMEAR = 0
SIGMA = 0.03
METAGGA = R2SCAN
ICORELEVEL = 2
CLNT = 2
CLN = 1
CLL = 0
CLZ = 1
NELECT = 400.0

       N       E                     dE             d eps       ncg     rms          rms(c)
DAV:   8    -0.156391870428E+04    0.92408E-04   -0.77496E-04  3780   0.466E-02    0.100E-01
DAV:   9    -0.156391872548E+04   -0.21204E-04   -0.15476E-04  2580   0.222E-02
   1 F= -.15639187E+04 E0= -.15639187E+04  d E =-.178559E-18
the core state eigenenergies are
   9-  1s -13385.9039  2s  -1751.4136  2p  -1548.4217  3s   -241.5414  3p   -176.1905
       3d    -67.6069

       N       E                     dE             d eps       ncg     rms          rms(c)
DAV:  16    -0.127148459406E+04    0.80991E-04   -0.71573E-04  4020   0.504E-02    0.159E-01
DAV:  17    -0.127148455692E+04    0.37143E-04   -0.23741E-04  2940   0.290E-02
   1 F= -.12714846E+04 E0= -.12714846E+04  d E =-.231474E-23
```

The transitions use 1320 bands on a 3×3×2 mesh, and are amplified 7e+06 times. These are VASP's rows round the strongest, with the energy in eV on its own scale and ε₂ along xx, yy and zz, cut of the off-diagonal columns, which aren't used:

```
  13319.970705155089      0.041343910641      0.078269696566      0.051045275442
  13319.995046565155      0.022416178682      0.026586110340      0.017111683464
  13320.019387975221      0.054638410790      0.010475067860      0.005883775884
  13320.043729385286      0.195173114736      0.020089308529      0.009823111059
  13320.068070795352      0.482131498159      0.048212250115      0.025078619336
  13320.092412205418      0.801702370181      0.080403703196      0.048900370750
  13320.116753615486      0.930209691677      0.097745931124      0.076143794973
  13320.141095025552      0.808129467365      0.100641630135      0.100297044189
  13320.165436435618      0.588532530735      0.102441860942      0.111335857405
  13320.189777845684      0.398722253303      0.106347239118      0.104082115367
  13320.214119255750      0.255464696411      0.108744332788      0.091287854833
  13320.238460665816      0.157280569434      0.107743237606      0.088203070150
  13320.262802075882      0.111418762387      0.102533085530      0.090532200450
```

In the strongest row the mean of xx, yy and zz is 0.368, so before any further broadening σ = 13320.1 eV × (0.368/7e+06) × 2001 Å³/(ħc = 1973.3 eV Å) = 0.071 Mb, as 1 Å² is 100 Mb. The table's scale differs from the bands' by a constant, and on theirs that row is at 3.76 eV.

With the PAW file's arbitrary constant, the hole changes the energy by (-1271.485) − (-1563.919) = 292.434 eV, and the lowest empty level is at 3.467 eV. So on the scale with that constant, which isn't the photon's energy, the transitions begin at 295.901 eV. This site stands for Br5.

### K2CaBr4, a competing phase

Within 0.02 Å its space group is Pbam, and its cell of 14 atoms has these vectors in Å, which fix x, y and z: a₁ = (0.0000, 0.0000, 4.4419); a₂ = (8.0788, 0.0000, 0.0000); a₃ = (0.0000, 13.1097, 0.0000). Each atom's number in VASP's tables for this cell (a supercell has its own), its site and its fractional coordinates are:

(This output is printed above, under “NMR shieldings of K16CaPb11Br32O4, polymorph F1”.)

(This table is printed above, under “NMR shieldings of K16CaPb11Br32O4, polymorph F1”.)

Its holes are made in a supercell of 56 atoms, in which a hole's images lie at least 12.0 Å away. The electron leaves the cell, whose charge a uniform background cancels.

With this electronic permittivity, from r²SCAN for independent particles, the images' energy is 0.566 eV.

(This output is printed above, under “Core-level photoemission of K16CaPb11Br32O4, polymorph F1”.)

A hole in K1's 1s shell, on a 2×2×2 mesh. The settings with the hole are below, and then the last cycles without it and with it.

```
ENCUT = 450
LREAL = Auto
NBANDS = 210
ISMEAR = 0
SIGMA = 0.03
NELECT = 402.0
METAGGA = R2SCAN
ICORELEVEL = 2
CLNT = 1
CLN = 1
CLL = 0
CLZ = 1

       N       E                     dE             d eps       ncg     rms          rms(c)
DAV:   7    -0.698359389182E+03    0.15049E-03   -0.14599E-03  4296   0.129E-01    0.542E-02
DAV:   8    -0.698359388865E+03    0.31702E-06   -0.18968E-04  2632   0.545E-02
   1 F= -.69835939E+03 E0= -.69835939E+03  d E =-.627501E-20
the core state eigenenergies are
   1-  1s  -3554.8059  2s   -359.3182  2p   -286.2713

       N       E                     dE             d eps       ncg     rms          rms(c)
DAV:  14    -0.714063881072E+03   -0.92421E-04   -0.15136E-03  4320   0.791E-02    0.110E-01
DAV:  15    -0.714063878210E+03    0.28615E-05   -0.93685E-05  2216   0.285E-02
   1 F= -.71406388E+03 E0= -.71406388E+03  d E =-.657383E-26
```

The transitions use 1264 bands on a 2×2×2 mesh, and are amplified 500000 times. These are VASP's rows round the strongest, with the energy in eV on its own scale and ε₂ along xx, yy and zz, cut of the off-diagonal columns, which aren't used:

```
   3529.298798374359      0.218220955252      0.029526941923      0.034368288076
   3529.323466062080      0.156223462404      0.011073164386      0.025428706348
   3529.348133749801      0.147455420978      0.012444042754      0.040418981532
   3529.372801437522      0.188464416831      0.023471337003      0.095872521840
   3529.397469125243      0.239962452745      0.042473028405      0.221136628448
   3529.422136812964      0.295552026496      0.075599550067      0.393079417604
   3529.446804500685      0.328932379822      0.133893876753      0.482700697807
   3529.471472188406      0.285163982034      0.214854232130      0.414347320596
   3529.496139876127      0.192542749116      0.284053799237      0.296295277805
   3529.520807563848      0.124669233424      0.292981567156      0.239944560080
   3529.545475251569      0.092995445313      0.236506349678      0.227365170759
   3529.570142939290      0.074218593317      0.175598804025      0.198325871920
   3529.594810627011      0.067581258298      0.177622020775      0.134075996533
```

In the strongest row the mean of xx, yy and zz is 0.315, so before any further broadening σ = 3529.4 eV × (0.315/500000) × 1882 Å³/(ħc = 1973.3 eV Å) = 0.212 Mb, as 1 Å² is 100 Mb. The table's scale differs from the bands' by a constant, and on theirs that row is at 5.24 eV.

With the PAW file's arbitrary constant, the hole changes the energy by (-714.064) − (-698.359) = -15.704 eV, and the lowest empty level is at 2.614 eV. So on the scale with that constant, which isn't the photon's energy, the transitions begin at -13.090 eV. This site stands for K1.

A hole in Ca1's 1s shell, on a 2×2×2 mesh. The settings with the hole are below, and then the last cycles without it and with it.

```
ENCUT = 450
LREAL = Auto
NBANDS = 210
ISMEAR = 0
SIGMA = 0.03
NELECT = 402.0
METAGGA = R2SCAN
ICORELEVEL = 2
CLNT = 2
CLN = 1
CLL = 0
CLZ = 1

       N       E                     dE             d eps       ncg     rms          rms(c)
DAV:   6    -0.700799841136E+03   -0.16362E-03   -0.76879E-04  4560   0.876E-02    0.132E-01
DAV:   7    -0.700799870067E+03   -0.28931E-04   -0.55681E-05  1984   0.357E-02
   1 F= -.70079987E+03 E0= -.70079987E+03  d E =-.128121E-38
the core state eigenenergies are
  17-  1s  -3983.8249  2s   -420.5470  2p   -341.2919

       N       E                     dE             d eps       ncg     rms          rms(c)
DAV:  25    -0.741021549251E+03    0.26094E-03   -0.94428E-05  2240   0.536E-02    0.893E-02
DAV:  26    -0.741021495637E+03    0.53614E-04   -0.30057E-04  2920   0.377E-02
   1 F= -.74102150E+03 E0= -.74102150E+03  d E =-.235217E-12
```

The transitions use 1264 bands on a 2×2×2 mesh, and are amplified 600000 times. These are VASP's rows round the strongest, with the energy in eV on its own scale and ε₂ along xx, yy and zz, cut of the off-diagonal columns, which aren't used:

```
   3954.283926530003      0.130209708670      0.096456324932      0.464185525219
   3954.309200241471      0.135929643504      0.112299920992      0.398345655653
   3954.334473952940      0.164460830307      0.117665138684      0.272389568098
   3954.359747664409      0.240857567353      0.124494695995      0.180914267009
   3954.385021375877      0.365948924390      0.136989837687      0.167082672430
   3954.410295087346      0.478583969517      0.165775697480      0.217318740798
   3954.435568798815      0.467589221980      0.196023563784      0.291627976530
   3954.460842510283      0.335748408359      0.195021667873      0.326951943488
   3954.486116221752      0.210447519881      0.177546465437      0.281897841761
   3954.511389933220      0.161910194190      0.190050442398      0.191595270253
   3954.536663644689      0.181575012754      0.255057332373      0.130883223203
   3954.561937356158      0.222937347583      0.337708711143      0.129051894784
   3954.587211067626      0.223448323494      0.354096924395      0.165583177061
```

In the strongest row the mean of xx, yy and zz is 0.318, so before any further broadening σ = 3954.4 eV × (0.318/600000) × 1882 Å³/(ħc = 1973.3 eV Å) = 0.2 Mb, as 1 Å² is 100 Mb. The table's scale differs from the bands' by a constant, and on theirs that row is at 7.29 eV.

With the PAW file's arbitrary constant, the hole changes the energy by (-741.021) − (-700.800) = -40.222 eV, and the lowest empty level is at 0.069 eV. So on the scale with that constant, which isn't the photon's energy, the transitions begin at -40.153 eV. This site stands for Ca1.

A hole in Br1's 1s shell, on a 2×2×2 mesh. The settings with the hole are below, and then the last cycles without it and with it.

```
ENCUT = 450
LREAL = Auto
NBANDS = 209
ISMEAR = 0
SIGMA = 0.03
METAGGA = R2SCAN
ICORELEVEL = 2
CLNT = 3
CLN = 1
CLL = 0
CLZ = 1
NELECT = 400.0

       N       E                     dE             d eps       ncg     rms          rms(c)
DAV:   7    -0.695853970886E+03   -0.71851E-04   -0.76673E-05  1992   0.326E-02    0.176E-02
DAV:   8    -0.695853965482E+03    0.54044E-05   -0.39169E-05  1984   0.268E-02
   1 F= -.69585397E+03 E0= -.69585397E+03  d E =-.117232E-10
the core state eigenenergies are
  25-  1s -13387.2687  2s  -1752.7913  2p  -1549.7977  3s   -242.9377  3p   -177.5873
       3d    -69.0058

       N       E                     dE             d eps       ncg     rms          rms(c)
DAV:  14    -0.401465947991E+03   -0.22122E-05   -0.65719E-04  3408   0.739E-02    0.462E-02
DAV:  15    -0.401465971032E+03   -0.23041E-04   -0.23011E-04  2616   0.468E-02
   1 F= -.40146597E+03 E0= -.40146597E+03  d E =-.164141E-14
```

The transitions use 1264 bands on a 2×2×2 mesh, and are amplified 7e+06 times. These are VASP's rows round the strongest, with the energy in eV on its own scale and ε₂ along xx, yy and zz, cut of the off-diagonal columns, which aren't used:

```
  13319.647579834524      0.111969016631      0.069256951119      0.002051301233
  13319.671977621672      0.206469674572      0.091232257859      0.002845631900
  13319.696375408823      0.323798559307      0.104271045878      0.009704315705
  13319.720773195972      0.412675349284      0.094497488897      0.042736105718
  13319.745170983120      0.439124378807      0.064899751387      0.149151532846
  13319.769568770269      0.405951197827      0.037158720218      0.371950480823
  13319.793966557418      0.323478032556      0.024634403082      0.632079235530
  13319.818364344568      0.212763337257      0.021261395891      0.708175685281
  13319.842762131717      0.108829600354      0.016528071362      0.512402684686
  13319.867159918866      0.040399113185      0.009205629144      0.236624772217
  13319.891557706014      0.010488787137      0.003631486656      0.069340514264
  13319.915955493165      0.002948320766      0.001526153787      0.013066301599
  13319.940353280314      0.003955127830      0.002735324096      0.002142601493
```

In the strongest row the mean of xx, yy and zz is 0.327, so before any further broadening σ = 13319.8 eV × (0.327/7e+06) × 1882 Å³/(ħc = 1973.3 eV Å) = 0.0593 Mb, as 1 Å² is 100 Mb. The table's scale differs from the bands' by a constant, and on theirs that row is at 3.44 eV.

With the PAW file's arbitrary constant, the hole changes the energy by (-401.466) − (-695.854) = 294.388 eV, and the lowest empty level is at 2.951 eV. So on the scale with that constant, which isn't the photon's energy, the transitions begin at 297.339 eV. This site stands for Br1.

A hole in Br2's 1s shell, on a 2×2×2 mesh. The settings with the hole are below, and then the last cycles without it and with it.

```
ENCUT = 450
LREAL = Auto
NBANDS = 209
ISMEAR = 0
SIGMA = 0.03
METAGGA = R2SCAN
ICORELEVEL = 2
CLNT = 3
CLN = 1
CLL = 0
CLZ = 1
NELECT = 400.0

       N       E                     dE             d eps       ncg     rms          rms(c)
DAV:   7    -0.695853763832E+03   -0.72371E-04   -0.83109E-05  1992   0.335E-02    0.173E-02
DAV:   8    -0.695853759977E+03    0.38552E-05   -0.41301E-05  1968   0.273E-02
   1 F= -.69585376E+03 E0= -.69585376E+03  d E =-.971868E-11
the core state eigenenergies are
  25-  1s -13387.5043  2s  -1753.0165  2p  -1550.0243  3s   -243.1449  3p   -177.7939
       3d    -69.2108

       N       E                     dE             d eps       ncg     rms          rms(c)
DAV:  15    -0.401283897718E+03   -0.72760E-04   -0.43314E-04  3424   0.508E-02    0.222E-02
DAV:  16    -0.401283892760E+03    0.49578E-05   -0.41362E-05  2048   0.273E-02
   1 F= -.40128389E+03 E0= -.40128389E+03  d E =-.547171E-12
```

The transitions use 1264 bands on a 2×2×2 mesh, and are amplified 7e+06 times. These are VASP's rows round the strongest, with the energy in eV on its own scale and ε₂ along xx, yy and zz, cut of the off-diagonal columns, which aren't used:

```
  13320.914469483028      0.087524574924      0.031599512937      0.184970273319
  13320.938866346463      0.115644417465      0.044916313689      0.208618416326
  13320.963263209898      0.166499866776      0.062029772104      0.302439585308
  13320.987660073335      0.246791824613      0.071524842860      0.475637726609
  13321.012056936770      0.369460376036      0.070136592068      0.739873857016
  13321.036453800207      0.485362911975      0.061121446668      1.009156768993
  13321.060850663642      0.506035574544      0.050352536094      1.115204859187
  13321.085247527079      0.421317357553      0.047020045313      1.009826453995
  13321.109644390513      0.301956104803      0.055481709632      0.789695803677
  13321.134041253948      0.207813122009      0.070355302163      0.543067077987
  13321.158438117385      0.155706357134      0.083757789493      0.337396216225
  13321.182834980820      0.133941972320      0.088930670531      0.232301806895
  13321.207231844257      0.125435427996      0.083609145811      0.210756656115
```

In the strongest row the mean of xx, yy and zz is 0.557, so before any further broadening σ = 13321.1 eV × (0.557/7e+06) × 1882 Å³/(ħc = 1973.3 eV Å) = 0.101 Mb, as 1 Å² is 100 Mb. The table's scale differs from the bands' by a constant, and on theirs that row is at 4.70 eV.

With the PAW file's arbitrary constant, the hole changes the energy by (-401.284) − (-695.854) = 294.570 eV, and the lowest empty level is at 2.751 eV. So on the scale with that constant, which isn't the photon's energy, the transitions begin at 297.321 eV. This site stands for Br2.

### The spectra

Each is the mean over directions and sites, broadened by a Gaussian of 0.7 eV and a Lorentzian of 0.4 eV. Energies are counted from where the reference's curve first reaches half its greatest height. Two crystals' maxima need not be the same features. So the reference's whole curve is moved, in steps of 0.01 eV up to 4 either way, and scaled, until it fits the other best by least squares, leaving out the last 4 eV. The misfit is the root mean square of what is left, as a share of the curve's own, and the shift is given only where that is under 15%. Transitions are kept up to 20 eV above the lowest empty level, or until bands run out, so an edge with weak low states ends soon after its main peak. A charged cell's images would raise a tightly bound final state by their energy and lower a free one by as much, so they aren't corrected for. The error bar is the largest of the difference between two crystals' image energies, the fit's own uncertainty, taken as half the range of shifts whose misfit is within a tenth of the best, and the spectra's step of 0.05 eV. Pb's edge in K16CaPb11Br32O4 wasn't calculated. In F1-1 these sites' edges stand in for their element's other sites: O1, O2 and O3 (of 4 sites); K2, K3, K5, K7, K9, K10, K12 and K14 (of 16 sites); Br7, Br9, Br10, Br17, Br19, Br20, Br26 and Br31 (of 32 sites). In F1-40 these sites' edges stand in for their element's other sites: O4 (of 4 sites); K1, K2, K4, K7, K8, K9, K14 and K15 (of 16 sites); Br1, Br8, Br9, Br17, Br18, Br19, Br21 and Br32 (of 32 sites). Transitions were kept up to at most 20 eV above the lowest empty level, and these curves end within 1 eV of their highest point: Br's in Pb9Br10O4. So their main peak may be missing from the maxima, and a zero that one of them sets is only at half the height that it had reached.

#### O

The curves' zero, the half height of Pb9Br10O4's, lies at -124.92 eV on the scale with the file's constant. The cross-sections are in Mb per atom.

| Energy (eV) | K16CaPb11Br32O4 (F1) | Pb9Br10O4 |
| --- | --- | --- |
| -3.95 | 0.0126 | 0.0115 |
| -3.70 | 0.0146 | 0.0134 |
| -3.45 | 0.0168 | 0.0156 |
| -3.20 | 0.0197 | 0.0182 |
| -2.95 | 0.0233 | 0.0214 |
| -2.70 | 0.0282 | 0.0253 |
| -2.45 | 0.0348 | 0.0304 |
| -2.20 | 0.0444 | 0.0375 |
| -1.95 | 0.06 | 0.0484 |
| -1.70 | 0.089 | 0.0676 |
| -1.45 | 0.149 | 0.106 |
| -1.20 | 0.262 | 0.181 |
| -0.95 | 0.431 | 0.3 |
| -0.70 | 0.629 | 0.446 |
| -0.45 | 0.841 | 0.59 |
| -0.20 | 1.07 | 0.734 |
| +0.05 | 1.32 | 0.903 |
| +0.30 | 1.54 | 1.12 |
| +0.55 | 1.65 | 1.37 |
| +0.80 | 1.58 | 1.6 |
| +1.05 | 1.31 | 1.72 |
| +1.30 | 0.959 | 1.68 |
| +1.55 | 0.69 | 1.5 |
| +1.80 | 0.546 | 1.25 |
| +2.05 | 0.465 | 1.04 |
| +2.30 | 0.405 | 0.876 |
| +2.55 | 0.376 | 0.727 |
| +2.80 | 0.382 | 0.572 |
| +3.05 | 0.409 | 0.42 |
| +3.30 | 0.442 | 0.292 |
| +3.55 | 0.47 | 0.203 |
| +3.80 | 0.484 | 0.16 |
| +4.05 | 0.484 | 0.167 |
| +4.30 | 0.48 | 0.214 |
| +4.55 | 0.48 | 0.271 |
| +4.80 | 0.482 | 0.313 |
| +5.05 | 0.48 | 0.339 |
| +5.30 | 0.47 | 0.364 |
| +5.55 | 0.458 | 0.397 |
| +5.80 | 0.447 | 0.436 |
| +6.05 | 0.439 | 0.466 |
| +6.30 | 0.434 | 0.481 |
| +6.55 | 0.43 | 0.485 |
| +6.80 | 0.426 | 0.481 |
| +7.05 | 0.418 | 0.463 |
| +7.30 | 0.405 | 0.444 |
| +7.55 | 0.394 | 0.43 |
| +7.80 | 0.388 | 0.416 |
| +8.05 | 0.389 | 0.399 |
| +8.30 | 0.394 | 0.381 |
| +8.55 | 0.401 | 0.365 |
| +8.80 | 0.405 | 0.355 |
| +9.05 | 0.406 | 0.351 |
| +9.30 | 0.405 | 0.349 |
| +9.55 | 0.406 | 0.343 |
| +9.80 | 0.407 | 0.331 |
| +10.05 | 0.405 | 0.323 |
| +10.30 | 0.401 | 0.326 |
| +10.55 | 0.4 | 0.342 |
| +10.80 | 0.401 | 0.362 |
| +11.05 | 0.405 | 0.383 |
| +11.30 | 0.412 | 0.405 |
| +11.55 | 0.421 | 0.426 |
| +11.80 | 0.432 | 0.441 |
| +12.05 | 0.446 | 0.451 |
| +12.30 | 0.461 | 0.463 |
| +12.55 | 0.474 | 0.478 |
| +12.80 | 0.483 | 0.486 |
| +13.05 | 0.491 | 0.486 |
| +13.30 | 0.496 | 0.483 |
| +13.55 | 0.498 | 0.483 |
| +13.80 | 0.498 | 0.484 |
| +14.05 | 0.496 | 0.477 |
| +14.30 | 0.495 | 0.469 |
| +14.55 | 0.495 | 0.465 |
| +14.80 | 0.498 | 0.47 |
| +15.05 | 0.504 | 0.479 |
| +15.30 | 0.512 | 0.486 |
| +15.55 | 0.519 | 0.484 |
| +15.80 | 0.52 | 0.476 |
| +16.05 | 0.516 | 0.468 |
| +16.30 | 0.51 | 0.469 |
| +16.55 | 0.504 | 0.477 |
| +16.80 | 0.499 | 0.488 |
| +17.05 | 0.496 | 0.496 |
| +17.30 | 0.493 | 0.496 |
| +17.55 | 0.488 | 0.489 |
| +17.80 | 0.483 | 0.478 |

#### K

The curves' zero, the half height of KBr's, lies at -11.48 eV on the scale with the file's constant. The cross-sections are in Mb per atom.

| Energy (eV) | K16CaPb11Br32O4 (F1) | KBr | KPb2Br5 | K2CaBr4 |
| --- | --- | --- | --- | --- |
| -5.35 | 0.000161 | 0.000221 | 0 | 0.000169 |
| -5.10 | 0.000218 | 0.000292 | 0.000161 | 0.000232 |
| -4.85 | 0.000297 | 0.000354 | 0.000183 | 0.000318 |
| -4.60 | 0.000388 | 0.000405 | 0.000225 | 0.000414 |
| -4.35 | 0.000495 | 0.000461 | 0.000356 | 0.00051 |
| -4.10 | 0.000632 | 0.000531 | 0.000475 | 0.000611 |
| -3.85 | 0.000788 | 0.000615 | 0.000622 | 0.000732 |
| -3.60 | 0.000971 | 0.000716 | 0.000827 | 0.000874 |
| -3.35 | 0.0012 | 0.000831 | 0.00106 | 0.00105 |
| -3.10 | 0.0015 | 0.00098 | 0.00135 | 0.00126 |
| -2.85 | 0.00196 | 0.00125 | 0.00177 | 0.00157 |
| -2.60 | 0.00274 | 0.00156 | 0.00247 | 0.00207 |
| -2.35 | 0.00417 | 0.00193 | 0.00386 | 0.00298 |
| -2.10 | 0.00666 | 0.00238 | 0.0065 | 0.00475 |
| -1.85 | 0.0103 | 0.00301 | 0.0106 | 0.00763 |
| -1.60 | 0.0145 | 0.00395 | 0.015 | 0.0105 |
| -1.35 | 0.0177 | 0.00538 | 0.0184 | 0.0118 |
| -1.10 | 0.0196 | 0.00763 | 0.0202 | 0.0124 |
| -0.85 | 0.0209 | 0.0117 | 0.0212 | 0.0147 |
| -0.60 | 0.0225 | 0.0204 | 0.0216 | 0.0206 |
| -0.35 | 0.0251 | 0.038 | 0.0213 | 0.0314 |
| -0.10 | 0.03 | 0.0655 | 0.0203 | 0.0458 |
| +0.15 | 0.039 | 0.0939 | 0.0193 | 0.0605 |
| +0.40 | 0.053 | 0.108 | 0.0201 | 0.0737 |
| +0.65 | 0.0701 | 0.0986 | 0.0256 | 0.0856 |
| +0.90 | 0.0866 | 0.0757 | 0.041 | 0.095 |
| +1.15 | 0.0995 | 0.0548 | 0.0698 | 0.0984 |
| +1.40 | 0.108 | 0.0438 | 0.103 | 0.094 |
| +1.65 | 0.114 | 0.0419 | 0.128 | 0.0862 |
| +1.90 | 0.115 | 0.0454 | 0.142 | 0.0804 |
| +2.15 | 0.111 | 0.0522 | 0.151 | 0.0772 |
| +2.40 | 0.104 | 0.0661 | 0.151 | 0.0762 |
| +2.65 | 0.0965 | 0.0932 | 0.141 | 0.0792 |
| +2.90 | 0.0906 | 0.128 | 0.129 | 0.0883 |
| +3.15 | 0.0865 | 0.146 | 0.118 | 0.101 |
| +3.40 | 0.0833 | 0.138 | 0.108 | 0.109 |
| +3.65 | 0.0801 | 0.115 | 0.0966 | 0.11 |
| +3.90 | 0.0765 | 0.0928 | 0.0853 | 0.103 |
| +4.15 | 0.0732 | 0.0753 | 0.0766 | 0.0949 |
| +4.40 | 0.0711 | 0.0642 | 0.0709 | 0.0864 |
| +4.65 | 0.0703 | 0.0605 | 0.0666 | 0.08 |
| +4.90 | 0.0701 | 0.0608 | 0.0628 | 0.0763 |
| +5.15 | 0.0699 | 0.0608 | 0.0596 | 0.0746 |
| +5.40 | 0.0687 | 0.0625 | 0.0568 | 0.0742 |
| +5.65 | 0.0668 | 0.0726 | 0.0544 | 0.0728 |
| +5.90 | 0.0644 | 0.0895 | 0.0523 | 0.069 |
| +6.15 | 0.062 | 0.1 | 0.0502 | 0.0642 |
| +6.40 | 0.0598 | 0.0965 | 0.0478 | 0.0595 |
| +6.65 | 0.0576 | 0.0815 | 0.0447 | 0.0552 |
| +6.90 | 0.0554 | 0.0636 | 0.0419 | 0.0514 |
| +7.15 | 0.0534 | 0.0484 | 0.0402 | 0.0485 |
| +7.40 | 0.052 | 0.0391 | 0.0396 | 0.046 |
| +7.65 | 0.051 | 0.0371 | 0.0396 | 0.0432 |
| +7.90 | 0.0501 | 0.0426 | 0.04 | 0.0406 |
| +8.15 | 0.0493 | 0.0529 | 0.0405 | 0.0402 |
| +8.40 | 0.0487 | 0.0608 | 0.0411 | 0.0424 |
| +8.65 | 0.0483 | 0.0613 | 0.0422 | 0.0458 |
| +8.90 | 0.0479 | 0.0573 | 0.0439 | 0.0483 |
| +9.15 | 0.0475 | 0.0533 | 0.0461 | 0.0487 |
| +9.40 | 0.0473 | 0.0501 | 0.0485 | 0.0477 |
| +9.65 | 0.0475 | 0.0469 | 0.0504 | 0.0466 |
| +9.90 | 0.048 | 0.0441 | 0.0512 | 0.0457 |
| +10.15 | 0.0487 | 0.0419 | 0.051 | 0.0445 |
| +10.40 | 0.0493 | 0.0393 | 0.0503 | 0.0431 |
| +10.65 | 0.0499 | 0.0362 | 0.0494 | 0.0427 |
| +10.90 | 0.0507 | 0.0345 | 0.0494 | 0.0438 |
| +11.15 | 0.0517 | 0.0353 | 0.0507 | 0.0454 |
| +11.40 | 0.0531 | 0.0391 | 0.0527 | 0.0468 |
| +11.65 | 0.0548 | 0.0443 | 0.0545 | 0.0488 |
| +11.90 | 0.0567 | 0.0463 | 0.0558 | 0.0526 |
| +12.15 | 0.0583 | 0.0427 | 0.0573 | 0.0583 |
| +12.40 | 0.0597 | 0.0362 | 0.0592 | 0.0653 |
| +12.65 | 0.0607 | 0.031 | 0.0616 | 0.0718 |
| +12.90 | 0.0614 | 0.0299 | 0.0638 | 0.0751 |
| +13.15 | 0.0622 | 0.0331 | 0.0652 | 0.0741 |
| +13.40 | 0.0631 | 0.0388 | 0.0661 | 0.071 |
| +13.65 | 0.0641 | 0.0446 | 0.0671 | 0.069 |
| +13.90 | 0.0651 | 0.0494 | 0.0686 | 0.0692 |
| +14.15 | 0.0661 | 0.0543 | 0.0706 | 0.0709 |
| +14.40 | 0.0673 | 0.0598 | 0.0731 | 0.0719 |
| +14.65 | 0.0688 | 0.066 | 0.0746 | 0.0705 |
| +14.90 | 0.07 | 0.0731 | 0.0745 | 0.068 |
| +15.15 | 0.0708 | 0.0823 | 0.074 | 0.0672 |
| +15.40 | 0.0713 | 0.0951 | 0.074 | 0.0683 |
| +15.65 | 0.0715 | 0.11 | 0.0742 | 0.0692 |
| +15.90 | 0.0713 | 0.123 | 0.0743 | 0.0684 |
| +16.15 | 0.0709 | 0.128 | 0.074 | 0.0666 |
| +16.40 | 0.0703 | 0.122 | 0.0733 | 0.0651 |
| +16.65 |  | 0.11 | 0.0723 | 0.0651 |
| +16.90 |  | 0.0963 | 0.0709 | 0.0668 |
| +17.15 |  | 0.0851 |  | 0.0682 |

#### Ca

The curves' zero, the half height of K2CaBr4's, lies at -35.30 eV on the scale with the file's constant. The cross-sections are in Mb per atom.

| Energy (eV) | K16CaPb11Br32O4 (F1) | K2CaBr4 |
| --- | --- | --- |
| -8.05 | 0 | 0 |
| -7.80 | 0 | 0 |
| -7.55 | 0 | 0 |
| -7.30 | 0.000108 | 0 |
| -7.05 | 0.000136 | 0 |
| -6.80 | 0.000166 | 0 |
| -6.55 | 0.000209 | 0 |
| -6.30 | 0.000272 | 0 |
| -6.05 | 0.000377 | 0 |
| -5.80 | 0.000552 | 0 |
| -5.55 | 0.000875 | 0.000165 |
| -5.30 | 0.00151 | 0.000226 |
| -5.05 | 0.00251 | 0.000303 |
| -4.80 | 0.00347 | 0.000373 |
| -4.55 | 0.00394 | 0.000453 |
| -4.30 | 0.00418 | 0.000538 |
| -4.05 | 0.0046 | 0.000645 |
| -3.80 | 0.00476 | 0.000786 |
| -3.55 | 0.00441 | 0.000965 |
| -3.30 | 0.00442 | 0.00118 |
| -3.05 | 0.00571 | 0.00144 |
| -2.80 | 0.00843 | 0.00175 |
| -2.55 | 0.012 | 0.00215 |
| -2.30 | 0.0154 | 0.00271 |
| -2.05 | 0.0178 | 0.00359 |
| -1.80 | 0.0193 | 0.0052 |
| -1.55 | 0.0208 | 0.00828 |
| -1.30 | 0.0228 | 0.0135 |
| -1.05 | 0.026 | 0.0207 |
| -0.80 | 0.0319 | 0.0284 |
| -0.55 | 0.0412 | 0.0368 |
| -0.30 | 0.0517 | 0.0479 |
| -0.05 | 0.0592 | 0.0613 |
| +0.20 | 0.0617 | 0.0735 |
| +0.45 | 0.0615 | 0.0814 |
| +0.70 | 0.0629 | 0.0839 |
| +0.95 | 0.068 | 0.0821 |
| +1.20 | 0.0756 | 0.0797 |
| +1.45 | 0.0825 | 0.0813 |
| +1.70 | 0.0861 | 0.0896 |
| +1.95 | 0.0867 | 0.103 |
| +2.20 | 0.086 | 0.117 |
| +2.45 | 0.0855 | 0.124 |
| +2.70 | 0.0866 | 0.123 |
| +2.95 | 0.0893 | 0.116 |
| +3.20 | 0.0912 | 0.106 |
| +3.45 | 0.0896 | 0.095 |
| +3.70 | 0.0844 | 0.0871 |
| +3.95 | 0.0776 | 0.0818 |
| +4.20 | 0.0712 | 0.0772 |
| +4.45 | 0.0664 | 0.0718 |
| +4.70 | 0.0636 | 0.0652 |
| +4.95 | 0.0622 | 0.0583 |
| +5.20 | 0.0609 | 0.0521 |
| +5.45 | 0.0592 | 0.0472 |
| +5.70 | 0.0575 | 0.0441 |
| +5.95 | 0.0562 | 0.0427 |
| +6.20 | 0.0553 | 0.0421 |
| +6.45 | 0.0546 | 0.0424 |
| +6.70 | 0.0547 | 0.0435 |
| +6.95 | 0.0557 | 0.0452 |
| +7.20 | 0.0569 | 0.048 |
| +7.45 | 0.0574 | 0.0519 |
| +7.70 | 0.0567 | 0.055 |
| +7.95 | 0.0552 | 0.0551 |
| +8.20 | 0.0533 | 0.0524 |
| +8.45 | 0.0515 | 0.0498 |
| +8.70 | 0.0497 | 0.0495 |
| +8.95 | 0.0481 | 0.0502 |
| +9.20 | 0.0471 | 0.0494 |
| +9.45 | 0.0469 | 0.0473 |
| +9.70 | 0.0472 | 0.0461 |
| +9.95 | 0.0475 | 0.0468 |
| +10.20 | 0.047 | 0.0481 |
| +10.45 | 0.0461 | 0.049 |
| +10.70 | 0.0454 | 0.0495 |
| +10.95 | 0.0446 | 0.0497 |
| +11.20 | 0.0435 | 0.0503 |
| +11.45 | 0.0427 | 0.0513 |
| +11.70 | 0.0431 | 0.0523 |
| +11.95 | 0.0447 | 0.0532 |
| +12.20 | 0.0468 | 0.0541 |
| +12.45 | 0.049 | 0.0536 |
| +12.70 | 0.0513 | 0.0521 |
| +12.95 | 0.0536 | 0.0517 |
| +13.20 | 0.0554 | 0.0529 |
| +13.45 | 0.0566 | 0.0542 |
| +13.70 | 0.0571 | 0.0545 |
| +13.95 |  | 0.0548 |

#### Br

The curves' zero, the half height of KBr's, lies at 298.52 eV on the scale with the file's constant. The cross-sections are in Mb per atom.

| Energy (eV) | K16CaPb11Br32O4 (F1) | KBr | Pb9Br10O4 | KPb2Br5 | K2CaBr4 |
| --- | --- | --- | --- | --- | --- |
| -5.90 | 0.000108 | 0 | 0.000258 | 0.000189 | 0.0000342 |
| -5.65 | 0.000129 | 0 | 0.000304 | 0.000216 | 0.0000465 |
| -5.40 | 0.000155 | 0.0000467 | 0.000364 | 0.00025 | 0.0000628 |
| -5.15 | 0.000188 | 0.0000826 | 0.000439 | 0.000297 | 0.0000866 |
| -4.90 | 0.00023 | 0.000112 | 0.000536 | 0.000357 | 0.000108 |
| -4.65 | 0.000284 | 0.000138 | 0.000672 | 0.000435 | 0.000135 |
| -4.40 | 0.000355 | 0.000168 | 0.000876 | 0.000543 | 0.000166 |
| -4.15 | 0.000449 | 0.000199 | 0.00121 | 0.000699 | 0.000202 |
| -3.90 | 0.00058 | 0.000232 | 0.00185 | 0.00093 | 0.000244 |
| -3.65 | 0.000784 | 0.00027 | 0.0033 | 0.00132 | 0.00029 |
| -3.40 | 0.00116 | 0.00031 | 0.00658 | 0.00209 | 0.000342 |
| -3.15 | 0.00197 | 0.000357 | 0.0121 | 0.00376 | 0.000409 |
| -2.90 | 0.0036 | 0.000417 | 0.0176 | 0.00707 | 0.000494 |
| -2.65 | 0.00613 | 0.000497 | 0.0198 | 0.0122 | 0.000604 |
| -2.40 | 0.0088 | 0.000601 | 0.0192 | 0.0182 | 0.000749 |
| -2.15 | 0.0109 | 0.000739 | 0.0182 | 0.023 | 0.000952 |
| -1.90 | 0.0124 | 0.000931 | 0.0174 | 0.0246 | 0.00127 |
| -1.65 | 0.0131 | 0.00122 | 0.0166 | 0.0226 | 0.00187 |
| -1.40 | 0.0127 | 0.00166 | 0.016 | 0.0189 | 0.0031 |
| -1.15 | 0.0115 | 0.00232 | 0.0155 | 0.015 | 0.00552 |
| -0.90 | 0.0104 | 0.00341 | 0.015 | 0.0117 | 0.00912 |
| -0.65 | 0.0102 | 0.00562 | 0.0142 | 0.00901 | 0.0128 |
| -0.40 | 0.0107 | 0.00995 | 0.0132 | 0.007 | 0.0155 |
| -0.15 | 0.0119 | 0.0165 | 0.0124 | 0.00569 | 0.0175 |
| +0.10 | 0.0138 | 0.0246 | 0.0118 | 0.00535 | 0.0198 |
| +0.35 | 0.0161 | 0.0333 | 0.0113 | 0.00634 | 0.0228 |
| +0.60 | 0.0188 | 0.0392 | 0.0102 | 0.00853 | 0.0256 |
| +0.85 | 0.0216 | 0.0388 | 0.00853 | 0.0112 | 0.0274 |
| +1.10 | 0.0243 | 0.034 | 0.00723 | 0.0139 | 0.0284 |
| +1.35 | 0.0263 | 0.029 | 0.0064 | 0.0168 | 0.0294 |
| +1.60 | 0.027 | 0.0252 | 0.00573 | 0.0192 | 0.0298 |
| +1.85 | 0.0264 | 0.0219 | 0.00561 | 0.0205 | 0.0293 |
| +2.10 | 0.0253 | 0.0187 | 0.00693 | 0.021 | 0.0281 |
| +2.35 | 0.0243 | 0.0161 | 0.00963 | 0.0215 | 0.0272 |
| +2.60 | 0.0236 | 0.0154 | 0.0124 | 0.022 | 0.0278 |
| +2.85 | 0.0228 | 0.0174 | 0.0141 | 0.0218 | 0.0295 |
| +3.10 | 0.0221 | 0.0212 | 0.0152 | 0.0211 | 0.0307 |
| +3.35 | 0.0212 | 0.0248 | 0.016 | 0.0201 | 0.0305 |
| +3.60 | 0.0203 | 0.0267 | 0.0167 | 0.0191 | 0.0291 |
| +3.85 | 0.0193 | 0.0267 | 0.0171 | 0.0179 | 0.0271 |
| +4.10 | 0.0183 | 0.0248 | 0.0174 | 0.0166 | 0.0249 |
| +4.35 | 0.0173 | 0.0219 | 0.018 | 0.0156 | 0.0225 |
| +4.60 | 0.0163 | 0.0204 | 0.0187 | 0.0146 | 0.0203 |
| +4.85 | 0.0153 | 0.0222 | 0.0196 | 0.0138 | 0.0187 |
| +5.10 | 0.0146 | 0.027 | 0.0203 | 0.0132 | 0.0173 |
| +5.35 | 0.014 | 0.0317 | 0.0206 | 0.0129 | 0.0164 |
| +5.60 | 0.0136 | 0.0317 | 0.0208 | 0.0128 | 0.0159 |
| +5.85 | 0.0134 | 0.0261 | 0.0208 | 0.013 | 0.0154 |
| +6.10 | 0.0134 | 0.019 | 0.0206 | 0.0134 | 0.0146 |
| +6.35 | 0.0135 | 0.0145 | 0.0201 | 0.0141 | 0.0134 |
| +6.60 | 0.0138 | 0.0124 | 0.0197 | 0.015 | 0.0121 |
| +6.85 | 0.014 | 0.011 | 0.0193 | 0.016 | 0.0111 |
| +7.10 | 0.0141 | 0.00919 | 0.0188 | 0.0167 | 0.0104 |
| +7.35 | 0.0142 | 0.00706 | 0.0179 | 0.0172 | 0.0102 |
| +7.60 | 0.0142 | 0.00535 | 0.0169 | 0.0173 | 0.0102 |
| +7.85 | 0.0142 | 0.00455 | 0.016 | 0.0171 | 0.0102 |
| +8.10 | 0.0143 | 0.0047 | 0.0156 | 0.0166 | 0.0101 |
| +8.35 | 0.0145 | 0.00593 | 0.0156 | 0.016 | 0.0101 |
| +8.60 | 0.0147 | 0.00864 | 0.0159 | 0.0157 | 0.0103 |
| +8.85 | 0.0148 | 0.0127 | 0.0161 | 0.0157 | 0.011 |
| +9.10 | 0.0149 | 0.017 | 0.0163 | 0.0159 | 0.0116 |
| +9.35 | 0.0149 | 0.0199 | 0.0166 | 0.016 | 0.0121 |
| +9.60 | 0.015 | 0.0209 | 0.017 | 0.0162 | 0.0123 |
| +9.85 | 0.0151 | 0.0207 | 0.0172 | 0.0163 | 0.0124 |
| +10.10 | 0.0154 | 0.0195 | 0.0174 | 0.0163 | 0.0125 |
| +10.35 | 0.0158 | 0.0179 | 0.0179 | 0.0163 | 0.0128 |
| +10.60 | 0.0162 | 0.0159 | 0.0187 | 0.0165 | 0.0133 |
| +10.85 | 0.0167 | 0.0141 | 0.0194 | 0.0169 | 0.0142 |
| +11.10 | 0.0172 | 0.0133 | 0.0198 | 0.0172 | 0.0154 |
| +11.35 | 0.0176 | 0.0138 | 0.0201 | 0.0177 | 0.0165 |
| +11.60 | 0.0179 | 0.0154 | 0.0207 | 0.0184 | 0.017 |
| +11.85 | 0.0184 | 0.0171 | 0.0212 | 0.019 | 0.0175 |
| +12.10 | 0.0189 | 0.0181 | 0.0212 | 0.0194 | 0.0187 |
| +12.35 | 0.0194 | 0.0182 | 0.0209 | 0.0197 | 0.0204 |
| +12.60 | 0.0199 | 0.0182 | 0.0205 | 0.02 | 0.0224 |
| +12.85 | 0.0205 | 0.0192 | 0.0204 | 0.0203 | 0.0244 |
| +13.10 | 0.0211 | 0.0209 | 0.0205 | 0.0206 | 0.026 |
| +13.35 | 0.0217 | 0.0221 | 0.0206 | 0.0209 | 0.0263 |
| +13.60 | 0.0221 | 0.0221 | 0.0204 | 0.0214 | 0.0259 |
| +13.85 | 0.0223 | 0.0216 | 0.0201 | 0.022 | 0.0255 |
| +14.10 | 0.0224 | 0.0215 | 0.0196 | 0.0224 | 0.0255 |
| +14.35 | 0.0225 | 0.0216 | 0.0194 | 0.0227 | 0.0254 |
| +14.60 | 0.0226 | 0.0215 | 0.0193 | 0.0228 | 0.0248 |
| +14.85 | 0.0228 | 0.0211 | 0.0195 | 0.0228 | 0.0239 |
| +15.10 | 0.0229 | 0.021 | 0.0202 | 0.0227 | 0.0233 |
| +15.35 | 0.023 | 0.0213 | 0.0209 | 0.0227 | 0.0231 |
| +15.60 | 0.0229 | 0.021 | 0.0213 | 0.0225 | 0.0229 |
| +15.85 | 0.0227 | 0.0199 | 0.0211 | 0.0222 | 0.0226 |
| +16.10 |  | 0.0184 |  | 0.0218 | 0.0222 |
| +16.35 |  | 0.0171 |  |  | 0.0217 |
| +16.60 |  | 0.0162 |  |  | 0.021 |
| +16.85 |  | 0.0158 |  |  | 0.0203 |
| +17.10 |  | 0.0157 |  |  | 0.02 |
| +17.35 |  | 0.0159 |  |  | 0.0197 |
| +17.60 |  |  |  |  | 0.0194 |

| Element | Phase | Reference | Up to five most prominent maxima, in eV (height in Mb) | Misfit to the reference (%) | Shift that aligns them (eV) |
| --- | --- | --- | --- | --- | --- |
| O | K16CaPb11Br32O4 (F1) | Pb9Br10O4 | +0.6 (1.66), +3.9 (0.485) | 18.5 | shapes differ |
| O | Pb9Br10O4 | Pb9Br10O4 | +1.1 (1.72), +6.5 (0.485) | the reference |  |
| K | K16CaPb11Br32O4 (F1) | KBr | +1.8 (0.115) | 37.5 | shapes differ |
| K | KBr | KBr | +0.4 (0.108), +3.2 (0.147), +6.2 (0.101), +8.5 (0.0619), +16.1 (0.128) | the reference |  |
| K | KPb2Br5 | KBr | +2.2 (0.152) | 40.6 | shapes differ |
| K | K2CaBr4 | KBr | +1.1 (0.0984), +3.5 (0.11), +9.0 (0.0487), +12.9 (0.0752) | 30.2 | shapes differ |
| Ca | K16CaPb11Br32O4 (F1) | K2CaBr4 | +3.2 (0.0912), +7.4 (0.0574) | 18.8 | shapes differ |
| Ca | K2CaBr4 | K2CaBr4 | +0.7 (0.0839), +2.5 (0.125), +7.8 (0.0555) | the reference |  |
| Br | K16CaPb11Br32O4 (F1) | KBr | -1.6 (0.0131), +1.6 (0.027) | 37.8 | shapes differ |
| Br | KBr | KBr | +0.7 (0.0399), +3.7 (0.027), +5.5 (0.0325), +9.6 (0.021), +13.4 (0.0222) | the reference |  |
| Br | Pb9Br10O4 | KBr | -2.6 (0.0198), +5.7 (0.0208), +12.0 (0.0213) | 45.9 | shapes differ |
| Br | KPb2Br5 | KBr | -1.9 (0.0246), +2.6 (0.022), +7.6 (0.0173), +14.7 (0.0228) | 30.6 | shapes differ |
| Br | K2CaBr4 | KBr | +1.6 (0.0298), +3.2 (0.0308), +13.3 (0.0264) | 32.3 | shapes differ |

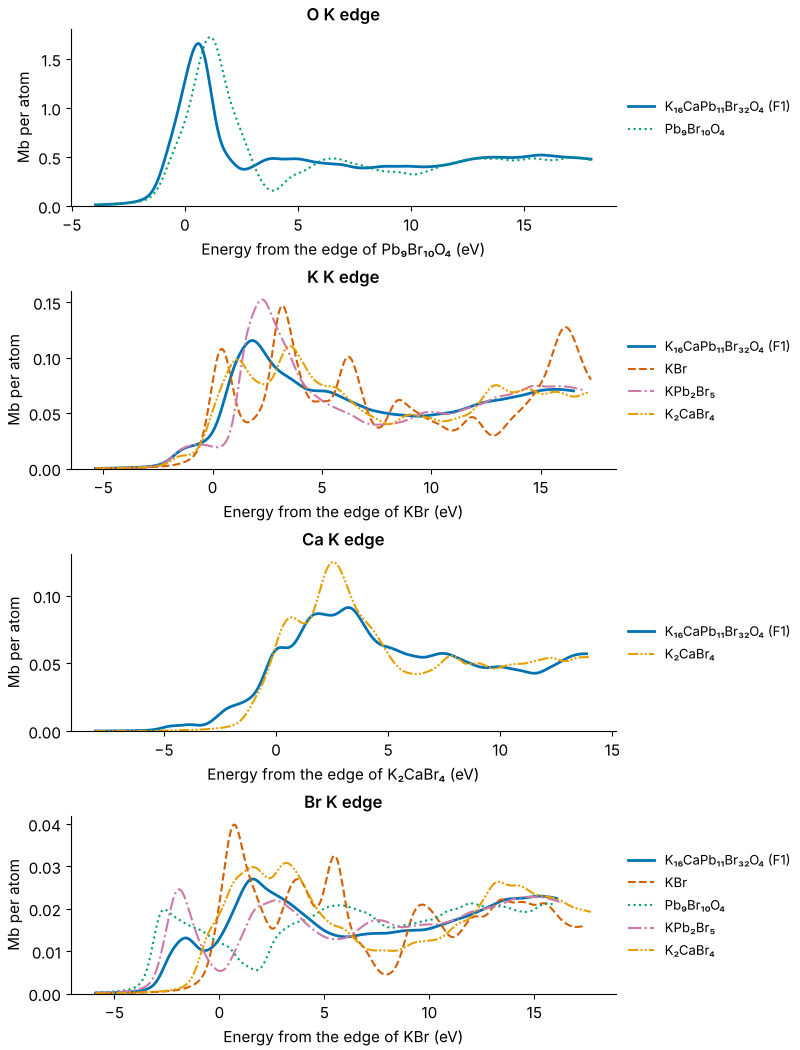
The K edges of a powder of K16CaPb11Br32O4 (F1) and of its competing phases, with a whole core hole, in r²SCAN. Lines are broadened by a Gaussian of 0.7 eV and a Lorentzian of 0.4 eV. The hole's lifetime isn't included, and would blur a heavy element's edge much more.

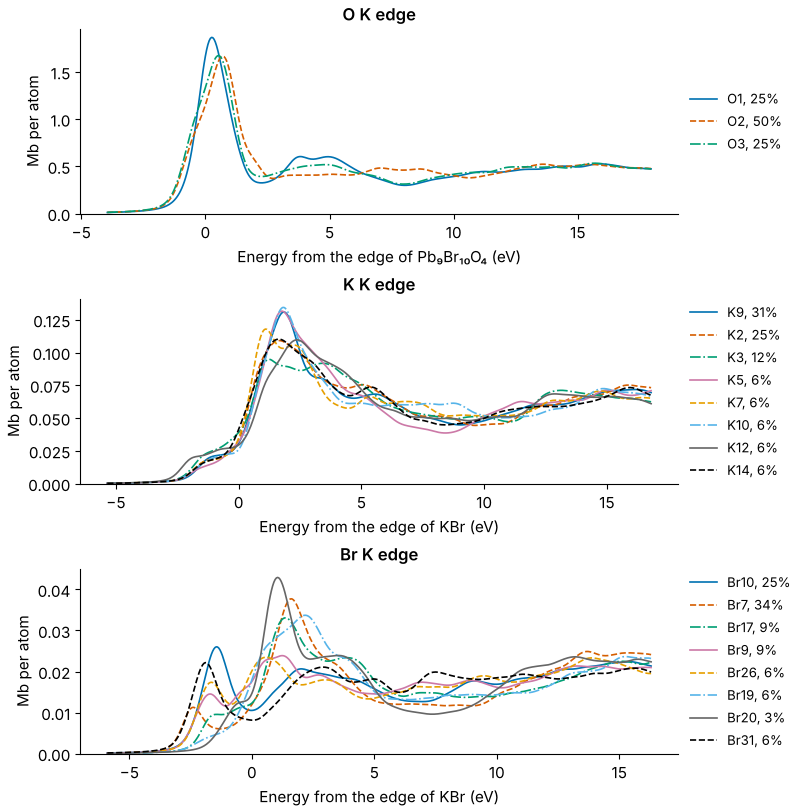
The K edges of single sites of K16CaPb11Br32O4 (F1-1), each with the share of the element's atoms that it stands for.

### Wall times

Each is the whole time from the start to the converged result. Like runs can differ several times over from one machine to another.

```
VASP, r²SCAN, ground state, a hole in O1's 1s and its K edge, K16CaPb11Br32O4 (F1-1), 64 atoms, 450 eV, 2×2×1 k-points, then 1380 bands on 3×3×2: 19.6 min on 60 virtual CPU cores (AMD EPYC)
VASP, r²SCAN, ground state, a hole in O2's 1s and its K edge, K16CaPb11Br32O4 (F1-1), 64 atoms, 450 eV, 2×2×1 k-points, then 1380 bands on 3×3×2: 18.6 min on 60 virtual CPU cores (AMD EPYC)
VASP, r²SCAN, ground state, a hole in O3's 1s and its K edge, K16CaPb11Br32O4 (F1-1), 64 atoms, 450 eV, 2×2×1 k-points, then 1380 bands on 3×3×2: 40.0 min on 60 virtual CPU cores (AMD EPYC)
VASP, r²SCAN, ground state, a hole in K2's 1s and its K edge, K16CaPb11Br32O4 (F1-1), 64 atoms, 450 eV, 2×2×1 k-points, then 1380 bands on 3×3×2: 16.6 min on 60 virtual CPU cores (AMD EPYC)
VASP, r²SCAN, ground state, a hole in K3's 1s and its K edge, K16CaPb11Br32O4 (F1-1), 64 atoms, 450 eV, 2×2×1 k-points, then 1380 bands on 3×3×2: 39.0 min on 60 virtual CPU cores (AMD EPYC)
VASP, r²SCAN, ground state, a hole in K5's 1s and its K edge, K16CaPb11Br32O4 (F1-1), 64 atoms, 450 eV, 2×2×1 k-points, then 1380 bands on 3×3×2: 25.6 min on 60 virtual CPU cores (AMD EPYC)
VASP, r²SCAN, ground state, a hole in K7's 1s and its K edge, K16CaPb11Br32O4 (F1-1), 64 atoms, 450 eV, 2×2×1 k-points, then 1380 bands on 3×3×2: 21.4 min on 60 virtual CPU cores (AMD EPYC)
VASP, r²SCAN, ground state, a hole in K9's 1s and its K edge, K16CaPb11Br32O4 (F1-1), 64 atoms, 450 eV, 2×2×1 k-points, then 1380 bands on 3×3×2: 22.2 min on 60 virtual CPU cores (AMD EPYC)
VASP, r²SCAN, ground state, a hole in K10's 1s and its K edge, K16CaPb11Br32O4 (F1-1), 64 atoms, 450 eV, 2×2×1 k-points, then 1380 bands on 3×3×2: 22.9 min on 60 virtual CPU cores (AMD EPYC)
VASP, r²SCAN, ground state, a hole in K12's 1s and its K edge, K16CaPb11Br32O4 (F1-1), 64 atoms, 450 eV, 2×2×1 k-points, then 1380 bands on 3×3×2: 23.4 min on 60 virtual CPU cores (AMD EPYC)
VASP, r²SCAN, ground state, a hole in K14's 1s and its K edge, K16CaPb11Br32O4 (F1-1), 64 atoms, 450 eV, 2×2×1 k-points, then 1380 bands on 3×3×2: 42.4 min on 60 virtual CPU cores (AMD EPYC)
VASP, r²SCAN, ground state, a hole in Ca1's 1s and its K edge, K16CaPb11Br32O4 (F1-1), 64 atoms, 450 eV, 2×2×1 k-points, then 1380 bands on 3×3×2: 38.5 min on 60 virtual CPU cores (AMD EPYC)
VASP, r²SCAN, ground state, a hole in Br7's 1s and its K edge, K16CaPb11Br32O4 (F1-1), 64 atoms, 450 eV, 2×2×1 k-points, then 1380 bands on 3×3×2: 21.1 min on 60 virtual CPU cores (AMD EPYC)
VASP, r²SCAN, ground state, a hole in Br9's 1s and its K edge, K16CaPb11Br32O4 (F1-1), 64 atoms, 450 eV, 2×2×1 k-points, then 1380 bands on 3×3×2: 21.1 min on 60 virtual CPU cores (AMD EPYC)
VASP, r²SCAN, ground state, a hole in Br10's 1s and its K edge, K16CaPb11Br32O4 (F1-1), 64 atoms, 450 eV, 2×2×1 k-points, then 1380 bands on 3×3×2: 19.2 min on 60 virtual CPU cores (AMD EPYC)
VASP, r²SCAN, ground state, a hole in Br17's 1s and its K edge, K16CaPb11Br32O4 (F1-1), 64 atoms, 450 eV, 2×2×1 k-points, then 1380 bands on 3×3×2: 20.2 min on 60 virtual CPU cores (AMD EPYC)
VASP, r²SCAN, ground state, a hole in Br19's 1s and its K edge, K16CaPb11Br32O4 (F1-1), 64 atoms, 450 eV, 2×2×1 k-points, then 1380 bands on 3×3×2: 19.4 min on 60 virtual CPU cores (AMD EPYC)
VASP, r²SCAN, ground state, a hole in Br20's 1s and its K edge, K16CaPb11Br32O4 (F1-1), 64 atoms, 450 eV, 2×2×1 k-points, then 1380 bands on 3×3×2: 23.8 min on 60 virtual CPU cores (AMD EPYC)
VASP, r²SCAN, ground state, a hole in Br26's 1s and its K edge, K16CaPb11Br32O4 (F1-1), 64 atoms, 450 eV, 2×2×1 k-points, then 1380 bands on 3×3×2: 19.6 min on 60 virtual CPU cores (AMD EPYC)
VASP, r²SCAN, ground state, a hole in Br31's 1s and its K edge, K16CaPb11Br32O4 (F1-1), 64 atoms, 450 eV, 2×2×1 k-points, then 1380 bands on 3×3×2: 16.5 min on 60 virtual CPU cores (AMD EPYC)
VASP, r²SCAN, ground state, a hole in O4's 1s and its K edge, K16CaPb11Br32O4 (F1-40), 64 atoms, 450 eV, 2×2×1 k-points, then 1380 bands on 3×3×2: 17.6 min on 60 virtual CPU cores (AMD EPYC)
VASP, r²SCAN, ground state, a hole in K1's 1s and its K edge, K16CaPb11Br32O4 (F1-40), 64 atoms, 450 eV, 2×2×1 k-points, then 1380 bands on 3×3×2: 21.6 min on 60 virtual CPU cores (AMD EPYC)
VASP, r²SCAN, ground state, a hole in K2's 1s and its K edge, K16CaPb11Br32O4 (F1-40), 64 atoms, 450 eV, 2×2×1 k-points, then 1380 bands on 3×3×2: 21.2 min on 60 virtual CPU cores (AMD EPYC)
VASP, r²SCAN, ground state, a hole in K4's 1s and its K edge, K16CaPb11Br32O4 (F1-40), 64 atoms, 450 eV, 2×2×1 k-points, then 1380 bands on 3×3×2: 20.8 min on 60 virtual CPU cores (AMD EPYC)
VASP, r²SCAN, ground state, a hole in K7's 1s and its K edge, K16CaPb11Br32O4 (F1-40), 64 atoms, 450 eV, 2×2×1 k-points, then 1380 bands on 3×3×2: 19.2 min on 60 virtual CPU cores (AMD EPYC)
VASP, r²SCAN, ground state, a hole in K8's 1s and its K edge, K16CaPb11Br32O4 (F1-40), 64 atoms, 450 eV, 2×2×1 k-points, then 1380 bands on 3×3×2: 29.9 min on 60 virtual CPU cores (AMD EPYC)
VASP, r²SCAN, ground state, a hole in K9's 1s and its K edge, K16CaPb11Br32O4 (F1-40), 64 atoms, 450 eV, 2×2×1 k-points, then 1380 bands on 3×3×2: 20.4 min on 60 virtual CPU cores (AMD EPYC)
VASP, r²SCAN, ground state, a hole in K14's 1s and its K edge, K16CaPb11Br32O4 (F1-40), 64 atoms, 450 eV, 2×2×1 k-points, then 1380 bands on 3×3×2: 24.5 min on 60 virtual CPU cores (AMD EPYC)
VASP, r²SCAN, ground state, a hole in K15's 1s and its K edge, K16CaPb11Br32O4 (F1-40), 64 atoms, 450 eV, 2×2×1 k-points, then 1380 bands on 3×3×2: 22.7 min on 60 virtual CPU cores (AMD EPYC)
VASP, r²SCAN, ground state, a hole in Ca1's 1s and its K edge, K16CaPb11Br32O4 (F1-40), 64 atoms, 450 eV, 2×2×1 k-points, then 1380 bands on 3×3×2: 15.9 min on 60 virtual CPU cores (AMD EPYC)
VASP, r²SCAN, ground state, a hole in Br1's 1s and its K edge, K16CaPb11Br32O4 (F1-40), 64 atoms, 450 eV, 2×2×1 k-points, then 1380 bands on 3×3×2: 27.2 min on 60 virtual CPU cores (AMD EPYC)
VASP, r²SCAN, ground state, a hole in Br8's 1s and its K edge, K16CaPb11Br32O4 (F1-40), 64 atoms, 450 eV, 2×2×1 k-points, then 1380 bands on 3×3×2: 42.4 min on 60 virtual CPU cores (AMD EPYC)
VASP, r²SCAN, ground state, a hole in Br9's 1s and its K edge, K16CaPb11Br32O4 (F1-40), 64 atoms, 450 eV, 2×2×1 k-points, then 1380 bands on 3×3×2: 23.4 min on 60 virtual CPU cores (AMD EPYC)
VASP, r²SCAN, ground state, a hole in Br17's 1s and its K edge, K16CaPb11Br32O4 (F1-40), 64 atoms, 450 eV, 2×2×1 k-points, then 1380 bands on 3×3×2: 20.3 min on 60 virtual CPU cores (AMD EPYC)
VASP, r²SCAN, ground state, a hole in Br18's 1s and its K edge, K16CaPb11Br32O4 (F1-40), 64 atoms, 450 eV, 2×2×1 k-points, then 1380 bands on 3×3×2: 21.7 min on 60 virtual CPU cores (AMD EPYC)
VASP, r²SCAN, ground state, a hole in Br19's 1s and its K edge, K16CaPb11Br32O4 (F1-40), 64 atoms, 450 eV, 2×2×1 k-points, then 1380 bands on 3×3×2: 16.0 min on 60 virtual CPU cores (AMD EPYC)
VASP, r²SCAN, ground state, a hole in Br21's 1s and its K edge, K16CaPb11Br32O4 (F1-40), 64 atoms, 450 eV, 2×2×1 k-points, then 1380 bands on 3×3×2: 21.1 min on 60 virtual CPU cores (AMD EPYC)
VASP, r²SCAN, ground state, a hole in Br32's 1s and its K edge, K16CaPb11Br32O4 (F1-40), 64 atoms, 450 eV, 2×2×1 k-points, then 1380 bands on 3×3×2: 28.9 min on 60 virtual CPU cores (AMD EPYC)
VASP, r²SCAN, ground state, a hole in K1's 1s and its K edge, KBr, 26 atoms, 450 eV, 2×2×2 k-points, then 608 bands on 3×3×3: 5.6 min on 16 virtual CPU cores (Intel(R) Xeon(R) Processor @ 2.80GHz)
VASP, r²SCAN, ground state, a hole in Br1's 1s and its K edge, KBr, 26 atoms, 450 eV, 2×2×2 k-points, then 608 bands on 3×3×3: 5.6 min on 16 virtual CPU cores (Intel(R) Xeon(R) Processor)
VASP, r²SCAN, ground state, a hole in O1's 1s and its K edge, Pb9Br10O4, 92 atoms, 450 eV, 2×2×2 k-points, then 1680 bands on 2×2×2: 35.7 min on 60 virtual CPU cores (AMD EPYC)
VASP, r²SCAN, ground state, a hole in Br1's 1s and its K edge, Pb9Br10O4, 92 atoms, 450 eV, 2×2×2 k-points, then 1680 bands on 2×2×2: 18.2 min on 60 virtual CPU cores (AMD EPYC)
VASP, r²SCAN, ground state, a hole in Br2's 1s and its K edge, Pb9Br10O4, 92 atoms, 450 eV, 2×2×2 k-points, then 1680 bands on 2×2×2: 82.9 min on 60 virtual CPU cores (AMD EPYC)
VASP, r²SCAN, ground state, a hole in Br3's 1s and its K edge, Pb9Br10O4, 92 atoms, 450 eV, 2×2×2 k-points, then 1680 bands on 2×2×2: 15.9 min on 60 virtual CPU cores (AMD EPYC)
VASP, r²SCAN, ground state, a hole in K1's 1s and its K edge, KPb2Br5, 64 atoms, 450 eV, 2×2×2 k-points, then 1320 bands on 3×3×2: 42.5 min on 60 virtual CPU cores (AMD EPYC)
VASP, r²SCAN, ground state, a hole in Br1's 1s and its K edge, KPb2Br5, 64 atoms, 450 eV, 2×2×2 k-points, then 1320 bands on 3×3×2: 22.9 min on 60 virtual CPU cores (AMD EPYC)
VASP, r²SCAN, ground state, a hole in Br2's 1s and its K edge, KPb2Br5, 64 atoms, 450 eV, 2×2×2 k-points, then 1320 bands on 3×3×2: 20.8 min on 60 virtual CPU cores (AMD EPYC)
VASP, r²SCAN, ground state, a hole in Br4's 1s and its K edge, KPb2Br5, 64 atoms, 450 eV, 2×2×2 k-points, then 1320 bands on 3×3×2: 48.7 min on 60 virtual CPU cores (AMD EPYC)
VASP, r²SCAN, ground state, a hole in Br5's 1s and its K edge, KPb2Br5, 64 atoms, 450 eV, 2×2×2 k-points, then 1320 bands on 3×3×2: 25.5 min on 60 virtual CPU cores (AMD EPYC)
VASP, r²SCAN, ground state, a hole in K1's 1s and its K edge, K2CaBr4, 56 atoms, 450 eV, 2×2×2 k-points, then 1264 bands on 2×2×2: 46.3 min on 16 virtual CPU cores (AMD EPYC)
VASP, r²SCAN, ground state, a hole in Ca1's 1s and its K edge, K2CaBr4, 56 atoms, 450 eV, 2×2×2 k-points, then 1264 bands on 2×2×2: 51.7 min on 16 virtual CPU cores (AMD EPYC)
VASP, r²SCAN, ground state, a hole in Br1's 1s and its K edge, K2CaBr4, 56 atoms, 450 eV, 2×2×2 k-points, then 1264 bands on 2×2×2: 41.2 min on 16 virtual CPU cores (AMD EPYC)
VASP, r²SCAN, ground state, a hole in Br2's 1s and its K edge, K2CaBr4, 56 atoms, 450 eV, 2×2×2 k-points, then 1264 bands on 2×2×2: 76.4 min on 16 virtual CPU cores (Intel(R) Xeon(R) Processor @ 2.80GHz)
```

## Surface energies, cleavage and equilibrium shape of K₁₆CaPb₁₁Br₃₂O₄, polymorph F1

### Set-up

The slabs are cut from F1-1, the ordering of polymorph F1 that stands for the most weight at 300 K, 77%. Miller indices refer to the conventional P1 cell with a = 11.716, b = 12.006 and c = 17.185 Å, α = 99.7°, β = 100.9° and γ = 115.5°.

A face's energy γ is what it costs to make a unit of its area, found from a slab with two faces: γ = (E_slab − N e_crystal)/2A, where the slab has N atoms and A is the area of one side. It sets which faces a crystal shows, where it cleaves, and how much small particles or thin films pay for their surface.

The many faces and cuts are ranked first in PET-MAD, an open machine-learned potential trained on r²SCAN, with the D3 dispersion correction added. The faces tried are the lattice's densest planes and those whose planes of atoms lie furthest apart. Each is cut between every two planes of atoms, through a plane whose atoms can be shared between the two sides, and along the path that breaks the weakest bonds, which needn't be flat. Every slab has the crystal's own composition. The lowest cuts are relaxed with their middle held, first in their own symmetry and then after a random shake of 0.1 Å.

### The ranking in PET-MAD

| Face | Spacing of lattice planes (Å) | Widest empty space between planes of atoms (Å) | Faces of its kind, with their opposites |
| --- | --- | --- | --- |
| (001) | 16.18 | 1.09 | 2 |
| (010) | 10.39 | 1.05 | 2 |
| (0 1 −1) | 10.15 | 0.52 | 2 |
| (100) | 10.11 | 1.07 | 2 |
| (1 −1 0) | 10.03 | 0.88 | 2 |
| (1 0 −1) | 10.00 | 0.59 | 2 |
| (−1 1 1) | 8.60 | 0.64 | 2 |
| (1 −1 1) | 8.45 | 0.53 | 2 |
| (011) | 7.80 | 0.36 | 2 |
| (101) | 7.62 | 0.51 | 2 |
| (012) | 5.66 | 1.00 | 2 |
| (1 0 −2) | 7.49 | 0.88 | 2 |

For the cuts that were relaxed the program returned the following, with energies in J/m². Each relaxation has at most 90 steps, and a shake is kept only if it gains over 0.02 J/m² and 4%. A result is rejected if an atom moves over 3 Å, atoms come too close, the slab swells by 2.4 Å or its surface energy falls below −0.03 J/m², which may also drop a real reconstruction. Broken bonds are counted for one surface cell, whose area is given. A bond's cutoff is put in the widest gap among that pair's distances in the crystal, between 1.15 and 1.4 times the shortest, which gives 3.69 Å for Ca–Br, 3.78 Å for Pb–Br, 2.83 Å for Ca–O, 4.21 Å for K–Br, 3.54 Å for K–O and 2.77 Å for Pb–O.

| Face | Atoms | Area (Å²) | Like sides | Broken bonds | Largest move (Å) | As cut | Relaxed | Shaken |
| --- | --- | --- | --- | --- | --- | --- | --- | --- |
| (001) | 64 | 127.0 | no | 5 Pb–Br, 14 K–Br | 1.33 | 0.340 | 0.263 | 0.263 |
| (001) | 64 | 127.0 | no | 7 Pb–Br, 13 K–Br | 1.33 | 0.360 | 0.265 | 0.265 |
| (011) | 128 | 263.5 | no | 27 K–Br, 11 Pb–Br | 1.39 | 0.357 | 0.265 | 0.265 |
| (1 −1 1) | 128 | 243.2 | no | 34 K–Br, 8 Pb–Br | 1.78 | 0.361 | 0.266 | 0.266 |
| (1 −1 1) | 128 | 243.2 | no | 19 K–Br, 11 Pb–Br, 1 K–O | 1.72 | 0.365 | 0.266 | 0.266 |
| (012) | 128 | 363.3 | no | 32 K–Br, 15 Pb–Br, 1 Ca–Br | 1.61 | 0.375 | 0.272 | 0.272 |
| (012) | 128 | 363.3 | no | 15 Pb–Br, 31 K–Br, 1 Ca–Br | 1.61 | 0.383 | 0.273 | 0.273 |
| (1 −1 1) | 128 | 243.2 | no | 25 K–Br, 7 Pb–Br, 1 Pb–O, 2 Ca–Br | 1.39 | 0.356 | 0.275 | 0.275 |
| (1 0 −1) | 64 | 205.5 | no | 17 K–Br, 8 Pb–Br | 0.84 | 0.343 | 0.276 | 0.276 |
| (001) | 128 | 254.0 | no | 10 Pb–Br, 28 K–Br | 2.17 | 0.395 | 0.276 | 0.276 |
| (011) | 128 | 263.5 | no | 14 Pb–Br, 21 K–Br | 2.97 | 0.449 | 0.278 | 0.278 |
| (011) | 128 | 263.5 | no | 29 K–Br, 11 Pb–Br | 1.24 | 0.365 | 0.279 | 0.279 |
| (−1 1 1) | 128 | 239.0 | no | 27 K–Br, 8 Pb–Br | 2.39 | 0.407 | 0.280 | 0.280 |
| (001) | 64 | 127.0 | no | 5 Pb–Br, 13 K–Br | 1.41 | 0.393 | 0.282 | 0.282 |
| (012) | 128 | 363.3 | no | 33 K–Br, 14 Pb–Br, 1 Ca–Br | 1.72 | 0.371 | 0.284 | 0.284 |
| (1 0 −1) | 64 | 205.5 | no | 15 K–Br, 10 Pb–Br | 0.82 | 0.391 | 0.285 | 0.285 |
| (1 0 −1) | 128 | 411.1 | no | 33 K–Br, 20 Pb–Br | 2.22 | 0.404 | 0.286 | 0.286 |
| (010) | 64 | 197.7 | no | 5 Pb–Br, 21 K–Br | 1.03 | 0.374 | 0.291 | 0.291 |
| (1 0 −2) | 128 | 274.6 | no | 32 K–Br, 10 Pb–Br | 1.56 | 0.453 | 0.291 | 0.291 |
| (1 −1 0) | 64 | 205.0 | no | 28 K–Br, 5 Pb–Br | 1.22 | 0.405 | 0.292 | 0.292 |
| (−1 1 1) | 128 | 239.0 | no | 23 K–Br, 10 Pb–Br | 2.79 | 0.429 | 0.292 | rejected |
| (010) | 64 | 197.7 | no | 5 Pb–Br, 23 K–Br | 1.12 | 0.359 | 0.292 | 0.292 |
| (100) | 128 | 406.7 | no | 56 K–Br, 6 Pb–Br | 1.17 | 0.427 | 0.292 | 0.292 |
| (100) | 64 | 203.4 | no | 28 K–Br, 3 Pb–Br | 1.17 | 0.427 | 0.292 | 0.292 |
| (1 0 −1) | 64 | 205.5 | no | 18 K–Br, 10 Pb–Br | 2.05 | 0.418 | 0.292 | 0.292 |
| (1 −1 1) | 128 | 243.2 | no | 21 K–Br, 13 Pb–Br | 1.55 | 0.401 | 0.293 | 0.293 |
| (010) | 64 | 197.7 | no | 19 K–Br, 5 Pb–Br | 1.70 | 0.383 | 0.293 | 0.293 |
| (1 −1 0) | 64 | 205.0 | no | 26 K–Br, 4 Pb–Br | 1.61 | 0.386 | 0.295 | 0.295 |
| (010) | 128 | 395.4 | no | 40 K–Br, 10 Pb–Br | 1.73 | 0.404 | 0.295 | 0.295 |
| (010) | 64 | 197.7 | no | 9 Pb–Br, 17 K–Br | 0.61 | 0.395 | 0.296 | 0.296 |
| (−1 1 1) | 128 | 239.0 | no | 30 K–Br, 8 Pb–Br | 1.72 | 0.419 | 0.296 | 0.296 |
| (010) | 64 | 197.7 | no | 21 K–Br, 5 Pb–Br | 1.55 | 0.430 | 0.298 | 0.298 |
| (101) | 128 | 269.7 | no | 12 Pb–Br, 29 K–Br, 1 K–O | 2.52 | 0.476 | 0.302 | 0.302 |
| (100) | 64 | 203.4 | no | 32 K–Br, 2 Pb–Br | 1.18 | 0.399 | 0.304 | 0.304 |
| (1 0 −2) | 128 | 274.6 | no | 14 Pb–Br, 22 K–Br, 2 Ca–Br | 2.20 | 0.461 | 0.305 | 0.305 |
| (1 0 −2) | 128 | 274.6 | no | 23 K–Br, 14 Pb–Br, 2 Ca–Br | 2.57 | 0.456 | 0.307 | 0.304 |
| (012) | 128 | 363.3 | no | 41 K–Br, 13 Pb–Br | 1.14 | 0.387 | 0.308 | 0.308 |
| (1 −1 0) | 64 | 205.0 | no | 6 Pb–Br, 21 K–Br | 0.60 | 0.419 | 0.309 | 0.309 |
| (1 −1 0) | 64 | 205.0 | no | 27 K–Br, 6 Pb–Br | 1.09 | 0.427 | 0.311 | 0.311 |
| (−1 1 1) | 128 | 239.0 | no | 23 K–Br, 10 Pb–Br, 2 Pb–O | 1.51 | 0.453 | 0.315 | 0.315 |
| (1 −1 0) | 64 | 205.0 | no | 24 K–Br, 4 Pb–Br | 1.47 | 0.431 | 0.315 | 0.315 |
| (100) | 64 | 203.4 | no | 32 K–Br, 1 Pb–Br | 1.26 | 0.410 | 0.316 | 0.316 |
| (100) | 64 | 203.4 | no | 9 Pb–Br, 18 K–Br | 0.80 | 0.419 | 0.322 | 0.322 |
| (0 1 −1) | 64 | 202.5 | no | 7 Pb–Br, 2 Pb–O, 20 K–Br | 0.92 | 0.414 | 0.324 | 0.324 |
| (1 0 −1) | 64 | 205.5 | no | 19 K–Br, 8 Pb–Br, 2 Pb–O | 0.85 | 0.426 | 0.325 | 0.324 |
| (101) | 128 | 269.7 | no | 39 K–Br, 7 Pb–Br | 1.58 | 0.433 | 0.327 | 0.327 |
| (1 0 −2) | 128 | 274.6 | no | 35 K–Br, 10 Pb–Br | 2.29 | 0.500 | 0.330 | 0.330 |
| (101) | 128 | 269.7 | no | 26 K–Br, 15 Pb–Br | 1.45 | 0.550 | 0.333 | 0.333 |
| (0 1 −1) | 64 | 202.5 | no | 9 Pb–Br, 2 Pb–O, 22 K–Br | 1.35 | 0.461 | 0.333 | 0.325 |
| (0 1 −1) | 64 | 202.5 | no | 1 Pb–O, 23 K–Br, 7 Pb–Br | 1.31 | 0.463 | 0.334 | 0.334 |
| (101) | 128 | 269.7 | no | 25 K–Br, 15 Pb–Br, 1 Ca–Br, 1 Pb–O | 1.90 | 0.489 | 0.334 | 0.334 |
| (100) | 64 | 203.4 | no | 31 K–Br, 1 Pb–Br | 1.00 | 0.465 | 0.336 | 0.336 |
| (0 1 −1) | 128 | 405.0 | no | 41 K–Br, 1 Ca–Br, 14 Pb–Br, 4 Pb–O | 2.72 | 0.451 | 0.340 | rejected |
| (011) | 128 | 263.5 | no | 25 K–Br, 2 Ca–Br, 11 Pb–Br | 1.44 | 0.464 | 0.340 | 0.340 |
| (1 0 −1) | 64 | 205.5 | no | 25 K–Br, 6 Pb–Br | 0.90 | 0.426 | 0.341 | 0.338 |
| (001) | 64 | 127.0 | no | 6 Pb–Br, 12 K–Br | 0.88 | 0.482 | 0.344 | 0.344 |
| (0 1 −1) | 64 | 202.5 | no | 26 K–Br, 6 Pb–Br | 1.85 | 0.396 | 0.344 | 0.344 |
| (1 −1 0) | 64 | 205.0 | no | 30 K–Br, 4 Pb–Br | 1.87 | 0.577 | 0.428 | 0.428 |
| (0 1 −1) | 64 | 202.5 | no | 24 K–Br, 6 Pb–Br | 1.38 | 0.693 | 0.520 | 0.519 |

A face's best cut is its lowest, though a tie within 5% goes to one with like sides, and then to the one with fewest atoms. The whole ranking took 12 minutes on a machine with 16 CPU cores.

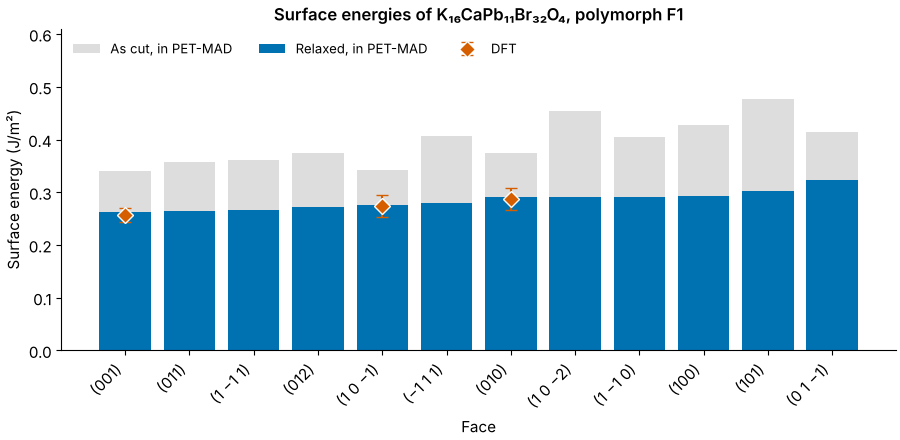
The energy of each face's best cut, before and after relaxing in PET-MAD, and in DFT for the faces that were run there, with their numerical errors where those are larger than the markers.

### The equilibrium shape

By Wulff's construction, the shape of least surface energy for its volume has each face at a distance from the centre in proportion to its γ. A face whose plane lies outside the others' doesn't appear. Where a slab's sides differ, both get their mean energy.

| Face | γ (J/m²) | Share of the area |
| --- | --- | --- |
| (001) | 0.263 | 13% |
| (011) | 0.265 | 9% |
| (1 −1 1) | 0.266 | 16% |
| (012) | 0.272 | 3% |
| (1 0 −1) | 0.276 | 13% |
| (−1 1 1) | 0.280 | 9% |
| (010) | 0.291 | 9% |
| (1 0 −2) | 0.291 | 6% |
| (1 −1 0) | 0.292 | 5% |
| (100) | 0.292 | 7% |
| (101) | 0.302 | 3% |
| (0 1 −1) | 0.324 | 7% |

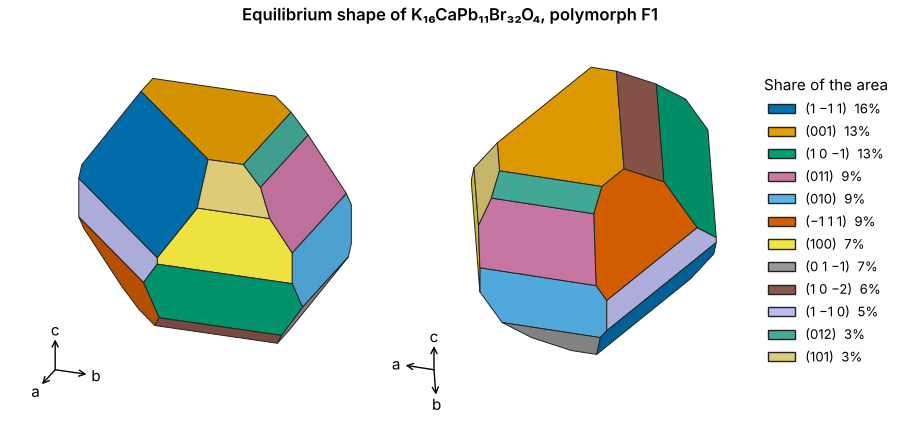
The equilibrium shape by Wulff's construction from PET-MAD's surface energies, seen from two directions. Faces that symmetry makes equal share a colour with their opposites, and the arrows are the cell's edges.

The mean over the area is Σ share × γ = 0.280 J/m², and the faces' spread about it is 6% of that. With the distances in units of γ, the shape has an area of 1.213 and a volume of 0.1132, so its shape factor A/V^(2/3) is 5.18, against (36π)^(1/3) = 4.84 for a sphere. The crystal has 32.11 Å³ an atom, so a particle whose volume is that of a cube of side L has a surface energy per atom of 17.48 meV/Å² × 5.18 × 32.11 Å³/L, which is 58 meV for 5 nm, 15 meV for 20 nm and 3 meV for 100 nm.

### Slabs in DFT

The faces (001), (1 0 −1) and (010) are calculated in r²SCAN+rVV10, in VASP with a 600 eV cutoff. Each run starts from PET-MAD's slab. After each DFT point, the next geometry is the least of PET-MAD's energy with its slope corrected to DFT's forces, within 0.2 Å.

#### The (001) face

The slab has 64 atoms in 1 repeat of the crystal, and as cut is 16.0 Å thick between its outermost atoms, with 15.6 Å of vacuum. Its surface cell is 11.716 by 12.006 Å at 115.5°, with an area of 126.99 Å², and its k-mesh is 2×2×1. The cut breaks 5 Pb–Br bonds and 14 K–Br bonds in each surface cell. For speed the projectors are applied in real space, here and in the crystal's run. Its two sides differ, so a dipole correction is applied, and the energy is the mean of the two. The 23 atoms nearest the middle are held.

The crystal itself is calculated first, in a cell with the same surface vectors and a 2×2×1 mesh, so that errors of the mesh cancel. VASP printed:

```
  FREE ENERGIE OF THE ION-ELECTRON SYSTEM (eV)
  ---------------------------------------------------
  free  energy   TOTEN  =     -1297.01566415 eV

  energy  without entropy=    -1297.01566415  energy(sigma->0) =    -1297.01566415

 POSITION                                       TOTAL-FORCE (eV/Angst)
 -----------------------------------------------------------------------------------
     -0.09921      1.66533      1.06529         0.004145     -0.002546      0.008572
     -1.97118     -2.96985     10.84021         0.018504      0.007777      0.011996
     -1.60024     -0.70235      9.30010         0.001139      0.011545      0.003262
     -0.19849     -0.47511      2.86708         0.007356      0.003033      0.001221
     -3.35116      4.29950     11.61698        -0.001334      0.000887     -0.000982
      0.80318     -0.29989     13.55495         0.001659      0.003119      0.001603
      2.36872      6.64416      3.76298         0.003022      0.001890      0.001006
      3.40210     -1.97998      7.58139         0.001732      0.004366     -0.003433
     -1.17680      4.20917      6.85800        -0.000217      0.002259     -0.000248
      6.22774      4.01340      1.95994        -0.003215      0.002641      0.004470
      3.52892      8.82279      0.81653         0.001719      0.001317      0.002182
      4.10506     -2.30692     11.93908        -0.002709      0.001772      0.000883
     -1.79551      6.63921      3.42052        -0.003717     -0.002373      0.000650
      8.30218     -0.27972      7.15050        -0.001821      0.001508      0.001253
      2.48885      2.10338      5.39015        -0.000812     -0.002088      0.004332
      0.71377      4.13917     11.75031         0.002259      0.001980      0.005147
      1.83662     -4.36541     15.63963        -0.000405      0.004965     -0.001642
     -2.81744      2.07458     15.03782        -0.003254      0.000842     -0.002823
      4.62929      1.62758     10.07500         0.002370      0.001495     -0.001703
      5.74196      0.17168      3.75203         0.000279      0.000783     -0.000631
      1.18112      3.48155      1.10706         0.010758      0.011321      0.000571
     -1.32812      1.58322     12.13870         0.002236      0.003122     -0.000868
      5.13790      1.16952      6.84533        -0.004977      0.000200      0.007122
      0.49931      7.03903      6.29502        -0.002588     -0.001394     -0.013634
      6.97073      7.18873      1.98772         0.005746     -0.010108     -0.000825
      7.94661      2.89728      4.82871         0.003024     -0.013133     -0.027097
      7.93213      1.12286      1.22716         0.001617      0.005768     -0.007934
     -1.09554      6.03530      9.70689        -0.009940      0.001259      0.003293
      2.86877      2.14977     12.78273        -0.012350      0.003406     -0.004445
     -1.48550      4.78133      0.61091        -0.002168      0.002845     -0.011184
     -0.33183      0.69627      6.23687        -0.003963     -0.010453      0.004963
      2.76108     -1.14328      4.48003        -0.004883     -0.003263      0.001316
      2.63727      5.09529     15.18594        -0.016416      0.002384     -0.008324
     -3.60336      6.39122      6.34504         0.000307     -0.001277     -0.003868
     -5.30470      4.07411     14.47131        -0.007347     -0.009960      0.008655
      3.43788      9.58139      4.10899        -0.002821     -0.006683     -0.008117
      1.98139     -0.42817     10.05793         0.001227     -0.008174     -0.003013
      0.41965      4.03817      3.84257        -0.002912      0.000548      0.002545
      3.47939     -1.19182     14.96356         0.002380     -0.004200      0.006287
     -1.19519      4.81983     14.13304        -0.003169      0.001409     -0.000092
      3.08511      5.59945      0.54395        -0.001801      0.002341     -0.007857
      1.90864      3.62686      8.39332         0.006569      0.002768      0.001557
      6.16295     -1.34529      9.36176         0.000901     -0.002927     -0.000621
      0.36525      8.46104      1.74028         0.012808      0.003142      0.008735
      4.51163      4.52653      4.60453        -0.002259      0.011413      0.004881
     -3.26777      2.52416      8.80429         0.000711      0.011331      0.003424
     -2.05312     -1.80805     14.38536        -0.000302     -0.003157      0.001225
      1.04551     -3.45024     12.50703         0.001090      0.006400      0.005945
      4.23733      7.32248      7.18699        -0.000020      0.001509      0.011630
      6.33975      0.53734     12.89241         0.010709     -0.004030     -0.017263
      5.47464      4.73526     10.11506         0.002428     -0.007755     -0.008126
      1.76498      7.08974     12.18973        -0.000790     -0.006218     -0.001556
      3.49600      1.90508      1.91495        -0.000042     -0.005455      0.001056
     -5.28457      8.86389      4.46407        -0.003091     -0.002175      0.005213
      1.19271     -0.31829      1.19405         0.007240     -0.011483     -0.003263
     -0.51020      1.17711      9.25119         0.009510     -0.008891     -0.008270
     -1.35389      1.39702      3.06539        -0.010260      0.003293      0.006400
      6.27836      4.06861      6.82599        -0.000099      0.004637      0.016950
      6.93422     -2.89578     15.47154        -0.004445      0.008351     -0.010002
     -6.95653      6.38298     12.45367        -0.010273     -0.011632      0.000752
     -0.44513     -2.67479      9.29839        -0.005808     -0.005827     -0.014438
     -3.00475     -1.02346     11.09111        -0.012582      0.001423      0.002848
      4.71220      1.63936     14.89265         0.003629      0.002457      0.014880
      1.82095      6.58601      8.84722         0.015714      0.001697      0.005432
 -----------------------------------------------------------------------------------
    total drift:                               -0.059420     -0.042376      0.017613
```

Its 64 atoms have −1297.0157 eV, or −20.26587 eV each, and its largest force is 0.030 eV/Å. Those leftover forces are taken off the slab's, and the work that they do is added back to its energy, so that only the face moves the atoms.

The slab's point 1:

```
       N       E                     dE             d eps       ncg     rms          rms(c)
DAV:   1    -0.129292401705E+04   -0.12929E+04   -0.97938E+00  3256   0.122E+01    0.328E+00
DAV:   2    -0.129296355381E+04   -0.39537E-01   -0.85650E-01  4792   0.361E+00    0.276E+00
DAV:   3    -0.129293731918E+04    0.26235E-01   -0.96195E-02  4800   0.128E+00    0.140E+00
DAV:   4    -0.129294117454E+04   -0.38554E-02   -0.67960E-02  4720   0.754E-01    0.574E-01
DAV:   5    -0.129294012317E+04    0.10514E-02   -0.16550E-02  4680   0.522E-01    0.396E-01
DAV:   6    -0.129294061658E+04   -0.49341E-03   -0.53086E-03  4448   0.261E-01    0.245E-01
DAV:   7    -0.129294058284E+04    0.33744E-04   -0.11803E-03  4736   0.134E-01    0.208E-01
DAV:   8    -0.129294056127E+04    0.21561E-04   -0.79489E-04  4256   0.988E-02    0.110E-01
DAV:   9    -0.129294048750E+04    0.73780E-04   -0.41467E-04  4520   0.117E-01    0.667E-02
DAV:  10    -0.129294058715E+04   -0.99653E-04   -0.58448E-04  3896   0.598E-02    0.625E-02
DAV:  11    -0.129294055011E+04    0.37038E-04   -0.72213E-05  2992   0.569E-02    0.276E-02
DAV:  12    -0.129294060827E+04   -0.58158E-04   -0.22465E-04  3712   0.382E-02    0.176E-02
DAV:  13    -0.129294067781E+04   -0.69544E-04   -0.28231E-05  2344   0.260E-02    0.154E-02
DAV:  14    -0.129294070569E+04   -0.27881E-04   -0.23847E-05  2208   0.265E-02    0.182E-02
DAV:  15    -0.129294073229E+04   -0.26596E-04   -0.20960E-05  2152   0.240E-02    0.115E-02
DAV:  16    -0.129294076852E+04   -0.36228E-04   -0.36129E-05  2376   0.210E-02    0.525E-03
DAV:  17    -0.129294079763E+04   -0.29111E-04   -0.17013E-05  2176   0.178E-02    0.446E-03
DAV:  18    -0.129294081926E+04   -0.21628E-04   -0.13239E-05  2104   0.165E-02    0.448E-03
DAV:  19    -0.129294083007E+04   -0.10815E-04   -0.10722E-05  2160   0.141E-02
   1 F= -.12929408E+04 E0= -.12929408E+04  d E =-.521500E-19

  FREE ENERGIE OF THE ION-ELECTRON SYSTEM (eV)
  ---------------------------------------------------
  free  energy   TOTEN  =     -1292.94083007 eV

  energy  without entropy=    -1292.94083007  energy(sigma->0) =    -1292.94083007

 dipolmoment           0.000000      0.000000     -0.206345 electrons x Angstroem

 POSITION                                       TOTAL-FORCE (eV/Angst)
 -----------------------------------------------------------------------------------
      4.94640     10.11779     12.21345         0.003253      0.025822      0.007971
      4.57981      7.86838     13.79151        -0.034449     -0.052184      0.118850
      3.09759      7.71029     20.31190         0.018832     -0.005960     -0.004473
      2.63493      5.35506     21.82865         0.015469      0.016822     -0.057240
      2.29863      3.09722      8.71727         0.001098      0.001809     -0.006844
     -1.34677      4.09206     10.02566        -0.014952      0.005328     -0.007549
      3.37167     10.52673      9.86458        -0.002742      0.023790      0.010301
     -1.61824      8.72542     10.33980         0.000541     -0.012572      0.027894
      4.62929      1.62758     13.02630         0.000042     -0.044951     -0.068491
      8.36530      4.29950     14.56827         0.007307      0.025859      0.001197
      0.71377      4.13917     14.70161        -0.056475      0.000732      0.101382
     -1.06041      8.53131     14.89037         0.009177      0.006884     -0.084846
     -4.36229     10.53834     16.50624        -0.026160      0.030948     -0.068290
      8.89901      2.07458     17.98911         0.057837      0.015013     -0.087185
      8.38876      6.51090     18.53708        -0.001930     -0.002242      0.009480
      0.34347      4.14710     20.09827        -0.007869      0.000937      0.011462
     -2.60255     10.26884     20.95224        -0.023804      0.000126      0.007001
      6.67323      1.85220     22.27832         0.003763     -0.012953      0.009151
      8.75143      6.03305     22.92893        -0.009420      0.014378      0.009244
     -0.84653      1.78250     22.95247        -0.002537      0.017533      0.016235
      4.45414      9.50331     20.32516        -0.000909      0.039601      0.027509
      8.12354      2.59511      8.06108        -0.002986     -0.009358     -0.017695
     -0.05323      0.94974      9.25947        -0.014929      0.002023      0.025411
      0.71890      6.37281      9.18296        -0.015042     -0.005848      0.007070
      8.03849      6.22660      9.68522        -0.018225      0.011832      0.015935
      4.66991      1.24136      9.70068         0.008751     -0.009159      0.006005
      4.22708      7.26296     10.08167         0.000265     -0.002212     -0.009458
      1.99817      3.57740     11.79845         0.004668      0.019792      0.014947
      8.17396      2.37943     11.87854        -0.004958      0.010326     -0.020039
      1.07585      9.50959     12.12884         0.014931     -0.004305     -0.005598
     -1.08285      6.04945     12.71358         0.007541      0.003534      0.000813
     -3.18408     10.41006     13.00923         0.026848     -0.116740     -0.079045
      5.47464      4.73526     13.06635         0.023134      0.071063      0.081368
     10.38834      1.58322     15.09000        -0.062765     -0.022285      0.086426
      1.76498      7.08974     15.14102        -0.025889      0.097495      0.159928
      7.59649      7.38799     15.45832         0.000112      0.014586      0.024193
      2.86877      2.14977     15.73402         0.012498     -0.025654      0.100694
      6.33975      0.53734     15.84370         0.053909     -0.058733     -0.066043
     -1.19519      4.81983     17.08433         0.047687      0.048709      0.175759
      4.49787      9.03018     17.33665        -0.177436     -0.089934      0.279882
      6.41175      4.07411     17.42260        -0.019961      0.017616      0.103844
     -1.68607      9.64641     17.91486         0.025839     -0.111948      0.064541
      2.63727      5.09529     18.13724        -0.016746      0.047594     -0.057785
     -0.21213      0.84018     19.72413         0.001397      0.007305     -0.007481
      1.82867     10.82375     19.66445         0.013650     -0.008546     -0.008986
     -0.56507      7.29663     20.62502         0.004967      0.016282     -0.039227
      8.92346      3.64448     20.90606        -0.001332     -0.012904     -0.017526
      6.80176      7.94475     21.01999        -0.020755     -0.008654     -0.018305
      3.80439      2.46186     20.89062        -0.029726      0.028504      0.020657
      3.67170     10.24205     22.99495        -0.007705     -0.067068     -0.061507
      0.00085      4.76754     23.81101         0.019970      0.039483     -0.059494
      5.80003      4.72235     23.51104        -0.030402      0.013987     -0.021118
      2.00802      0.84323     23.77035         0.017686      0.015566     -0.024540
      6.47286      3.77826      9.93174         0.031885      0.004086      0.079660
      1.89282      6.57047     11.79887         0.005735     -0.027128      0.000276
     -0.41292      1.10813     12.16910        -0.002063     -0.024130      0.000289
      6.08296      8.12526     12.20121         0.026314     -0.006932     -0.026242
      3.54623      9.81476     14.04240         0.091893      0.013484     -0.353758
      4.75993      6.38298     15.40496         0.000759      0.028208     -0.186711
      4.71220      1.63936     17.84394         0.020081      0.020689     -0.224059
      1.76875      7.94245     18.42283         0.026953      0.029351     -0.003891
      4.34215      5.63167     20.41027         0.031267     -0.020307      0.037969
      1.89202      7.38965     22.22953        -0.017624      0.033781      0.049961
      2.89928      3.82731     23.45444         0.013730     -0.058167      0.000120
 -----------------------------------------------------------------------------------
    total drift:                                0.020350      0.007466     -0.067779
```

The slab's point 2, which is its lowest:

```
       N       E                     dE             d eps       ncg     rms          rms(c)
DAV:   1    -0.129183724743E+04   -0.12918E+04   -0.28034E+02  3712   0.475E+01    0.366E+00
DAV:   2    -0.129291399349E+04   -0.10767E+01   -0.87009E+00  4168   0.857E+00    0.561E-01
DAV:   3    -0.129295720781E+04   -0.43214E-01   -0.43433E-01  4304   0.211E+00    0.613E-01
DAV:   4    -0.129295784063E+04   -0.63282E-03   -0.36076E-02  4512   0.610E-01    0.608E-01
DAV:   5    -0.129295448656E+04    0.33541E-02   -0.72351E-03  4304   0.257E-01    0.380E-01
DAV:   6    -0.129295401729E+04    0.46926E-03   -0.13048E-02  4000   0.253E-01    0.104E-01
DAV:   7    -0.129295431347E+04   -0.29617E-03   -0.32257E-03  4744   0.147E-01    0.678E-02
DAV:   8    -0.129295429046E+04    0.23003E-04   -0.37990E-04  4264   0.567E-02    0.550E-02
DAV:   9    -0.129295429423E+04   -0.37707E-05   -0.47642E-05  2768   0.275E-02
   1 F= -.12929543E+04 E0= -.12929543E+04  d E =-.258282E-41

  FREE ENERGIE OF THE ION-ELECTRON SYSTEM (eV)
  ---------------------------------------------------
  free  energy   TOTEN  =     -1292.95429423 eV

  energy  without entropy=    -1292.95429423  energy(sigma->0) =    -1292.95429423

 dipolmoment           0.000000      0.000000     -0.236138 electrons x Angstroem

 POSITION                                       TOTAL-FORCE (eV/Angst)
 -----------------------------------------------------------------------------------
      4.94638     10.12497     12.21592        -0.000992      0.013195      0.007158
      4.57981      7.86838     13.79151        -0.023209     -0.055926      0.104717
      3.10506      7.71860     20.30314         0.003380      0.003757      0.001622
      2.65479      5.37599     21.81599         0.000466      0.007130     -0.011694
      2.30627      3.08887      8.72258        -0.002717      0.003394      0.000549
     -1.37115      4.09901     10.00960         0.000385     -0.000603      0.001892
      3.35792     10.55329      9.86801        -0.001477     -0.002005      0.001103
     -1.61043      8.68693     10.40214         0.000233      0.010937     -0.011652
      4.62929      1.62758     13.02630        -0.002251     -0.055716     -0.055146
      8.36530      4.29950     14.56827         0.011070      0.032247      0.009375
      0.71377      4.13917     14.70161        -0.052209      0.003102      0.113940
     -1.06041      8.53131     14.89037         0.014955      0.007892     -0.075204
     -4.36229     10.53834     16.50624        -0.027674      0.030245     -0.065657
      8.89901      2.07458     17.98911         0.051463      0.018529     -0.099054
      8.38613      6.50237     18.53493        -0.000134      0.009063      0.006143
      0.32797      4.16335     20.10172         0.003385      0.003383      0.003698
     -2.63073     10.28036     20.93778         0.001299     -0.002249      0.006256
      6.65910      1.83526     22.28045        -0.005212      0.000857      0.000228
      8.73154      6.05441     22.90081         0.001791      0.004280     -0.002084
     10.84921      1.79715     22.96246         0.001277      0.002723     -0.003711
      4.44997      9.51829     20.31007         0.007918      0.007530      0.003913
      8.09033      2.62394      8.06989         0.010263     -0.010678     -0.004032
     -0.08486      0.98574      9.26496        -0.001040     -0.013429     -0.010506
      0.71425      6.35760      9.19233        -0.009979      0.010709     -0.000000
      8.01366      6.24090      9.73300         0.005689      0.004793     -0.007090
      4.68077      1.23259      9.71779        -0.002823      0.003768     -0.003905
      4.22673      7.27321     10.07186         0.002946      0.007718      0.014725
      2.01316      3.57504     11.80950        -0.012802      0.005071     -0.014814
      8.18001      2.37765     11.88770        -0.000749      0.007407      0.010800
      1.09179      9.50552     12.13182        -0.006745     -0.001354     -0.012382
     -1.06989      6.04575     12.71574        -0.015674      0.004101      0.013972
     -3.18408     10.41006     13.00923         0.035713     -0.120306     -0.070209
      5.47464      4.73526     13.06635         0.024775      0.074125      0.095256
     10.38834      1.58322     15.09000        -0.066294     -0.012470      0.110033
      1.76498      7.08974     15.14102        -0.021314      0.095407      0.157837
      7.59649      7.38799     15.45832         0.003211      0.015272      0.023174
      2.86877      2.14977     15.73402         0.017502     -0.026614      0.105487
      6.33975      0.53734     15.84370         0.046392     -0.052182     -0.058457
     -1.19519      4.81983     17.08433         0.045777      0.047027      0.170713
      4.49787      9.03018     17.33665        -0.159007     -0.077601      0.256051
      6.41175      4.07411     17.42260        -0.023693      0.014323      0.095803
     -1.68607      9.64641     17.91486         0.017479     -0.094202      0.049219
      2.63727      5.09529     18.13724        -0.024179      0.056112     -0.050432
     -0.21732      0.85944     19.72513        -0.014637      0.004277     -0.022935
      1.82895     10.82753     19.66356        -0.004312      0.000789     -0.018206
     -0.55948      7.31790     20.59166         0.003087     -0.020318      0.012534
      8.89223      3.63873     20.89390         0.018607      0.010477      0.006416
      6.79381      7.95381     20.99239        -0.002661     -0.011717      0.005057
      3.78074      2.47681     20.88730         0.014997     -0.023021     -0.004966
      3.67651     10.20952     22.97732         0.007190     -0.010632      0.000556
     -0.00174      4.81077     23.71344         0.000095     -0.004877     -0.006457
      5.78927      4.73310     23.48401         0.006691     -0.006997      0.004216
      1.99724      0.84873     23.75314         0.010774     -0.001851      0.001670
      6.46060      3.78510      9.97987        -0.002920      0.001778      0.014746
      1.90715      6.55845     11.79799         0.015557      0.001442      0.001943
     -0.41490      1.11463     12.17737         0.007284     -0.004102     -0.011586
      6.08430      8.13293     12.19969        -0.007495     -0.007135     -0.019720
      3.54623      9.81476     14.04240         0.086092      0.011530     -0.338398
      4.75993      6.38298     15.40496        -0.013350      0.046330     -0.181563
      4.71220      1.63936     17.84394         0.016734      0.021504     -0.238004
      1.76875      7.94245     18.42283         0.022940      0.016130     -0.026718
      4.35752      5.64840     20.40168         0.004042     -0.008042      0.000112
      1.89309      7.40177     22.22329        -0.010943      0.005965      0.008242
      2.90503      3.82727     23.42501        -0.004968     -0.000290      0.005422
 -----------------------------------------------------------------------------------
    total drift:                                0.078751     -0.084624     -0.072067
```

The whole job in r²SCAN+rVV10, with the crystal's run, took 182 minutes on a machine with 16 CPU cores. For each point the relaxation's driver returned the following. Its force is the largest on a free atom, after the crystal's are taken off.

| Point | Energy (eV) | Work added back (eV) | Largest force (eV/Å) | Surface energy (J/m²) | Expected further fall (J/m²) | Electronic cycles |
| --- | --- | --- | --- | --- | --- | --- |
| 1 | −1292.9408 | −0.0004 | 0.093 | 0.2570 | 0.0010 | 19 |
| 2 | −1292.9543 | −0.0016 | 0.032 | 0.2561 | 0.0002 | 9 |

At the lowest point, γ = (E_slab + W − N e_crystal)/2A = (−1292.9543 + (−0.0016) − 64 × (−20.26587))/(2 × 126.99) = 0.01599 eV/Å², or 0.256 J/m². PET-MAD gave 0.263. The largest force on a held atom is 0.35 eV/Å. The relaxation ends here, since the forces on free atoms are under 0.04 eV/Å.

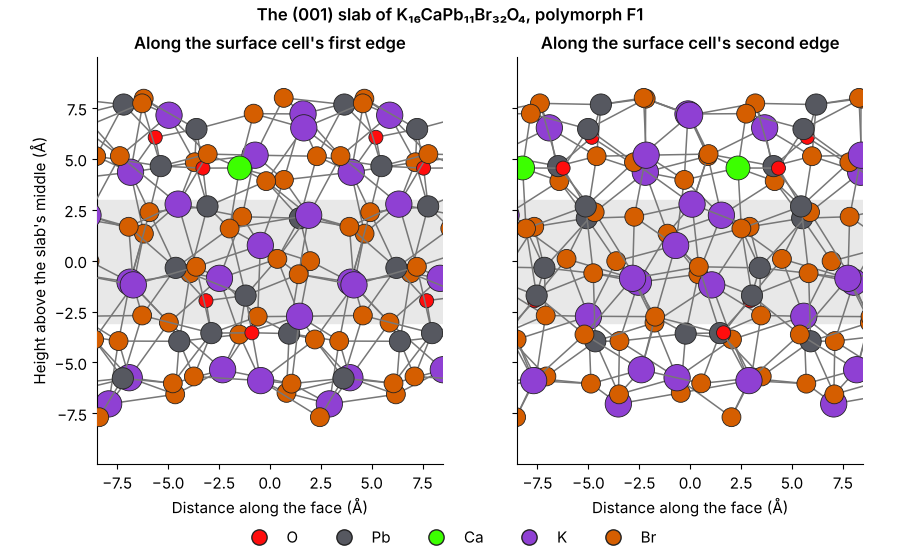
The (001) slab at its lowest point in DFT, seen edge on from two directions, with vacuum above and below. The grey band spans the atoms that were held where the crystal has them.

To test the thickness, the same cut is relaxed in PET-MAD with more repeats and a deeper skin of free atoms, in the cut's own symmetry. It returned:

| Atoms | Thickness (Å) | Energy (eV) | Crystal's energy per atom (eV) | γ (J/m²) |
| --- | --- | --- | --- | --- |
| 64 | 15.96 | −248.5141 | −3.948155 | 0.2629 |
| 128 | 32.14 | −501.3901 | −3.948155 | 0.2507 |
| 192 | 48.33 | −754.0856 | −3.948155 | 0.2498 |

To test the mesh, the first point is run again on 3×3×1, with the crystal on 3×3×2. The crystal's energy and then the slab's:

```
  FREE ENERGIE OF THE ION-ELECTRON SYSTEM (eV)
  ---------------------------------------------------
  free  energy   TOTEN  =     -1297.01726502 eV

  energy  without entropy=    -1297.01726502  energy(sigma->0) =    -1297.01726502

  FREE ENERGIE OF THE ION-ELECTRON SYSTEM (eV)
  ---------------------------------------------------
  free  energy   TOTEN  =     -1292.94083339 eV

  energy  without entropy=    -1292.94083339  energy(sigma->0) =    -1292.94083339
```

With −0.0005 eV of work added back, they give 0.2571 J/m² against 0.2570, a change of +0.0001.

Once relaxed it has Br and Pb outermost on top and Br below. The atom that moved most is Br 53, by 1.33 Å. The atoms are numbered in the order of VASP's output. In the table x and y lie in the face and z is the height above the slab's middle, all in Å. The move is from the atom's place in the crystal, and a positive outward move is away from the middle. Neighbours are counted out to the bonds' cutoffs.

| Atom | x | y | z | Move | Outward | Neighbours in the crystal, as cut and relaxed |
| --- | --- | --- | --- | --- | --- | --- |
| O 1 | 4.946 | 10.125 | −3.544 | 0.037 | +0.035 | 4, 4, 4 |
| O 2 | 4.580 | 7.868 | −1.968 | held |  | 3, 3, 3 |
| O 3 | 3.105 | 7.719 | 4.543 | 0.136 | +0.103 | 4, 4, 4 |
| O 4 | 2.655 | 5.376 | 6.056 | 0.522 | −0.186 | 3, 3, 4 |
| K 5 | 2.306 | 3.089 | −7.037 | 1.072 | −0.381 | 7, 3, 4 |
| K 6 | −1.371 | 4.099 | −5.750 | 0.300 | −0.200 | 8, 7, 7 |
| K 7 | 3.358 | 10.553 | −5.892 | 0.322 | +0.234 | 8, 7, 7 |
| K 8 | −1.610 | 8.687 | −5.358 | 0.264 | +0.131 | 7, 6, 6 |
| K 9 | 4.629 | 1.628 | −2.733 | held |  | 8, 8, 8 |
| K 10 | 8.365 | 4.300 | −1.191 | held |  | 7, 7, 7 |
| K 11 | 0.714 | 4.139 | −1.058 | held |  | 7, 7, 7 |
| K 12 | −1.060 | 8.531 | −0.869 | held |  | 7, 7, 7 |
| K 13 | −4.362 | 10.538 | 0.747 | held |  | 7, 7, 7 |
| K 14 | 8.899 | 2.075 | 2.229 | held |  | 8, 8, 8 |
| K 15 | 8.386 | 6.502 | 2.775 | 0.063 | −0.056 | 7, 7, 7 |
| K 16 | 0.328 | 4.163 | 4.342 | 0.199 | +0.150 | 7, 7, 8 |
| K 17 | −2.631 | 10.280 | 5.178 | 0.506 | −0.157 | 7, 6, 6 |
| K 18 | 6.659 | 1.835 | 6.521 | 0.276 | −0.275 | 7, 5, 5 |
| K 19 | −2.985 | 6.054 | 7.141 | 0.353 | +0.014 | 7, 5, 5 |
| K 20 | −0.867 | 1.797 | 7.203 | 0.098 | +0.065 | 7, 5, 5 |
| Ca 21 | 4.450 | 9.518 | 4.550 | 0.077 | +0.068 | 6, 6, 6 |
| Br 22 | 8.090 | 2.624 | −7.690 | 0.424 | −0.290 | 6, 3, 3 |
| Br 23 | −0.085 | 0.986 | −6.495 | 0.388 | −0.077 | 6, 4, 4 |
| Br 24 | 0.714 | 6.358 | −6.567 | 0.717 | +0.054 | 5, 3, 4 |
| Br 25 | 8.014 | 6.241 | −6.027 | 0.472 | −0.437 | 5, 3, 4 |
| Br 26 | 4.681 | 1.233 | −6.042 | 0.468 | +0.079 | 6, 5, 5 |
| Br 27 | 4.227 | 7.273 | −5.688 | 0.083 | +0.066 | 4, 3, 3 |
| Br 28 | 2.013 | 3.575 | −3.950 | 0.479 | −0.465 | 6, 6, 6 |
| Br 29 | 8.180 | 2.378 | −3.872 | 0.333 | −0.132 | 6, 6, 6 |
| Br 30 | 1.092 | 9.506 | −3.628 | 0.205 | +0.181 | 6, 6, 6 |
| Br 31 | −1.070 | 6.046 | −3.044 | 0.064 | −0.058 | 6, 6, 6 |
| Br 32 | −3.184 | 10.410 | −2.750 | held |  | 6, 6, 6 |
| Br 33 | 5.475 | 4.735 | −2.693 | held |  | 5, 5, 5 |
| Br 34 | 10.388 | 1.583 | −0.670 | held |  | 6, 6, 6 |
| Br 35 | 1.765 | 7.090 | −0.619 | held |  | 6, 6, 6 |
| Br 36 | 7.596 | 7.388 | −0.301 | held |  | 6, 6, 6 |
| Br 37 | 2.869 | 2.150 | −0.026 | held |  | 4, 4, 4 |
| Br 38 | 6.340 | 0.537 | 0.084 | held |  | 5, 5, 5 |
| Br 39 | −1.195 | 4.820 | 1.325 | held |  | 5, 5, 5 |
| Br 40 | 4.498 | 9.030 | 1.577 | held |  | 6, 6, 6 |
| Br 41 | 6.412 | 4.074 | 1.663 | held |  | 5, 5, 5 |
| Br 42 | −1.686 | 9.646 | 2.155 | held |  | 5, 5, 5 |
| Br 43 | 2.637 | 5.095 | 2.378 | held |  | 5, 5, 5 |
| Br 44 | −0.217 | 0.859 | 3.965 | 0.074 | +0.046 | 6, 6, 6 |
| Br 45 | 6.994 | −0.011 | 3.904 | 0.087 | −0.082 | 5, 5, 5 |
| Br 46 | −0.559 | 7.318 | 4.832 | 0.274 | +0.230 | 6, 6, 6 |
| Br 47 | 8.892 | 3.639 | 5.134 | 0.085 | +0.019 | 6, 6, 6 |
| Br 48 | 6.794 | 7.954 | 5.233 | 0.059 | −0.057 | 6, 5, 5 |
| Br 49 | 3.781 | 2.477 | 5.128 | 0.253 | −0.235 | 6, 6, 6 |
| Br 50 | 3.677 | 10.210 | 7.218 | 0.115 | 0.000 | 6, 4, 4 |
| Br 51 | −0.002 | 4.811 | 7.954 | 0.503 | +0.470 | 6, 5, 5 |
| Br 52 | 5.789 | 4.733 | 7.724 | 0.349 | −0.131 | 6, 4, 4 |
| Br 53 | −3.168 | 11.687 | 7.993 | 1.327 | +0.014 | 4, 2, 3 |
| Pb 54 | 6.461 | 3.785 | −5.780 | 0.393 | −0.203 | 6, 5, 5 |
| Pb 55 | 1.907 | 6.558 | −3.962 | 0.090 | +0.001 | 6, 6, 6 |
| Pb 56 | −0.415 | 1.115 | −3.582 | 0.117 | +0.025 | 6, 6, 6 |
| Pb 57 | 6.084 | 8.133 | −3.560 | 0.062 | +0.050 | 6, 6, 7 |
| Pb 58 | 3.546 | 9.815 | −1.717 | held |  | 7, 7, 7 |
| Pb 59 | 4.760 | 6.383 | −0.355 | held |  | 7, 7, 7 |
| Pb 60 | 4.712 | 1.639 | 2.084 | held |  | 6, 6, 6 |
| Pb 61 | 1.769 | 7.942 | 2.663 | held |  | 6, 6, 6 |
| Pb 62 | 4.358 | 5.648 | 4.642 | 0.175 | +0.073 | 6, 6, 6 |
| Pb 63 | 1.893 | 7.402 | 6.464 | 0.077 | +0.023 | 7, 5, 5 |
| Pb 64 | 2.905 | 3.827 | 7.665 | 0.413 | −0.174 | 6, 4, 5 |

These are the cut slab's bonds that have an atom within 2 Å of the outermost ones, with the same pairs of atoms after relaxing.

| Bond | Count | Mean and range as cut (Å) | Relaxed (Å) |
| --- | --- | --- | --- |
| Ca–Br | 1 | 2.894 (2.89) | 2.862 (2.86) |
| Pb–Br | 14 | 3.161 (2.85 to 3.73) | 3.103 (2.77 to 3.54) |
| K–Br | 37 | 3.363 (3.13 to 3.95) | 3.358 (3.12 to 4.13) |
| K–O | 1 | 2.844 (2.84) | 2.867 (2.87) |
| Pb–O | 4 | 2.240 (2.18 to 2.38) | 2.243 (2.20 to 2.29) |

The surface stress f is the face's pull on the crystal along it. VASP printed these stresses for the slab's lowest point and then for the crystal, where a negative one is tension. x and y are those of the coordinates above, in which the surface cell's edges are (11.716, 0.000) and (−5.165, 10.838) Å.

```
  Direction    XX          YY          ZZ          XY          YZ          ZX
  in kB      -0.73817    -1.90136    -0.09970     0.25946     0.04465    -0.03375

  Direction    XX          YY          ZZ          XY          YZ          ZX
  in kB      -0.37401    -0.34477    -0.18604    -0.04463     0.02712    -0.00221
```

With the slab's cell of 4002.5 Å³, and the 2055.1 Å³ that its atoms fill in the crystal, f = −0.01 (σ_slab V_slab − σ_crystal V_crystal)/2A in N/m. So f_xx = −0.01 × (−0.738 × 4002.5 − (−0.374) × 2055.1)/(2 × 126.99) = 0.09 N/m, and likewise f_yy = 0.27 and f_xy = −0.04. Its principal values are 0.08 and 0.28 N/m. A positive value means that the face would shrink, and each is the mean of the slab's two sides.

At point 1, one step from the lowest, the slab's stress was:

```
  Direction    XX          YY          ZZ          XY          YZ          ZX
  in kB      -0.98135    -2.12106    -0.54217     0.25375     0.05729    -0.02092
```

That step changes a principal value by at most 0.04 N/m.

At the starting geometry the slab's stress and the crystal's on the finer mesh were:

```
  Direction    XX          YY          ZZ          XY          YZ          ZX
  in kB      -0.93020    -2.06909    -0.50915     0.25187     0.05994    -0.01977

  Direction    XX          YY          ZZ          XY          YZ          ZX
  in kB      -0.37587    -0.35268    -0.19547    -0.04024     0.03221    -0.00335
```

There f_xx, f_yy and f_xy are 0.12, 0.31 and −0.04 N/m on the usual mesh, and 0.12, 0.30 and −0.04 on the finer. The largest change of a principal value is 0.01 N/m.

The error bar of this face's principal stresses, in N/m, is 0.039 for the last step and 0.009 for the mesh, which combine as √(0.039² + 0.009²) = 0.040. It leaves out the thickness and the held atoms.

By Tersoff and Hamann's rule, an STM's current follows the density of the states between the Fermi level and the bias, at the tip. The tip is set to follow the density that those states have on average 2.5 Å above the outermost atom, or 8 times their largest near 5 Å if that is more. From VASP's partial densities the program returned:

| States | Window on the slab's zero (eV) | Levels in it | Density followed (e/Å³) | Lowest and highest tip (Å) | Corrugation (Å) |
| --- | --- | --- | --- | --- | --- |
| filled | −3.14 to −2.63 | 26 | 2.83e−05 | −1.85 and 3.11 | at least 4.96 |
| empty | 0.64 to 1.15 | 20 | 3.53e−04 | −1.84 and 3.76 | at least 5.60 |

The tip is kept between −2.0 and 5 Å. An image that rests on few levels depends on the k-mesh. A crystal with a gap would have to be doped, or be a thin film on a conductor, to be imaged.

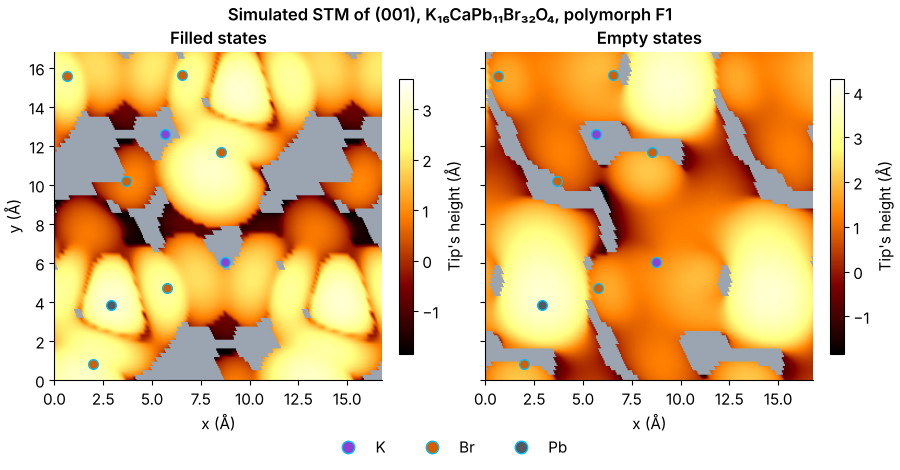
The (001) slab's upper side in a simulated constant-current STM, from its filled and empty states within 0.5 eV of the gap. Heights are from the outermost atom, and the atoms within 1.2 Å of that are marked up to x = 9 Å. In the grey areas the tip came within 1.5 Å of an atom, or within 0.15 Å of its lowest allowed height, before it reached that current, and gaps of under about 1 Å between such areas are grey too.

#### The (1 0 −1) face

The slab has 64 atoms in 1 repeat of the crystal, and as cut is 10.8 Å thick between its outermost atoms, with 15.6 Å of vacuum. Its surface cell is 12.006 by 17.593 Å at 76.7°, with an area of 205.53 Å², and its k-mesh is 2×1×1. The cut breaks 17 K–Br bonds and 8 Pb–Br bonds in each surface cell. For speed the projectors are applied in real space, here and in the crystal's run. Its two sides differ, so a dipole correction is applied, and the energy is the mean of the two. The 25 atoms nearest the middle are held.

The crystal itself is calculated first, in a cell with the same surface vectors and a 2×1×2 mesh, so that errors of the mesh cancel. VASP printed:

```
  FREE ENERGIE OF THE ION-ELECTRON SYSTEM (eV)
  ---------------------------------------------------
  free  energy   TOTEN  =     -1297.01386322 eV

  energy  without entropy=    -1297.01386322  energy(sigma->0) =    -1297.01386322

 POSITION                                       TOTAL-FORCE (eV/Angst)
 -----------------------------------------------------------------------------------
      8.51142     18.41478      4.39634        -0.003532      0.008224      0.002957
      8.04229     12.78392      7.72589        -0.000644      0.018545      0.013552
     -2.07660     11.75512      9.46677         0.010394      0.004494      0.005464
      2.56626      2.67000      2.85367        -0.003103      0.003039      0.004642
      3.19196     14.13169      9.25166         0.001730     -0.003190     -0.001618
     14.29970     13.09337      0.29563         0.000897      0.002951      0.002366
      7.88845      5.27092      7.64810        -0.002020      0.001937      0.002557
     11.66490      7.97529      3.77753         0.002775     -0.003412      0.004246
      7.21575      6.81199      2.62301         0.000745      0.000253      0.000526
      8.89415      0.88515      0.46029         0.002686      0.002726     -0.003597
      6.44623     16.80326      0.48597        -0.000328      0.002609      0.003017
     11.06734     12.25595      2.82391         0.002228     -0.000756     -0.000250
      9.67557      3.72104      4.20396        -0.001272     -0.001562     -0.005999
     -0.91462      9.24839      8.79131         0.001465      0.000830     -0.000229
      3.73772      6.20770      5.37332        -0.002250      0.003849     -0.002345
      6.33917     11.98359      2.61312        -0.001105      0.004578      0.002749
      5.14425     18.24598      8.84330         0.003286     -0.001566      0.002241
      0.95386     17.21067      7.68703         0.000934     -0.005942     -0.001798
      2.38732     11.19979      5.47925        -0.000556     -0.001769      0.003745
      0.59435      5.34546      7.89787         0.000961     -0.000629      0.000397
      9.60011     19.08577      6.21407         0.003384      0.005144      0.010445
     -0.13046     14.83929      9.70326         0.007209     -0.003652      0.000777
      1.75500      8.23197      6.77982         0.003925     -0.004158      0.000644
      9.04919      7.16990      5.38794         0.001211     -0.003947      0.004252
     -0.56531      1.57540      2.37681        -0.020733      0.004296      0.001780
      7.14709      3.94649      0.53804        -0.015331     -0.019694      0.003945
      9.60717     17.40729      0.97804         0.009760      0.001167     -0.007275
      8.82926      9.78529      2.50640         0.004474     -0.001744      0.004626
      3.61615     13.31476      3.30651         0.006175     -0.001775     -0.007497
     11.92071     18.01429      4.62877         0.008876      0.011668      0.004995
      3.68105      5.98076      2.11779         0.007873      0.000044      0.001995
      0.68978      4.97206      4.58181         0.004705      0.002398     -0.001321
      6.37472     15.93168      3.52355         0.002041     -0.001211     -0.012852
     10.22950      5.91901      1.60690         0.013239      0.000150     -0.012379
      3.82898     16.22361      6.56234        -0.005572      0.000716      0.003043
     -1.92626      6.32461      9.64240        -0.002738      0.008656     -0.000231
      1.67077     10.11611      2.38894        -0.000806     -0.012126     -0.010484
      6.37453      4.40711      4.89888        -0.003884     -0.009826      0.003424
     12.34314     15.08749      1.75756        -0.000858     -0.001331      0.001623
      7.77491     13.76986      0.48410         0.006352      0.006943     -0.003407
     10.69282     19.41076      8.88394         0.007080      0.000055      0.001468
      5.36262      9.08975      4.51880         0.000139      0.001707      0.005349
     11.05004     10.55988      5.81143        -0.002604      0.001640     -0.010034
     -1.61568      3.02396      7.33670        -0.008125      0.008417     -0.003224
      5.05488      6.40011      8.34124        -0.002690     -0.003498     -0.009768
      1.55345     11.24819      9.51765         0.001223      0.008562      0.009771
      9.12632     16.27424      6.97282         0.002105     -0.003681     -0.003607
      6.31076     15.18004      9.56159         0.006749      0.003084      0.004577
      7.69685      9.15292      8.40249         0.003192     -0.015497     -0.013097
      0.66725     14.21373      5.57708         0.000763     -0.008335      0.011534
      4.82899     11.92228      7.45160        -0.014062     -0.011733     -0.003082
      8.55044     13.12217      4.56708        -0.006386      0.003438      0.011708
      3.12540      3.19091      7.28504        -0.006366     -0.006186     -0.002847
      1.17873      3.99285      1.79104        -0.001637      0.002772     -0.004244
      6.16495     18.63848      4.65010        -0.012296     -0.003095      0.002536
      4.19185      8.84537      1.17850        -0.011374     -0.006355      0.010055
      4.75335      2.78004      2.56445         0.003938      0.002915     -0.006754
      3.88140      8.95590      8.93855         0.002813      0.016230     -0.004011
      9.31856     16.34541      3.84728         0.007758     -0.009620      0.000486
      6.62391     14.15391      6.74947        -0.005955     -0.006134     -0.013913
      7.65209     11.81678      9.65085        -0.003049     -0.015263     -0.000876
     10.24400     12.98993      7.55370         0.004089     -0.000497     -0.012386
      2.36229     15.78031      3.98428        -0.001001      0.015273      0.000345
      8.07163      9.90808      5.49958        -0.006898      0.008874      0.011292
 -----------------------------------------------------------------------------------
    total drift:                                0.036777      0.026423     -0.076073
```

Its 64 atoms have −1297.0139 eV, or −20.26584 eV each, and its largest force is 0.025 eV/Å. Those leftover forces are taken off the slab's, and the work that they do is added back to its energy, so that only the face moves the atoms.

The slab's point 1:

```
       N       E                     dE             d eps       ncg     rms          rms(c)
DAV:   1    -0.128994550635E+04   -0.12899E+04   -0.97415E+00  1600   0.121E+01    0.311E+00
DAV:   2    -0.128999101556E+04   -0.45509E-01   -0.98275E-01  2496   0.387E+00    0.270E+00
DAV:   3    -0.128996785659E+04    0.23159E-01   -0.74993E-02  2464   0.105E+00    0.181E+00
DAV:   4    -0.128996351071E+04    0.43459E-02   -0.88707E-02  2208   0.990E-01    0.502E-01
DAV:   5    -0.128996410100E+04   -0.59030E-03   -0.26178E-02  2344   0.544E-01    0.380E-01
DAV:   6    -0.128996375828E+04    0.34272E-03   -0.36548E-03  2424   0.215E-01    0.253E-01
DAV:   7    -0.128996295895E+04    0.79933E-03   -0.12852E-03  2360   0.190E-01    0.149E-01
DAV:   8    -0.128996274602E+04    0.21293E-03   -0.12458E-03  2248   0.923E-02    0.837E-02
DAV:   9    -0.128996281234E+04   -0.66322E-04   -0.40541E-04  2120   0.891E-02    0.584E-02
DAV:  10    -0.128996297753E+04   -0.16519E-03   -0.22300E-04  1624   0.437E-02    0.345E-02
DAV:  11    -0.128996322314E+04   -0.24560E-03   -0.16074E-04  1728   0.424E-02    0.264E-02
DAV:  12    -0.128996352358E+04   -0.30044E-03   -0.15906E-04  1672   0.411E-02    0.200E-02
DAV:  13    -0.128996390365E+04   -0.38007E-03   -0.93640E-05  1512   0.385E-02    0.164E-02
DAV:  14    -0.128996402928E+04   -0.12563E-03   -0.86580E-05  1504   0.318E-02    0.125E-02
DAV:  15    -0.128996418761E+04   -0.15833E-03   -0.29584E-05  1136   0.231E-02    0.880E-03
DAV:  16    -0.128996441546E+04   -0.22786E-03   -0.79902E-05  1448   0.254E-02    0.633E-03
DAV:  17    -0.128996445843E+04   -0.42969E-04   -0.13172E-05  1160   0.164E-02    0.505E-03
DAV:  18    -0.128996457716E+04   -0.11872E-03   -0.26689E-05  1104   0.165E-02    0.281E-03
DAV:  19    -0.128996466337E+04   -0.86216E-04   -0.28526E-05  1248   0.176E-02    0.422E-03
DAV:  20    -0.128996469359E+04   -0.30213E-04   -0.99485E-06  1080   0.142E-02    0.460E-03
DAV:  21    -0.128996472403E+04   -0.30448E-04   -0.12942E-05  1120   0.144E-02    0.214E-03
DAV:  22    -0.128996473354E+04   -0.95083E-05   -0.71264E-06  1112   0.117E-02
   1 F= -.12899647E+04 E0= -.12899647E+04  d E =-.260388-138

  FREE ENERGIE OF THE ION-ELECTRON SYSTEM (eV)
  ---------------------------------------------------
  free  energy   TOTEN  =     -1289.96473354 eV

  energy  without entropy=    -1289.96473354  energy(sigma->0) =    -1289.96473354

 dipolmoment           0.000000      0.000000      0.189473 electrons x Angstroem

 POSITION                                       TOTAL-FORCE (eV/Angst)
 -----------------------------------------------------------------------------------
      2.69694      2.66943      8.99554         0.034152     -0.002307      0.014723
      4.56857      1.26734     10.50867        -0.048168      0.029087      0.024156
      8.04229     12.78392     13.89899         0.164683     -0.024714      0.086844
      9.99882     11.73449     15.64921         0.016497     -0.023899     -0.012208
      6.10251     12.06130      8.87699        -0.000707      0.008186     -0.016205
      7.18101      6.95207      8.74184         0.022065      0.022308      0.007708
     11.30998     12.49150      9.17420         0.003566      0.005308      0.007613
     11.39387      7.86761      9.67977        -0.009996     -0.010093     -0.038574
      9.69674      3.69036     10.47109        -0.008147      0.021333     -0.026932
      3.73772      6.20770     11.54642         0.102846     -0.038728     -0.147312
     14.39354     11.19979     11.65235         0.067460      0.055217      0.254070
      7.88845      5.27092     13.82121         0.225527      0.017491      0.181854
      8.90442      0.09195     13.86013         0.091909      0.070382      0.103302
     12.60056      5.34546     14.07097        -0.049385     -0.119951      0.251667
     11.09159      9.24839     14.96441        -0.030290     -0.159995      0.056374
      1.08859      1.12725     15.01641        -0.223136     -0.116096     -0.119148
     15.13013     14.29548     15.36626         0.010948     -0.007260     -0.000491
      9.15940     16.46237     16.52041         0.011636     -0.006982     -0.007887
      4.02022      4.49734     16.69596        -0.010969      0.016844     -0.043554
     10.06916      3.25347     16.77062         0.024516     -0.016735     -0.020827
      5.54445      1.96704     12.38718        -0.090576      0.146586      0.126059
     10.03211      5.61079      7.89012         0.026357     -0.012586      0.037504
     11.90611     15.45263      8.07373        -0.055140      0.008591      0.023032
      3.99672      5.65781      8.20379        -0.009931     -0.024801      0.022095
     11.55810      1.63088      8.85469         0.033083      0.013393     -0.002786
      8.89612      9.92574      8.67361        -0.014465     -0.015932      0.035773
     14.99610     13.01229      9.01148         0.011403     -0.025031      0.015062
      6.59448     15.91788      9.21457        -0.001868      0.023803     -0.002641
      5.33819      9.22709     10.52019         0.000709     -0.006978      0.005946
      8.55925     13.13084     10.64531        -0.011829     -0.006840      0.026503
     12.77311      5.07046     10.71309         0.003665      0.011517     -0.001877
      7.91219      0.87291     10.91702         0.004017      0.017583      0.027189
      6.35289      4.35086     10.95571        -0.011188     -0.006453     -0.000330
      9.04919      7.16990     11.56104        -0.166080      0.069355      0.008590
     12.67347     14.21373     11.75019        -0.052795     -0.034351      0.070762
     11.05004     10.55988     11.98453         0.079476     -0.071893     -0.157046
     15.83519     16.22361     12.73544        -0.001378     -0.075248     -0.337396
     13.76122      8.23197     12.95292         0.328156      0.076859      0.257580
      9.12632     16.27424     13.14592         0.000022     -0.026329      0.000752
      3.12540      3.19091     13.45815         0.112829     -0.119989     -0.280310
     10.39054      3.02396     13.50980         0.018772      0.002349     -0.020053
      4.82899     11.92228     13.62470         0.093327      0.160525     -0.131469
      5.05488      6.40011     14.51434        -0.011144      0.110430     -0.198504
      7.69685      9.15292     14.57559        -0.040544      0.112903     -0.042062
      6.63716      2.29204     15.05704        -0.025546      0.015363      0.136323
     13.58394     11.33957     15.34896        -0.024679     -0.009369      0.013203
      6.30377     15.17764     15.65699         0.015953      0.011958      0.009803
     10.12651      6.32418     15.84785        -0.028545     -0.002766      0.010062
     11.82101     14.81289     15.87428        -0.032596     -0.001448      0.005633
     10.53354      0.11703     16.62448        -0.010680     -0.007163     -0.000630
      2.42742      7.65362     17.00714        -0.004791     -0.051241     -0.013729
      1.19039      3.51148     17.00060         0.008536      0.032935     -0.011535
      8.94756     13.74807     18.29218         0.017284     -0.019782     -0.011806
      1.17400      4.00141      8.12083        -0.001296     -0.003532      0.012325
      4.84960      2.73164      8.74740        -0.065495      0.021485      0.024324
      9.43639     16.27336     10.15881         0.077295     -0.077797     -0.015206
     14.16622     15.73152      9.92556         0.043724      0.018048      0.015118
      2.14805      1.31679     10.66978         0.000116      0.028391     -0.018128
      8.07163      9.90808     11.67269        -0.054017     -0.010703      0.032256
      6.62391     14.15391     12.92258        -0.191622     -0.013346      0.126003
     10.24400     12.98993     13.72680         0.129309     -0.064223      0.005974
      3.88140      8.95590     15.11165        -0.418472      0.010871     -0.295600
      7.72926     11.84028     15.86274        -0.048527      0.039819     -0.016691
     11.27804     12.38871     17.28692        -0.025837      0.035637     -0.045243
 -----------------------------------------------------------------------------------
    total drift:                                0.020422      0.005870      0.054168
```

The slab's point 2, which is its lowest:

```
       N       E                     dE             d eps       ncg     rms          rms(c)
DAV:   1    -0.128907854842E+04   -0.12891E+04   -0.26518E+02  1824   0.462E+01    0.228E+00
DAV:   2    -0.128995354481E+04   -0.87500E+00   -0.73047E+00  2128   0.890E+00    0.691E-01
DAV:   3    -0.128998240748E+04   -0.28863E-01   -0.28886E-01  2152   0.179E+00    0.511E-01
DAV:   4    -0.128998140497E+04    0.10025E-02   -0.23082E-02  2256   0.509E-01    0.423E-01
DAV:   5    -0.128997866314E+04    0.27418E-02   -0.84931E-03  2096   0.256E-01    0.215E-01
DAV:   6    -0.128997917061E+04   -0.50748E-03   -0.89625E-03  2160   0.208E-01    0.940E-02
DAV:   7    -0.128997936495E+04   -0.19434E-03   -0.16163E-03  2320   0.116E-01    0.626E-02
DAV:   8    -0.128997936893E+04   -0.39803E-05   -0.22587E-04  1832   0.438E-02    0.364E-02
DAV:   9    -0.128997944102E+04   -0.72087E-04   -0.15287E-04  1824   0.363E-02    0.184E-02
DAV:  10    -0.128997949257E+04   -0.51549E-04   -0.74552E-05  1544   0.221E-02    0.132E-02
DAV:  11    -0.128997952758E+04   -0.35013E-04   -0.11597E-05  1088   0.234E-02    0.942E-03
DAV:  12    -0.128997964154E+04   -0.11396E-03   -0.43924E-05  1152   0.205E-02    0.826E-03
DAV:  13    -0.128997968375E+04   -0.42212E-04   -0.15006E-05  1120   0.247E-02    0.671E-03
DAV:  14    -0.128997977883E+04   -0.95079E-04   -0.24340E-05  1056   0.177E-02    0.741E-03
DAV:  15    -0.128997989382E+04   -0.11499E-03   -0.27134E-05  1184   0.204E-02    0.346E-03
DAV:  16    -0.128997994706E+04   -0.53238E-04   -0.15593E-05  1064   0.158E-02    0.296E-03
DAV:  17    -0.128998000962E+04   -0.62561E-04   -0.13469E-05  1096   0.163E-02    0.243E-03
DAV:  18    -0.128998005791E+04   -0.48291E-04   -0.16989E-05  1120   0.138E-02    0.197E-03
DAV:  19    -0.128998008595E+04   -0.28044E-04   -0.10125E-05  1120   0.140E-02    0.135E-03
DAV:  20    -0.128998011325E+04   -0.27299E-04   -0.95269E-06  1072   0.111E-02    0.127E-03
DAV:  21    -0.128998013822E+04   -0.24973E-04   -0.79828E-06  1104   0.118E-02    0.885E-04
DAV:  22    -0.128998014629E+04   -0.80671E-05   -0.63986E-06  1080   0.904E-03
   1 F= -.12899801E+04 E0= -.12899801E+04  d E =-.105367-121

  FREE ENERGIE OF THE ION-ELECTRON SYSTEM (eV)
  ---------------------------------------------------
  free  energy   TOTEN  =     -1289.98014629 eV

  energy  without entropy=    -1289.98014629  energy(sigma->0) =    -1289.98014629

 dipolmoment           0.000000      0.000000      0.225921 electrons x Angstroem

 POSITION                                       TOTAL-FORCE (eV/Angst)
 -----------------------------------------------------------------------------------
      2.70571      2.68562      9.03042        -0.003017      0.006037      0.011452
      4.57669      1.26006     10.51408        -0.000855      0.013626      0.002786
      8.04229     12.78392     13.89899         0.129751      0.018662      0.044339
      9.98980     11.73103     15.64171         0.007260     -0.000620      0.002850
      6.11464     12.06122      8.84667        -0.000640      0.002300     -0.000129
      7.18916      6.96366      8.75429         0.002535      0.001664      0.002172
     11.31338     12.50031      9.19127         0.001307      0.001182      0.002643
     11.37742      7.86831      9.64162        -0.002578     -0.001979     -0.001261
      9.69725      3.69543     10.46792        -0.001045     -0.000696     -0.008326
      3.73772      6.20770     11.54642         0.095078     -0.030173     -0.139521
     14.39354     11.19979     11.65235         0.067961      0.038323      0.262625
      7.88845      5.27092     13.82121         0.218217      0.017219      0.177787
      8.90442      0.09195     13.86013         0.088235      0.071812      0.116151
     12.60056      5.34546     14.07097        -0.063991     -0.098331      0.268002
     11.09159      9.24839     14.96441        -0.044505     -0.188714      0.062726
      1.08859      1.12725     15.01641        -0.229809     -0.112690     -0.117460
     15.12940     14.28173     15.36961         0.002458     -0.004469     -0.004528
      9.15387     16.47140     16.50993         0.002905     -0.000219      0.000709
      4.02056      4.46643     16.64084         0.001177     -0.000239     -0.015519
     10.07213      3.23249     16.75280         0.005312      0.004409     -0.006491
      5.54445      1.96704     12.38718        -0.076657      0.139343      0.139665
     10.03026      5.59487      7.90348         0.001860     -0.003616     -0.008417
     11.88359     15.47016      8.10803         0.001058     -0.007462     -0.011936
      3.98183      5.65935      8.21752        -0.006436      0.003902      0.001433
     11.58682      1.62498      8.86956        -0.003186      0.005960      0.004863
      8.88297      9.92015      8.67693         0.014474      0.005013      0.006823
     15.01851     13.01921      9.03726         0.008073      0.007699      0.012764
      6.62548     15.93561      9.18655        -0.006362      0.004151     -0.003808
      5.33836      9.22903     10.51650         0.008026      0.000336      0.016461
      8.55088     13.12455     10.64791        -0.000585      0.007564      0.004784
     12.76460      5.09532     10.72158        -0.002053      0.014501      0.007514
      7.92058      0.88105     10.93525        -0.004548      0.009212      0.012495
      6.34861      4.35400     10.95654        -0.002444     -0.010964     -0.002205
      9.04919      7.16990     11.56104        -0.149143      0.073761      0.002151
     12.67347     14.21373     11.75019        -0.040540     -0.021447      0.085192
     11.05004     10.55988     11.98453         0.081616     -0.075359     -0.167388
     15.83519     16.22361     12.73544        -0.020209     -0.084744     -0.350128
     13.76122      8.23197     12.95292         0.348440      0.098342      0.252541
      9.12632     16.27424     13.14592        -0.006298     -0.032845      0.032014
      3.12540      3.19091     13.45815         0.112089     -0.121101     -0.281037
     10.39054      3.02396     13.50980         0.022645     -0.009662     -0.034467
      4.82899     11.92228     13.62470         0.085923      0.161916     -0.124406
      5.05488      6.40011     14.51434         0.018890      0.145609     -0.237479
      7.69685      9.15292     14.57559        -0.048658      0.132001     -0.039338
      6.63716      2.29204     15.05704        -0.026973      0.015176      0.141161
     13.57150     11.33456     15.35459         0.013551      0.018598      0.002468
      6.30162     15.18289     15.65573         0.012406      0.006939      0.008354
     10.10385      6.31453     15.85409        -0.002567      0.022999      0.009070
     11.79816     14.82684     15.85974         0.016854     -0.002706     -0.006029
     10.53059      0.09449     16.62255         0.005773     -0.004584     -0.010284
      2.39303      7.59961     16.94453        -0.009372     -0.043068      0.011807
      1.18368      3.52904     16.97863        -0.011114      0.009176      0.011237
      8.93940     13.75274     18.28236        -0.012050     -0.022135     -0.009636
      1.18848      4.01329      8.14310        -0.001797     -0.001206     -0.005940
      4.85096      2.73112      8.76384         0.000472      0.000849     -0.004449
      9.46919     16.25739     10.16320         0.009285     -0.010703     -0.000949
     14.19794     15.74185      9.95720        -0.003499      0.010318     -0.003063
      2.16457      1.30827     10.68059        -0.009473     -0.008561      0.000766
      8.07163      9.90808     11.67269        -0.067912     -0.013868      0.059553
      6.62391     14.15391     12.92258        -0.172264     -0.016034      0.115062
     10.24400     12.98993     13.72680         0.111056     -0.078282     -0.007249
      3.88140      8.95590     15.11165        -0.448115     -0.044678     -0.293632
      7.71464     11.85057     15.85925        -0.002711     -0.014097     -0.004478
     11.26836     12.40286     17.27130        -0.013282     -0.003346      0.007131
 -----------------------------------------------------------------------------------
    total drift:                                0.039714      0.005126      0.024113
```

The whole job in r²SCAN+rVV10, with the crystal's run, took 102 minutes on a machine with 16 CPU cores. For each point the relaxation's driver returned the following. Its force is the largest on a free atom, after the crystal's are taken off.

| Point | Energy (eV) | Work added back (eV) | Largest force (eV/Å) | Surface energy (J/m²) | Expected further fall (J/m²) | Electronic cycles |
| --- | --- | --- | --- | --- | --- | --- |
| 1 | −1289.9647 | −0.0091 | 0.100 | 0.2744 | 0.0006 | 22 |
| 2 | −1289.9801 | −0.0098 | 0.034 | 0.2738 | 0.0001 | 22 |

At the lowest point, γ = (E_slab + W − N e_crystal)/2A = (−1289.9801 + (−0.0098) − 64 × (−20.26584))/(2 × 205.53) = 0.01709 eV/Å², or 0.274 J/m². PET-MAD gave 0.276. The largest force on a held atom is 0.54 eV/Å. The relaxation ends here, since the forces on free atoms are under 0.04 eV/Å.

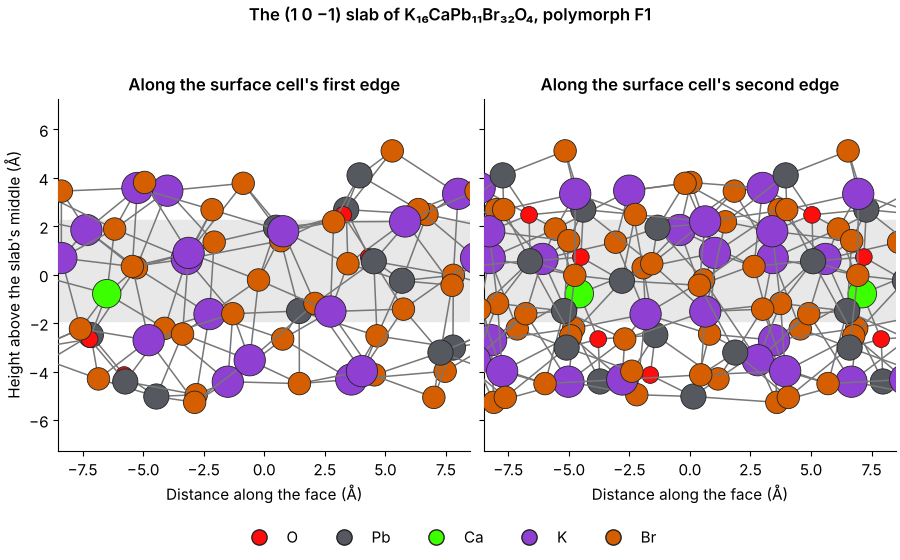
The (1 0 −1) slab at its lowest point in DFT, seen edge on from two directions, with vacuum above and below. The grey band spans the atoms that were held where the crystal has them.

To test the thickness, the same cut is relaxed in PET-MAD with more repeats and a deeper skin of free atoms, in the cut's own symmetry. It returned:

| Atoms | Thickness (Å) | Energy (eV) | Crystal's energy per atom (eV) | γ (J/m²) |
| --- | --- | --- | --- | --- |
| 64 | 10.78 | −245.5874 | −3.947739 | 0.2755 |
| 128 | 20.78 | −498.6731 | −3.947739 | 0.2587 |
| 192 | 30.78 | −751.4404 | −3.947739 | 0.2543 |

Once relaxed it has Br outermost on top and Br and Pb below. The atom that moved most is Br 27, by 0.80 Å. The atoms are numbered in the order of VASP's output. In the table x and y lie in the face and z is the height above the slab's middle, all in Å. The move is from the atom's place in the crystal, and a positive outward move is away from the middle. Neighbours are counted out to the bonds' cutoffs.

| Atom | x | y | z | Move | Outward | Neighbours in the crystal, as cut and relaxed |
| --- | --- | --- | --- | --- | --- | --- |
| O 1 | 2.706 | 2.686 | −4.140 | 0.140 | −0.004 | 3, 3, 3 |
| O 2 | 4.577 | 1.260 | −2.656 | 0.138 | +0.055 | 4, 4, 4 |
| O 3 | 8.042 | 12.784 | 0.729 | held |  | 3, 3, 3 |
| O 4 | 9.990 | 11.731 | 2.471 | 0.065 | +0.002 | 4, 4, 4 |
| K 5 | 6.115 | 12.061 | −4.324 | 0.245 | −0.060 | 7, 5, 5 |
| K 6 | 7.189 | 6.964 | −4.416 | 0.160 | +0.042 | 8, 6, 6 |
| K 7 | 11.313 | 12.500 | −3.979 | 0.397 | −0.194 | 7, 5, 6 |
| K 8 | 11.377 | 7.868 | −3.529 | 0.435 | +0.309 | 7, 6, 6 |
| K 9 | 9.697 | 3.695 | −2.703 | 0.097 | −0.091 | 7, 7, 7 |
| K 10 | 3.738 | 6.208 | −1.624 | held |  | 7, 7, 7 |
| K 11 | 14.394 | 11.200 | −1.518 | held |  | 8, 7, 7 |
| K 12 | 7.888 | 5.271 | 0.651 | held |  | 7, 7, 7 |
| K 13 | 8.904 | 0.092 | 0.690 | held |  | 8, 8, 8 |
| K 14 | 12.601 | 5.345 | 0.901 | held |  | 7, 7, 7 |
| K 15 | 11.092 | 9.248 | 1.794 | held |  | 8, 7, 7 |
| K 16 | 1.089 | 1.127 | 1.846 | held |  | 7, 6, 6 |
| K 17 | 15.129 | 14.282 | 2.199 | 0.174 | −0.055 | 7, 6, 6 |
| K 18 | 9.154 | 16.471 | 3.339 | 0.133 | +0.042 | 7, 5, 5 |
| K 19 | 4.021 | 4.466 | 3.470 | 0.214 | +0.009 | 7, 5, 5 |
| K 20 | 10.072 | 3.232 | 3.582 | 0.729 | +0.095 | 7, 5, 5 |
| Ca 21 | 5.544 | 1.967 | −0.783 | held |  | 6, 6, 6 |
| Br 22 | 10.030 | 5.595 | −5.267 | 0.400 | −0.123 | 5, 4, 4 |
| Br 23 | 11.884 | 15.470 | −5.062 | 0.624 | −0.177 | 5, 2, 3 |
| Br 24 | 3.982 | 5.659 | −4.953 | 0.446 | +0.073 | 6, 4, 4 |
| Br 25 | 11.587 | 1.625 | −4.301 | 0.355 | −0.320 | 6, 4, 4 |
| Br 26 | 8.883 | 9.920 | −4.494 | 0.145 | +0.003 | 6, 5, 5 |
| Br 27 | 3.012 | 13.019 | −4.133 | 0.805 | +0.442 | 4, 3, 4 |
| Br 28 | 6.625 | 15.936 | −3.984 | 0.568 | +0.510 | 5, 4, 3 |
| Br 29 | 5.338 | 9.229 | −2.654 | 0.225 | +0.175 | 6, 5, 5 |
| Br 30 | 8.551 | 13.125 | −2.523 | 0.092 | +0.092 | 6, 6, 6 |
| Br 31 | 12.765 | 5.095 | −2.449 | 0.145 | +0.033 | 6, 6, 5 |
| Br 32 | 7.921 | 0.881 | −2.235 | 0.145 | −0.133 | 5, 5, 5 |
| Br 33 | 6.349 | 4.354 | −2.214 | 0.130 | +0.115 | 6, 6, 6 |
| Br 34 | 9.049 | 7.170 | −1.609 | held |  | 5, 5, 5 |
| Br 35 | 12.673 | 14.214 | −1.420 | held |  | 5, 5, 5 |
| Br 36 | 11.050 | 10.560 | −1.186 | held |  | 6, 6, 6 |
| Br 37 | 15.835 | 16.224 | −0.435 | held |  | 5, 5, 5 |
| Br 38 | 13.761 | 8.232 | −0.218 | held |  | 6, 6, 6 |
| Br 39 | 9.126 | 16.274 | −0.025 | held |  | 6, 6, 6 |
| Br 40 | 3.125 | 3.191 | 0.288 | held |  | 6, 6, 6 |
| Br 41 | 10.391 | 3.024 | 0.339 | held |  | 6, 6, 6 |
| Br 42 | 4.829 | 11.922 | 0.454 | held |  | 5, 5, 5 |
| Br 43 | 5.055 | 6.400 | 1.344 | held |  | 4, 4, 4 |
| Br 44 | 7.697 | 9.153 | 1.405 | held |  | 4, 4, 4 |
| Br 45 | 6.637 | 2.292 | 1.887 | held |  | 6, 6, 6 |
| Br 46 | 13.572 | 11.335 | 2.184 | 0.347 | −0.336 | 6, 5, 5 |
| Br 47 | 6.302 | 15.183 | 2.485 | 0.080 | −0.079 | 6, 5, 5 |
| Br 48 | 10.104 | 6.315 | 2.684 | 0.046 | +0.039 | 6, 4, 4 |
| Br 49 | 11.798 | 14.827 | 2.689 | 0.080 | −0.017 | 6, 5, 5 |
| Br 50 | 10.531 | 0.094 | 3.452 | 0.158 | −0.034 | 5, 4, 4 |
| Br 51 | 2.393 | 7.600 | 3.774 | 0.423 | +0.235 | 6, 4, 4 |
| Br 52 | 13.190 | 3.529 | 3.808 | 0.725 | −0.171 | 6, 4, 4 |
| Br 53 | 8.939 | 13.753 | 5.112 | 0.453 | −0.279 | 6, 3, 3 |
| Pb 54 | 1.188 | 4.013 | −5.027 | 0.180 | −0.179 | 6, 5, 5 |
| Pb 55 | 4.851 | 2.731 | −4.407 | 0.112 | −0.026 | 7, 4, 4 |
| Pb 56 | 9.469 | 16.257 | −3.007 | 0.225 | −0.143 | 6, 5, 6 |
| Pb 57 | 14.198 | 15.742 | −3.213 | 0.266 | +0.200 | 6, 6, 6 |
| Pb 58 | 2.165 | 1.308 | −2.490 | 0.261 | +0.143 | 6, 6, 5 |
| Pb 59 | 8.072 | 9.908 | −1.498 | held |  | 6, 6, 6 |
| Pb 60 | 6.624 | 14.154 | −0.248 | held |  | 7, 7, 6 |
| Pb 61 | 10.244 | 12.990 | 0.556 | held |  | 7, 7, 7 |
| Pb 62 | 3.881 | 8.956 | 1.941 | held |  | 6, 5, 5 |
| Pb 63 | 7.715 | 11.851 | 2.689 | 0.079 | +0.035 | 6, 6, 6 |
| Pb 64 | 11.268 | 12.403 | 4.101 | 0.175 | −0.079 | 6, 4, 4 |

These are the cut slab's bonds that have an atom within 2 Å of the outermost ones, with the same pairs of atoms after relaxing.

| Bond | Count | Mean and range as cut (Å) | Relaxed (Å) |
| --- | --- | --- | --- |
| Pb–Br | 19 | 3.188 (2.85 to 3.69) | 3.136 (2.72 to 4.14) |
| K–Br | 48 | 3.412 (3.09 to 4.05) | 3.395 (3.01 to 4.19) |
| Pb–O | 5 | 2.226 (2.17 to 2.38) | 2.212 (2.16 to 2.30) |

No surface stress is taken from this slab, since a held atom is under more than 0.5 eV/Å or has lost a neighbour.

By Tersoff and Hamann's rule, an STM's current follows the density of the states between the Fermi level and the bias, at the tip. The tip is set to follow the density that those states have on average 2.5 Å above the outermost atom, or 8 times their largest near 5 Å if that is more. From VASP's partial densities the program returned:

| States | Window on the slab's zero (eV) | Levels in it | Density followed (e/Å³) | Lowest and highest tip (Å) | Corrugation (Å) |
| --- | --- | --- | --- | --- | --- |
| filled | −3.95 to −3.44 | 23 | 2.38e−05 | −1.82 and 3.18 | at least 5.00 |
| empty | −0.35 to 0.16 | 8 | 7.04e−06 | −1.69 and 3.71 | at least 5.40 |

The tip is kept between −2.0 and 5 Å. An image that rests on few levels depends on the k-mesh. A crystal with a gap would have to be doped, or be a thin film on a conductor, to be imaged.

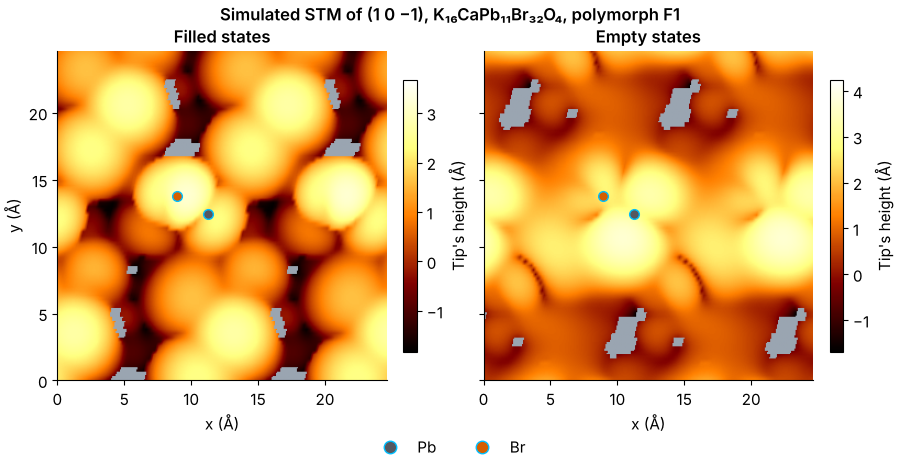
The (1 0 −1) slab's upper side in a simulated constant-current STM, from its filled and empty states within 0.5 eV of the gap. Heights are from the outermost atom, and the atoms within 1.2 Å of that are marked in the left half. In the grey areas the tip came within 1.5 Å of an atom, or within 0.15 Å of its lowest allowed height, before it reached that current, and gaps of under about 1 Å between such areas are grey too.

#### The (010) face

The slab has 64 atoms in 1 repeat of the crystal, and as cut is 10.8 Å thick between its outermost atoms, with 15.6 Å of vacuum. Its surface cell is 11.716 by 17.185 Å at 79.1°, with an area of 197.70 Å², and its k-mesh is 2×1×1. The cut breaks 5 Pb–Br bonds and 21 K–Br bonds in each surface cell. For speed the projectors are applied in real space, here and in the crystal's run. Its two sides differ, so a dipole correction is applied, and the energy is the mean of the two. The 29 atoms nearest the middle are held.

The crystal itself is calculated first, in a cell with the same surface vectors and a 2×1×2 mesh, so that errors of the mesh cancel. VASP printed:

```
  FREE ENERGIE OF THE ION-ELECTRON SYSTEM (eV)
  ---------------------------------------------------
  free  energy   TOTEN  =     -1297.01565968 eV

  energy  without entropy=    -1297.01565968  energy(sigma->0) =    -1297.01565968

 POSITION                                       TOTAL-FORCE (eV/Angst)
 -----------------------------------------------------------------------------------
     -2.00646      5.43592      5.52266         0.002473     -0.008972      0.000013
     11.09626     11.62241      3.84389         0.016389     -0.008359      0.010028
     -0.24926     13.74137      5.58272         0.001173     -0.000017      0.010949
      9.61072      3.10196      3.97977         0.007194     -0.000059      0.001657
      3.16529      9.86722      0.64084        -0.003358      0.002295     -0.000593
      2.15416      9.77445      7.17308         0.001683     -0.001722      0.002063
      5.62694      1.19002      0.66649         0.002818     -0.001779     -0.000399
      4.75308     15.02815      3.87085         0.001075      0.003748      0.002568
      0.17418     17.47383      9.60213        -0.000806      0.000042      0.001612
      4.32049      5.24250      8.02795        -0.003628     -0.003754      0.002786
      6.78715      4.63265      1.92202         0.001810     -0.001499      0.002128
      5.45604     10.75613      4.79075        -0.003923     -0.000221      0.000854
      1.46272      1.51708      0.56481        -0.005006     -0.001811     -0.003082
      9.65316     15.92268      5.37962        -0.002025     -0.001002      0.001195
      3.83983     18.28559      7.16697        -0.001483     -0.005311     -0.001457
      7.23022      9.69396      0.52481         0.001764     -0.004476      0.001797
      3.18760      6.62425      3.86390        -0.000881      0.002412      0.001894
     -1.46646      9.02433      9.87017        -0.006229      0.003573     -0.002373
      5.98027     13.65765      8.03671         0.001482      0.000811     -0.000249
      3.83472      2.43628      4.85059        -0.001691      0.000416     -0.000767
     -0.72613      5.90995      7.27643         0.009533      0.002998      0.008481
      0.02286     11.66579      8.57830         0.005732      0.002141      0.000998
      6.48887     16.62559      6.68320         0.002176     -0.002353     -0.011730
      7.01576     15.74697      1.76192        -0.001806      0.009225     -0.012117
     10.22896      3.04682      0.68629         0.015298      0.002317     -0.015110
      9.29759     19.04879      7.76948         0.010446      0.008921     -0.009958
      6.02489      5.12712      5.04819        -0.011105      0.003451      0.002493
      5.42091     12.19052      1.76499        -0.008227     -0.001222      0.000828
      4.21975     11.20847      9.30398        -0.002118     -0.004530      0.003885
      8.32371      6.75373      8.38261         0.006133     -0.000149      0.009617
      1.01915     17.07521      6.05708        -0.011314      0.003549     -0.009082
      0.85383      1.36584      3.79547        -0.002964      0.008208      0.002921
      9.15372      6.66947      2.41430        -0.002957      0.001129     -0.008396
      2.91308     15.51563      1.15476        -0.003028      0.005325      0.004383
      1.21175      7.06583      1.23260        -0.003325      0.000811     -0.001865
      6.69610      1.68957      3.58154        -0.007241     -0.005591      0.006778
      3.33237     13.09214      6.06020         0.004889      0.003623     -0.000559
     -1.48759      3.44387      8.58459         0.005985      0.007531      0.000564
      4.83037      8.17097      6.71635         0.005991      0.004132      0.014190
      5.32125      7.60134      1.85207        -0.002632     -0.001555     -0.005763
      1.17787      7.04951      9.14833         0.001686      0.002868     -0.008901
      3.25962     15.83647      9.47821         0.006844     -0.012511      0.011822
      7.51393     13.50024      4.98353         0.004057     -0.001491      0.008605
      3.62348      3.64428      1.83653         0.000885     -0.006563     -0.002747
      2.60439      2.85130      9.26865        -0.005793     -0.004478      0.002622
      9.79967     15.13019      8.53694        -0.004832     -0.005794     -0.009450
     -0.70214      8.55110      5.96165         0.007943      0.004676     -0.005849
      2.39649      9.88779      3.85495         0.001935     -0.001437      0.015857
     10.75378     14.97171      2.28626        -0.006874      0.008928     -0.000533
      7.69073     10.64688      7.78854         0.015091      0.018103     -0.008682
     11.99108     11.43106      0.63365        -0.008550      0.009953     -0.001300
      8.28143     10.10769      3.47909        -0.001444     -0.006796      0.010915
      1.58875      4.68888      5.99311        -0.006585     -0.001828     -0.002469
      9.69011      1.14591      2.99389        -0.005534     -0.006148     -0.002013
     -0.71454      4.75096      3.65662         0.005746      0.000391     -0.012820
      0.84078     14.32026      7.37147         0.008980      0.004447     -0.010721
      8.45532      3.44167      5.83146        -0.010034     -0.005533      0.001870
      7.62934     17.46474      9.45825        -0.002250     -0.015147      0.008664
      8.28520      7.20146      5.22585        -0.004859      0.010649      0.004284
     11.27637      9.65449      2.87594        -0.012725     -0.003230     -0.011604
      0.90585     13.18470      3.69046        -0.005626      0.011601     -0.009628
     10.06268     11.93271      5.78169        -0.014727     -0.002533      0.001309
      6.06318      9.04037      9.41166         0.001588     -0.014104      0.007074
      8.33740     13.17092      2.04984         0.016782     -0.006295      0.002514
 -----------------------------------------------------------------------------------
    total drift:                                0.002970     -0.010616      0.031388
```

Its 64 atoms have −1297.0157 eV, or −20.26587 eV each, and its largest force is 0.025 eV/Å. Those leftover forces are taken off the slab's, and the work that they do is added back to its energy, so that only the face moves the atoms.

The slab's point 1:

```
       N       E                     dE             d eps       ncg     rms          rms(c)
DAV:   1    -0.128989230810E+04   -0.12899E+04   -0.97311E+00  1576   0.119E+01    0.317E+00
DAV:   2    -0.128994132511E+04   -0.49017E-01   -0.95905E-01  2488   0.377E+00    0.267E+00
DAV:   3    -0.128991686909E+04    0.24456E-01   -0.98437E-02  2496   0.120E+00    0.160E+00
DAV:   4    -0.128992076516E+04   -0.38961E-02   -0.74012E-02  2288   0.781E-01    0.625E-01
DAV:   5    -0.128991847187E+04    0.22933E-02   -0.20145E-02  2472   0.672E-01    0.374E-01
DAV:   6    -0.128992003470E+04   -0.15628E-02   -0.11159E-02  2328   0.280E-01    0.271E-01
DAV:   7    -0.128991963642E+04    0.39829E-03   -0.10558E-03  2272   0.225E-01    0.180E-01
DAV:   8    -0.128992013371E+04   -0.49729E-03   -0.44935E-03  2368   0.173E-01    0.148E-01
DAV:   9    -0.128991963652E+04    0.49719E-03   -0.11410E-03  2192   0.207E-01    0.587E-02
DAV:  10    -0.128991988577E+04   -0.24925E-03   -0.19328E-03  1928   0.802E-02    0.798E-02
DAV:  11    -0.128991989336E+04   -0.75861E-05   -0.14306E-04  1624   0.651E-02
   1 F= -.12899199E+04 E0= -.12899199E+04  d E =-.941636E-52

  FREE ENERGIE OF THE ION-ELECTRON SYSTEM (eV)
  ---------------------------------------------------
  free  energy   TOTEN  =     -1289.91989336 eV

  energy  without entropy=    -1289.91989336  energy(sigma->0) =    -1289.91989336

 dipolmoment           0.000000      0.000000      0.084574 electrons x Angstroem

 POSITION                                       TOTAL-FORCE (eV/Angst)
 -----------------------------------------------------------------------------------
     11.09626     11.62241     12.54066        -0.005244      0.316773      0.334121
      9.61072      3.10196     12.67654         0.128560      0.107533     -0.013524
      9.71000      5.43592     14.21943        -0.016476      0.196422     -0.029939
     11.46720     13.74137     14.27949        -0.067434     -0.016095      0.299052
      5.10766     14.01306      8.18943         0.014556      0.006728      0.065107
      7.81961      9.24211      9.16782        -0.012140      0.006614      0.031392
      1.09323      1.82318      9.32511         0.003615     -0.002117      0.038400
      2.93128      9.39878      9.44029        -0.000996      0.000991      0.030243
      6.24488      0.72750      9.33996        -0.013233     -0.015762      0.053742
      6.71606      4.59398     10.55700         0.003102     -0.005990      0.005864
      3.18760      6.62425     12.56067         0.118367      0.087886     -0.187855
      4.75308     15.02815     12.56762        -0.022347      0.024372     -0.304460
      5.45604     10.75613     13.48752        -0.043312     -0.028913     -0.053764
      3.83472      2.43628     13.54736         0.059307      0.091671     -0.321654
      9.65316     15.92268     14.07639         0.117463     -0.028864     -0.206994
      0.48112      1.59620     15.74276         0.020271     -0.003939     -0.019856
      2.12250      9.91519     15.82249         0.007817      0.005482      0.006831
      3.71122      5.14397     17.04159         0.004745      0.003982     -0.010190
      6.17163     13.48413     16.63360        -0.004355     -0.004022     -0.018286
     10.35606      9.12913     18.07762        -0.011755      0.006103     -0.025336
     10.96239      5.87022     16.03223         0.016885      0.015952     -0.014047
      7.94653     12.29302      7.83317        -0.057680     -0.024794     -0.044385
     11.86016     11.19417      9.26066         0.014960      0.018142     -0.031868
      9.29943      2.63317      9.20806         0.002715      0.034040     -0.025154
     14.75178     15.76852      9.74459         0.024292     -0.002042     -0.046828
     12.85081      6.89382     10.21641        -0.007697      0.000434      0.008442
      7.06206     15.64846     10.19309        -0.018916      0.032097     -0.049322
      5.31626     12.11796     10.65682         0.009170      0.009355     -0.015443
      3.92807      3.04048     10.08150         0.015598     -0.017014     -0.013976
      5.41153      7.62930     10.38015        -0.005285      0.002493     -0.006322
     10.75378     14.97171     10.98303        -0.122134     -0.027935     -0.015849
      9.15372      6.66947     11.11107        -0.174471     -0.018693     -0.041918
      8.28143     10.10769     12.17586        -0.161909      0.009947      0.046905
      6.69610      1.68957     12.27831        -0.058254     -0.088234      0.197973
      0.85383      1.36584     12.49224         0.274527      0.160776      0.123605
      2.39649      9.88779     12.55172         0.148790      0.020305      0.192087
      7.51393     13.50024     13.68030        -0.028839     -0.007713     -0.037555
      6.02489      5.12712     13.74496        -0.187263      0.172110     -0.081137
     11.01432      8.55110     14.65842        -0.073872     -0.037676      0.154726
      1.58875      4.68888     14.68988         0.070842     -0.065478     -0.009334
      9.47738      0.20154     14.75385        -0.027062     -0.057795      0.014519
      3.33237     13.09214     14.75697         0.087086      0.058088      0.208596
      6.48887     16.62559     15.37997        -0.163538      0.041366      0.170125
      4.78444      8.12311     15.52845        -0.001357      0.003795      0.022563
      5.76798      2.48597     16.48246        -0.027398      0.023404     -0.008440
      7.71767     10.62119     16.68702        -0.015594     -0.000245     -0.016020
      8.32425      6.83664     17.10549        -0.014568      0.006017     -0.001840
      9.56812     14.92780     17.10999        -0.082627      0.025458      0.046969
     11.80697     11.73567     17.33417        -0.014857      0.003072     -0.017940
     10.19846      3.45897     17.18926        -0.004109     -0.023723     -0.009693
     12.90610      7.21034     17.77658         0.002751      0.010388     -0.014425
      2.32234      2.43381     18.32492         0.014469     -0.007753     -0.010149
      4.21146     11.16806     18.17990         0.005712     -0.017449     -0.012106
      8.27227     13.05528     10.60340         0.035651     -0.031737      0.100878
     11.27637      9.65449     11.57271         0.141273     -0.397836     -0.152819
      9.69011      1.14591     11.69066        -0.333549     -0.419683      0.023137
     11.00192      4.75096     12.35339        -0.085021      0.183415      0.089697
     12.62230     13.18470     12.38723        -0.031423      0.017001     -0.162092
      8.28520      7.20146     13.92262         0.189073     -0.157533     -0.060160
     10.06268     11.93271     14.47846         0.185419      0.056374     -0.171019
      8.45532      3.44167     14.52823         0.091218     -0.160761      0.163504
     12.41338     14.38395     16.12921         0.033699     -0.034638     -0.047824
      5.90182      8.98076     17.93920         0.008570     -0.005039     -0.048448
      4.39772      0.58838     17.85235         0.044208     -0.049110     -0.070508
 -----------------------------------------------------------------------------------
    total drift:                               -0.037926      0.025836     -0.173202
```

The slab's point 2, which is its lowest:

```
       N       E                     dE             d eps       ncg     rms          rms(c)
DAV:   1    -0.128810512324E+04   -0.12881E+04   -0.43636E+02  1848   0.543E+01    0.417E+00
DAV:   2    -0.128984712027E+04   -0.17420E+01   -0.14390E+01  2056   0.871E+00    0.690E-01
DAV:   3    -0.128994133403E+04   -0.94214E-01   -0.88258E-01  2160   0.255E+00    0.709E-01
DAV:   4    -0.128994343636E+04   -0.21023E-02   -0.69326E-02  2256   0.643E-01    0.698E-01
DAV:   5    -0.128993764809E+04    0.57883E-02   -0.13511E-02  2144   0.310E-01    0.428E-01
DAV:   6    -0.128993821835E+04   -0.57026E-03   -0.24352E-02  1872   0.303E-01    0.135E-01
DAV:   7    -0.128993928784E+04   -0.10695E-02   -0.54969E-03  2320   0.170E-01    0.857E-02
DAV:   8    -0.128993939294E+04   -0.10510E-03   -0.78664E-04  2144   0.754E-02    0.624E-02
DAV:   9    -0.128993954289E+04   -0.14995E-03   -0.15370E-04  1696   0.354E-02    0.369E-02
DAV:  10    -0.128993976828E+04   -0.22539E-03   -0.19088E-04  1680   0.340E-02    0.177E-02
DAV:  11    -0.128993982562E+04   -0.57335E-04   -0.27198E-05  1208   0.245E-02    0.120E-02
DAV:  12    -0.128993999791E+04   -0.17230E-03   -0.43743E-05  1184   0.254E-02    0.750E-03
DAV:  13    -0.128994010992E+04   -0.11200E-03   -0.37639E-05  1208   0.189E-02    0.661E-03
DAV:  14    -0.128994031267E+04   -0.20275E-03   -0.67821E-05  1296   0.248E-02    0.527E-03
DAV:  15    -0.128994040603E+04   -0.93367E-04   -0.33281E-05  1264   0.194E-02    0.579E-03
DAV:  16    -0.128994045188E+04   -0.45850E-04   -0.12718E-05  1088   0.166E-02    0.467E-03
DAV:  17    -0.128994054461E+04   -0.92725E-04   -0.38256E-05  1168   0.170E-02    0.350E-03
DAV:  18    -0.128994056607E+04   -0.21460E-04   -0.91962E-06  1152   0.152E-02    0.226E-03
DAV:  19    -0.128994058576E+04   -0.19697E-04   -0.75176E-06  1056   0.112E-02    0.232E-03
DAV:  20    -0.128994061935E+04   -0.33584E-04   -0.76963E-06  1016   0.123E-02    0.131E-03
DAV:  21    -0.128994063949E+04   -0.20143E-04   -0.79731E-06  1136   0.105E-02    0.184E-03
DAV:  22    -0.128994065054E+04   -0.11049E-04   -0.50783E-06  1080   0.105E-02
   1 F= -.12899407E+04 E0= -.12899407E+04  d E =-.653037E-43

  FREE ENERGIE OF THE ION-ELECTRON SYSTEM (eV)
  ---------------------------------------------------
  free  energy   TOTEN  =     -1289.94065054 eV

  energy  without entropy=    -1289.94065054  energy(sigma->0) =    -1289.94065054

 dipolmoment           0.000000      0.000000      0.020687 electrons x Angstroem

 POSITION                                       TOTAL-FORCE (eV/Angst)
 -----------------------------------------------------------------------------------
     11.09626     11.62241     12.54066        -0.015439      0.330559      0.349985
      9.61072      3.10196     12.67654         0.129721      0.096496      0.006117
      9.71000      5.43592     14.21943        -0.016893      0.213171     -0.039443
     11.46720     13.74137     14.27949        -0.078503     -0.010745      0.291490
      5.10474     14.01035      8.21723        -0.004005     -0.000785     -0.006122
      7.80752      9.20573      9.18667         0.001506     -0.003102     -0.001550
      1.10119      1.84378      9.34311        -0.004265     -0.000201     -0.007241
      2.94878      9.40350      9.45968        -0.004908      0.002575     -0.002296
      6.23413      0.70223      9.36719        -0.001133     -0.004576      0.000280
      6.72723      4.58423     10.56067         0.007029     -0.003979      0.001394
      3.18760      6.62425     12.56067         0.112100      0.082716     -0.165317
      4.75308     15.02815     12.56762        -0.026097      0.039961     -0.317567
      5.45604     10.75613     13.48752        -0.044903     -0.060466     -0.016952
      3.83472      2.43628     13.54736         0.061639      0.095126     -0.324452
      9.65316     15.92268     14.07639         0.119901     -0.031879     -0.192069
      0.49903      1.59711     15.73489         0.004410     -0.007799     -0.005674
      2.11211      9.92770     15.82301         0.002323     -0.001463      0.000506
      3.69062      5.14118     17.05087         0.000285     -0.001932      0.000219
      6.17436     13.47606     16.62442         0.000290      0.002071     -0.004979
     10.31164      9.13136     18.00655        -0.012139      0.003742     -0.008238
     10.96406      5.86226     16.02741         0.006194     -0.002027      0.001248
      7.86125     12.21856      7.85133         0.007817      0.012496      0.024033
     11.91161     11.21177      9.27363        -0.006593     -0.000961     -0.002449
      9.35274      2.68545      9.22888         0.004269      0.023799      0.000013
     14.75832     15.79124      9.71211        -0.004110      0.002534     -0.002918
     12.84620      6.90372     10.22794        -0.008271      0.008112     -0.007026
      7.05942     15.63749     10.18052         0.003078      0.004511     -0.004614
      5.30675     12.14105     10.69332        -0.014199     -0.002530      0.008465
      3.95556      3.02029     10.05469         0.001189      0.008923      0.001928
      5.40658      7.62014     10.40520         0.006183     -0.009653      0.006681
     10.75378     14.97171     10.98303        -0.117610     -0.056748      0.010057
      9.15372      6.66947     11.11107        -0.170649     -0.014652     -0.032410
      8.28143     10.10769     12.17586        -0.170981      0.019800      0.048572
      6.69610      1.68957     12.27831        -0.050318     -0.088972      0.220837
      0.85383      1.36584     12.49224         0.275481      0.152604      0.136503
      2.39649      9.88779     12.55172         0.131190      0.029494      0.221271
      7.51393     13.50024     13.68030        -0.022503      0.006833     -0.044683
      6.02489      5.12712     13.74496        -0.168783      0.176875     -0.095917
     11.01432      8.55110     14.65842        -0.082674     -0.038374      0.143729
      1.58875      4.68888     14.68988         0.068337     -0.065167     -0.013017
      9.47738      0.20154     14.75385        -0.020744     -0.079378      0.027149
      3.33237     13.09214     14.75697         0.066675      0.071088      0.220930
      6.48887     16.62559     15.37997        -0.168403      0.015015      0.120395
      4.72724      8.09272     15.49983         0.005005      0.004815      0.026149
      5.74643      2.51149     16.44888         0.002601     -0.006858     -0.001233
      7.65957     10.57176     16.55300        -0.008086      0.011066     -0.009883
      8.29449      6.81153     17.08662         0.004574      0.006488      0.029177
      9.52899     14.92270     17.12695        -0.003727     -0.009748     -0.012516
     11.77632     11.74041     17.32074         0.004174      0.001821      0.005257
     10.19732      3.44194     17.17542        -0.004581      0.003606      0.000364
     12.88495      7.22502     17.77244         0.008308     -0.011581     -0.017202
      2.33855      2.41319     18.31830        -0.003649     -0.006895     -0.011757
      4.21466     11.15533     18.15128         0.013074     -0.004867     -0.019824
      8.25855     13.03243     10.62765         0.012042     -0.008420     -0.007894
     11.27637      9.65449     11.57271         0.181904     -0.377985     -0.208519
      9.69011      1.14591     11.69066        -0.316526     -0.378592     -0.024144
     11.00192      4.75096     12.35339        -0.095754      0.164080      0.061232
     12.62230     13.18470     12.38723        -0.031837      0.011313     -0.228509
      8.28520      7.20146     13.92262         0.165720     -0.181975     -0.080549
     10.06268     11.93271     14.47846         0.180138      0.053813     -0.193796
      8.45532      3.44167     14.52823         0.081597     -0.162526      0.157089
     12.42891     14.37605     16.11615         0.008568      0.008373     -0.011057
      5.88356      8.95105     17.88013        -0.002310     -0.016887     -0.002850
      4.43548      0.57654     17.82676         0.003272     -0.012152      0.003593
 -----------------------------------------------------------------------------------
    total drift:                               -0.004986      0.020170     -0.012716
```

The whole job in r²SCAN+rVV10, with the crystal's run, took 100 minutes on a machine with 16 CPU cores. For each point the relaxation's driver returned the following. Its force is the largest on a free atom, after the crystal's are taken off.

| Point | Energy (eV) | Work added back (eV) | Largest force (eV/Å) | Surface energy (J/m²) | Expected further fall (J/m²) | Electronic cycles |
| --- | --- | --- | --- | --- | --- | --- |
| 1 | −1289.9199 | 0.0092 | 0.104 | 0.2879 | 0.0009 | 11 |
| 2 | −1289.9407 | 0.0061 | 0.028 | 0.2869 | 0.0001 | 22 |

At the lowest point, γ = (E_slab + W − N e_crystal)/2A = (−1289.9407 + (0.0061) − 64 × (−20.26587))/(2 × 197.70) = 0.01791 eV/Å², or 0.287 J/m². PET-MAD gave 0.291. The largest force on a held atom is 0.49 eV/Å. The relaxation ends here, since the forces on free atoms are under 0.04 eV/Å.

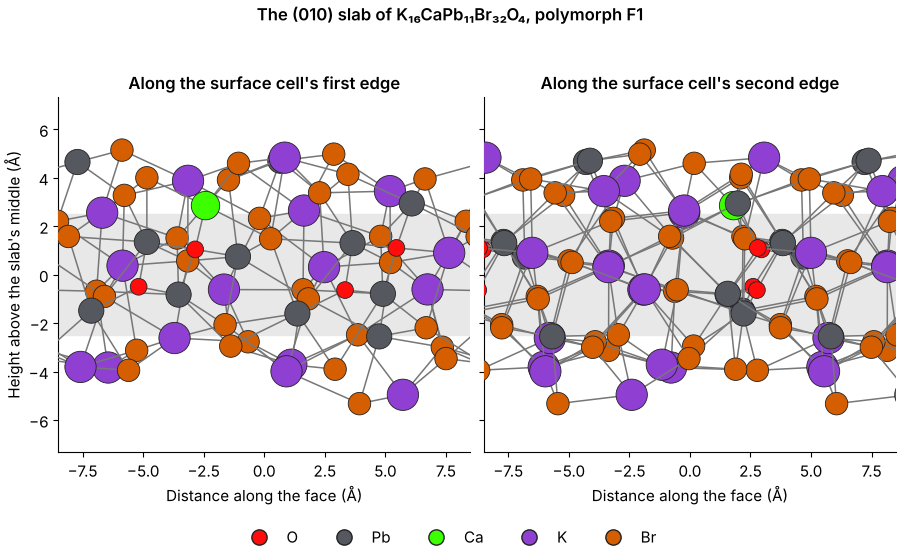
The (010) slab at its lowest point in DFT, seen edge on from two directions, with vacuum above and below. The grey band spans the atoms that were held where the crystal has them.

To test the thickness, the same cut is relaxed in PET-MAD with more repeats and a deeper skin of free atoms, in the cut's own symmetry. It returned:

| Atoms | Thickness (Å) | Energy (eV) | Crystal's energy per atom (eV) | γ (J/m²) |
| --- | --- | --- | --- | --- |
| 64 | 10.79 | −245.5019 | −3.948199 | 0.2911 |
| 128 | 21.18 | −498.6240 | −3.948199 | 0.2733 |
| 192 | 31.58 | −751.3718 | −3.948199 | 0.2708 |

Once relaxed it has Br, K and Pb outermost on top and Br and K below. The atom that moved most is Br 24, by 0.96 Å. The atoms are numbered in the order of VASP's output. In the table x and y lie in the face and z is the height above the slab's middle, all in Å. The move is from the atom's place in the crystal, and a positive outward move is away from the middle. Neighbours are counted out to the bonds' cutoffs.

| Atom | x | y | z | Move | Outward | Neighbours in the crystal, as cut and relaxed |
| --- | --- | --- | --- | --- | --- | --- |
| O 1 | 11.096 | 11.622 | −0.633 | held |  | 3, 3, 3 |
| O 2 | 9.611 | 3.102 | −0.497 | held |  | 3, 3, 3 |
| O 3 | 9.710 | 5.436 | 1.046 | held |  | 4, 4, 4 |
| O 4 | 11.467 | 13.741 | 1.106 | held |  | 4, 4, 4 |
| K 5 | 5.105 | 14.010 | −4.956 | 0.557 | −0.313 | 8, 4, 4 |
| K 6 | 7.808 | 9.206 | −3.987 | 0.757 | +0.035 | 7, 5, 5 |
| K 7 | 1.101 | 1.844 | −3.830 | 0.494 | −0.082 | 7, 5, 5 |
| K 8 | 2.949 | 9.403 | −3.714 | 0.526 | −0.122 | 7, 5, 5 |
| K 9 | 6.234 | 0.702 | −3.806 | 0.779 | −0.004 | 7, 4, 5 |
| K 10 | 6.727 | 4.584 | −2.613 | 0.096 | +0.058 | 7, 6, 6 |
| K 11 | 3.188 | 6.624 | −0.613 | held |  | 7, 7, 6 |
| K 12 | 4.753 | 15.028 | −0.606 | held |  | 7, 7, 7 |
| K 13 | 5.456 | 10.756 | 0.314 | held |  | 7, 7, 7 |
| K 14 | 3.835 | 2.436 | 0.374 | held |  | 7, 7, 7 |
| K 15 | 9.653 | 15.923 | 0.903 | held |  | 8, 8, 7 |
| K 16 | 0.499 | 1.597 | 2.561 | 0.240 | −0.129 | 7, 6, 6 |
| K 17 | 2.112 | 9.928 | 2.650 | 0.166 | −0.047 | 7, 7, 7 |
| K 18 | 3.691 | 5.141 | 3.877 | 0.717 | +0.326 | 7, 6, 6 |
| K 19 | 6.174 | 13.476 | 3.451 | 0.287 | −0.109 | 8, 6, 6 |
| K 20 | 10.312 | 9.131 | 4.833 | 0.574 | −0.560 | 8, 5, 5 |
| Ca 21 | 10.964 | 5.862 | 2.854 | 0.077 | +0.054 | 6, 6, 6 |
| Br 22 | 7.861 | 12.219 | −5.322 | 0.791 | −0.071 | 6, 3, 3 |
| Br 23 | 11.912 | 11.212 | −3.900 | 0.240 | +0.057 | 5, 3, 3 |
| Br 24 | 9.353 | 2.685 | −3.945 | 0.960 | +0.154 | 6, 4, 4 |
| Br 25 | 14.758 | 15.791 | −3.461 | 0.335 | +0.139 | 5, 4, 4 |
| Br 26 | 12.846 | 6.904 | −2.946 | 0.349 | −0.299 | 5, 3, 4 |
| Br 27 | 7.059 | 15.637 | −2.993 | 0.302 | +0.278 | 5, 5, 5 |
| Br 28 | 5.307 | 12.141 | −2.480 | 0.263 | −0.232 | 6, 6, 6 |
| Br 29 | 3.956 | 3.020 | −3.119 | 0.854 | +0.479 | 6, 5, 4 |
| Br 30 | 5.407 | 7.620 | −2.768 | 0.168 | +0.144 | 5, 4, 4 |
| Br 31 | 10.754 | 14.972 | −2.190 | held |  | 4, 4, 4 |
| Br 32 | 9.154 | 6.669 | −2.062 | held |  | 5, 5, 5 |
| Br 33 | 8.281 | 10.108 | −0.998 | held |  | 6, 6, 6 |
| Br 34 | 6.696 | 1.690 | −0.895 | held |  | 6, 6, 6 |
| Br 35 | 0.854 | 1.366 | −0.681 | held |  | 6, 6, 6 |
| Br 36 | 2.396 | 9.888 | −0.622 | held |  | 6, 6, 6 |
| Br 37 | 7.514 | 13.500 | 0.507 | held |  | 6, 6, 6 |
| Br 38 | 6.025 | 5.127 | 0.571 | held |  | 6, 6, 6 |
| Br 39 | 11.014 | 8.551 | 1.485 | held |  | 6, 6, 6 |
| Br 40 | 1.589 | 4.689 | 1.516 | held |  | 6, 6, 6 |
| Br 41 | 9.477 | 0.202 | 1.580 | held |  | 6, 5, 5 |
| Br 42 | 3.332 | 13.092 | 1.583 | held |  | 6, 6, 6 |
| Br 43 | 6.489 | 16.626 | 2.206 | held |  | 6, 6, 6 |
| Br 44 | 4.727 | 8.093 | 2.326 | 0.156 | +0.087 | 5, 5, 5 |
| Br 45 | 5.746 | 2.511 | 3.275 | 0.446 | −0.017 | 6, 5, 4 |
| Br 46 | 7.660 | 10.572 | 3.380 | 0.106 | +0.068 | 5, 5, 5 |
| Br 47 | 8.294 | 6.812 | 3.913 | 0.065 | +0.007 | 5, 4, 4 |
| Br 48 | 9.529 | 14.923 | 3.953 | 0.357 | −0.107 | 6, 4, 4 |
| Br 49 | 11.776 | 11.740 | 4.147 | 0.095 | +0.046 | 6, 4, 4 |
| Br 50 | 10.197 | 3.442 | 4.002 | 0.111 | −0.106 | 6, 3, 3 |
| Br 51 | 12.885 | 7.225 | 4.599 | 0.190 | −0.073 | 6, 4, 4 |
| Br 52 | 2.339 | 2.413 | 5.145 | 0.622 | +0.353 | 4, 3, 3 |
| Br 53 | 4.215 | 11.155 | 4.978 | 0.160 | +0.151 | 4, 3, 3 |
| Pb 54 | 8.259 | 13.032 | −2.546 | 0.199 | +0.119 | 6, 6, 6 |
| Pb 55 | 11.276 | 9.654 | −1.601 | held |  | 7, 7, 7 |
| Pb 56 | 9.690 | 1.146 | −1.483 | held |  | 6, 6, 6 |
| Pb 57 | 11.002 | 4.751 | −0.820 | held |  | 6, 6, 6 |
| Pb 58 | 12.622 | 13.185 | −0.786 | held |  | 6, 6, 6 |
| Pb 59 | 8.285 | 7.201 | 0.749 | held |  | 6, 6, 6 |
| Pb 60 | 10.063 | 11.933 | 1.305 | held |  | 7, 7, 7 |
| Pb 61 | 8.455 | 3.442 | 1.355 | held |  | 7, 7, 7 |
| Pb 62 | 12.429 | 14.376 | 2.943 | 0.148 | +0.048 | 6, 5, 5 |
| Pb 63 | 5.884 | 8.951 | 4.707 | 0.304 | −0.228 | 6, 4, 4 |
| Pb 64 | 4.435 | 0.577 | 4.653 | 0.335 | −0.328 | 6, 4, 4 |

These are the cut slab's bonds that have an atom within 2 Å of the outermost ones, with the same pairs of atoms after relaxing.

| Bond | Count | Mean and range as cut (Å) | Relaxed (Å) |
| --- | --- | --- | --- |
| Ca–Br | 3 | 2.935 (2.89 to 3.01) | 2.914 (2.79 to 3.02) |
| Pb–Br | 21 | 3.165 (2.80 to 3.58) | 3.139 (2.71 to 4.09) |
| K–Br | 51 | 3.451 (3.13 to 4.12) | 3.379 (3.07 to 4.25) |

No surface stress is taken from this slab, since a held atom is under more than 0.5 eV/Å or has lost a neighbour.

By Tersoff and Hamann's rule, an STM's current follows the density of the states between the Fermi level and the bias, at the tip. The tip is set to follow the density that those states have on average 2.5 Å above the outermost atom, or 8 times their largest near 5 Å if that is more. From VASP's partial densities the program returned:

| States | Window on the slab's zero (eV) | Levels in it | Density followed (e/Å³) | Lowest and highest tip (Å) | Corrugation (Å) |
| --- | --- | --- | --- | --- | --- |
| filled | −3.47 to −2.96 | 14 | 1.82e−05 | −1.82 and 2.31 | at least 4.13 |
| empty | −0.01 to 0.50 | 9 | 7.58e−04 | −1.84 and 3.70 | at least 5.54 |

The tip is kept between −2.0 and 5 Å. An image that rests on few levels depends on the k-mesh. A crystal with a gap would have to be doped, or be a thin film on a conductor, to be imaged.

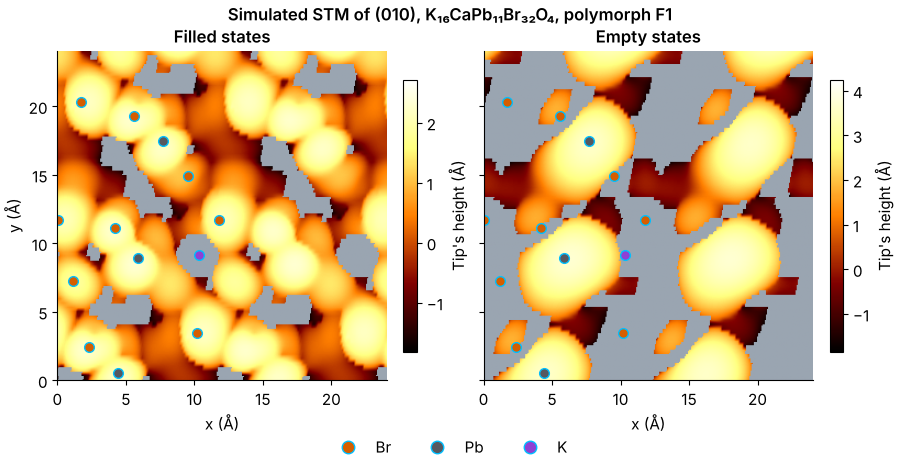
The (010) slab's upper side in a simulated constant-current STM, from its filled and empty states within 0.5 eV of the gap. Heights are from the outermost atom, and the atoms within 1.2 Å of that are marked in the left half. In the grey areas the tip came within 1.5 Å of an atom, or within 0.15 Å of its lowest allowed height, before it reached that current, and gaps of under about 1 Å between such areas are grey too.

### What the slabs give

| Face | DFT (J/m²) | PET-MAD (J/m²) | Ratio | 2γ in DFT (meV/Å²) |
| --- | --- | --- | --- | --- |
| (001) | 0.256 | 0.263 | 0.97 | 32.0 |
| (1 0 −1) | 0.274 | 0.276 | 0.99 | 34.2 |
| (010) | 0.287 | 0.291 | 0.99 | 35.8 |

The errors of (001) in J/m² are 0.000 for further relaxation, 0.013 for the thickness and 0.000 for the mesh, which combine as √(0.000² + 0.013² + 0.000²) = 0.013. The errors of (1 0 −1) in J/m² are 0.000 for further relaxation, 0.021 for the thickness and 0.000 for the mesh, which combine as √(0.000² + 0.021² + 0.000²) = 0.021. The errors of (010) in J/m² are 0.000 for further relaxation, 0.020 for the thickness and 0.000 for the mesh, which combine as √(0.000² + 0.020² + 0.000²) = 0.020. The mesh's was found on (001), and is taken for every face. The error bars cover further relaxation, the thickness and the mesh. They don't cover the functional's own error.

The least work that parts the crystal along (001) is that of making two faces, 2γ = 0.512 J/m². A real crack takes more.

### Other orderings of this polymorph

Each of these is ranked in the same way, and the faces below are calculated in DFT. Its indices refer to its own conventional cell, so they needn't name the same plane.

#### F1-40

It stands for 23% of the weight, and its P1 cell has a = 11.637, b = 11.855 and c = 17.294 Å, α = 97.8°, β = 102.2° and γ = 115.9°. In PET-MAD its faces have (001) 0.236, (012) 0.259, (1 −1 1) 0.267, (010) 0.284, (1 −1 0) 0.289, (101) 0.299, (100) 0.300, (011) 0.300, (1 0 −1) 0.301, (−1 1 1) 0.317 and (0 1 −1) 0.330 J/m².

##### The (001) face of F1-40

The slab has 64 atoms in 1 repeat of the crystal, and as cut is 17.2 Å thick between its outermost atoms, with 15.6 Å of vacuum. Its surface cell is 11.637 by 11.855 Å at 115.9°, with an area of 124.10 Å², and its k-mesh is 2×2×1. The cut breaks 8 Pb–Br bonds and 11 K–Br bonds in each surface cell. For speed the projectors are applied in real space, here and in the crystal's run. Its two sides differ, so a dipole correction is applied, and the energy is the mean of the two. The 23 atoms nearest the middle are held.

The crystal itself is calculated first, in a cell with the same surface vectors and a 2×2×2 mesh, so that errors of the mesh cancel. VASP printed:

```
  FREE ENERGIE OF THE ION-ELECTRON SYSTEM (eV)
  ---------------------------------------------------
  free  energy   TOTEN  =     -1296.82578597 eV

  energy  without entropy=    -1296.82578597  energy(sigma->0) =    -1296.82578597

 POSITION                                       TOTAL-FORCE (eV/Angst)
 -----------------------------------------------------------------------------------
     -0.50228      2.02329     11.87126         0.004744      0.002783     -0.000409
      0.77078      1.87211      5.13189         0.003801     -0.001242     -0.002329
      1.37445      4.23861      3.77881        -0.004919     -0.000154      0.002077
     -1.06520     -0.32057     13.28937        -0.000284     -0.004267      0.003722
     -0.60465      8.85706      6.01546        -0.004541     -0.000102     -0.002141
     -2.21934      2.21527      9.69179         0.000642      0.001404     -0.000096
      3.84083      4.58344      7.57571         0.004386     -0.000185      0.000384
      6.31515      3.45013      1.60426        -0.001543     -0.001631     -0.001408
      1.99950      9.06193      1.35681         0.000394     -0.000223     -0.001990
     -5.91823      4.32014     12.13475         0.003437      0.001518      0.001842
     -3.15619     -1.78129     11.74377         0.003468     -0.002192      0.001181
      6.92856      2.28698      5.88645         0.000541      0.003851      0.002754
     -2.48866      6.63644     14.19016        -0.001471     -0.001340     -0.001536
     -0.34851      4.43900      1.58159         0.001305      0.000667     -0.001363
      2.03121      2.41358     15.71504         0.001389      0.002396      0.000692
      4.53596      1.20231      9.76853         0.001979      0.003934     -0.001569
      0.14255      6.88966      9.48491        -0.001252     -0.002015      0.000722
     -4.07280      6.50519      4.04425         0.002096      0.000101      0.000421
     -1.26504      0.38429      3.56931         0.001809      0.000216     -0.001180
      5.07673      0.21608     14.07807         0.000221      0.000425      0.000185
      8.71806     -1.60103      7.09489         0.004806      0.004654     -0.000447
      1.79055      6.66501      6.52534         0.006919      0.002037      0.007483
      8.39119      5.91735      0.76412        -0.005161     -0.009806      0.000984
      8.45765      1.31185      0.65379        -0.002018      0.001538      0.001116
      0.05779     -3.29346     12.47371         0.004211     -0.005383      0.000324
     -4.02792      3.76639     15.37650        -0.005522      0.005525     -0.008121
     -4.39733      1.36299     11.92817         0.000768      0.007039      0.001647
      7.41644     -0.76842      4.61769         0.005739     -0.002819      0.009297
     -5.86862      7.39046      6.64463         0.015288     -0.005230      0.001136
     -2.20458      5.17511     11.08937        -0.015524      0.002940     -0.007765
      2.90872      5.12566      0.60570        -0.002145     -0.001087     -0.001944
      2.09686     -0.79577     14.73240         0.002630      0.008768     -0.003451
     -1.07378     -1.00942      9.50902         0.003300     -0.009199      0.003880
      4.67721      0.66302      1.09741        -0.002218     -0.004943     -0.005050
      2.82450     -1.53677      9.28581        -0.002373     -0.004993      0.001637
     -3.77126     -0.95778     14.90713        -0.004682      0.003446     -0.001244
      4.94211      4.41559      4.34584         0.002302      0.005291      0.009061
     -0.11691      4.40704     14.61927         0.000603     -0.002837      0.011485
      6.56014      3.72578      8.85630         0.006851      0.024244     -0.000884
      6.65919     -0.89175      8.79262        -0.005161      0.000332      0.000345
      3.24193      5.93520     10.40847        -0.006685     -0.003102     -0.004041
      5.11246      8.11842      2.21880        -0.001019      0.000962      0.000207
     -2.53371      3.52297      3.78985        -0.000315      0.001673      0.005381
      5.44620     -2.82288     12.73373        -0.007555      0.006596     -0.014090
     -7.53851      5.00323     14.87297         0.003108     -0.011155     -0.006867
     -0.31761      7.33795      3.01692        -0.007942     -0.001208      0.001961
      1.03586      2.93976      8.73148        -0.006010     -0.001919      0.012171
      3.93078      1.39130      6.59196        -0.002027      0.005278      0.000657
      0.81866      1.25486      1.35170        -0.003361      0.004540      0.005611
     -2.29097      6.06413      7.11132         0.004170     -0.000567     -0.005191
      1.91429     -1.09381      4.31385         0.002040     -0.011293     -0.006901
     -1.92276      1.09814      6.73578        -0.009252     -0.000779     -0.005893
      3.06013      2.22990     12.44060         0.002595      0.004847     -0.005216
     -0.74823     -1.72969     14.96600        -0.001229      0.002341     -0.003952
      0.59290     -0.00603     11.81592         0.000814      0.000447     -0.003525
      2.52609      6.10443      3.56489         0.003922     -0.002984      0.002133
     -1.92114      1.71277     13.62292        -0.003531     -0.002052      0.003478
     -2.28182      8.95251      1.02218         0.001142      0.000942      0.000286
      6.89020     -3.77039     15.18485         0.002438     -0.000179     -0.003297
      1.07857      0.43511      6.78575        -0.002524      0.000425      0.004399
      2.45081      2.20562      3.68126         0.002053     -0.000157      0.002730
      0.64614      3.88556     11.65400         0.000425      0.001864      0.002800
     -0.07780      3.90244      5.48989         0.006343      0.001475      0.000205
     -4.15478      6.80955      9.14683        -0.002415     -0.019458     -0.002498
 -----------------------------------------------------------------------------------
    total drift:                               -0.049352     -0.001284      0.021656
```

Its 64 atoms have −1296.8258 eV, or −20.26290 eV each, and its largest force is 0.025 eV/Å. Those leftover forces are taken off the slab's, and the work that they do is added back to its energy, so that only the face moves the atoms.

The slab's point 1:

```
       N       E                     dE             d eps       ncg     rms          rms(c)
DAV:   1    -0.129317907238E+04   -0.12932E+04   -0.98046E+00  3176   0.121E+01    0.323E+00
DAV:   2    -0.129322140312E+04   -0.42331E-01   -0.84080E-01  4800   0.354E+00    0.268E+00
DAV:   3    -0.129319477244E+04    0.26631E-01   -0.89013E-02  4528   0.110E+00    0.143E+00
DAV:   4    -0.129319680357E+04   -0.20311E-02   -0.69222E-02  4496   0.758E-01    0.540E-01
DAV:   5    -0.129319622243E+04    0.58114E-03   -0.14825E-02  4432   0.426E-01    0.399E-01
DAV:   6    -0.129319667736E+04   -0.45493E-03   -0.17371E-03  4432   0.187E-01    0.282E-01
DAV:   7    -0.129319654051E+04    0.13686E-03   -0.14420E-03  4456   0.102E-01    0.167E-01
DAV:   8    -0.129319644324E+04    0.97270E-04   -0.35627E-04  4448   0.793E-02    0.816E-02
DAV:   9    -0.129319646479E+04   -0.21559E-04   -0.41839E-04  3784   0.675E-02    0.302E-02
DAV:  10    -0.129319647019E+04   -0.53999E-05   -0.76664E-05  3024   0.360E-02
   1 F= -.12931965E+04 E0= -.12931965E+04  d E =-.673041E-23

  FREE ENERGIE OF THE ION-ELECTRON SYSTEM (eV)
  ---------------------------------------------------
  free  energy   TOTEN  =     -1293.19647019 eV

  energy  without entropy=    -1293.19647019  energy(sigma->0) =    -1293.19647019

 dipolmoment           0.000000      0.000000      0.514214 electrons x Angstroem

 POSITION                                       TOTAL-FORCE (eV/Angst)
 -----------------------------------------------------------------------------------
      1.33518      4.22103     10.11916         0.007429      0.027390     -0.022174
      0.76160      1.86259     11.51198         0.006486     -0.011630     -0.036943
     -0.50228      2.02329     18.29956        -0.000240      0.056543      0.050364
      5.29789     10.33585     19.65827         0.019480      0.018911     -0.032457
     -0.31878      4.35453      7.95170        -0.024336      0.029482      0.016253
     10.51041      0.37800     10.00859        -0.013021     -0.001835      0.045249
      7.75406      6.29992     10.71621         0.018077     -0.004102      0.026843
      6.85017      2.26130     12.11495         0.014069      0.001565      0.019509
     -0.66019      8.86547     12.40792         0.006266     -0.004883      0.012533
      3.84083      4.58344     14.00401         0.034556     -0.046743      0.010785
      0.14255      6.88966     15.91321        -0.012783      0.008845      0.145082
      9.41800      2.21527     16.12009        -0.007450     -0.008915      0.037516
      4.53596      1.20231     16.19683         0.011484     -0.000622      0.066808
      3.30150      8.88274     18.17207        -0.037950     -0.049194      0.209095
      5.71911      4.32014     18.56305         0.021327     -0.001067     -0.030902
      5.25045      0.14351     20.71687         0.006266     -0.002801     -0.000994
     -2.51781      6.69507     20.54462         0.009508      0.001112      0.016481
      2.11025      2.55017     21.94448         0.008951      0.002304      0.032989
     -1.37476      4.23237     23.94196         0.013176      0.005184     -0.003872
     -2.97505      9.86868     24.24082         0.010515     -0.016922     -0.025037
      3.53840      9.06300     13.52319         0.064985      0.091312      0.170126
      0.78426      1.47801      7.69777        -0.028830     -0.001251     -0.034924
     -0.52260      7.03655      9.63651         0.020875     -0.041108      0.014652
      9.11509      3.37927      9.97844         0.002499      0.007674     -0.011387
     -3.47981      9.47443     10.80818         0.011096      0.000624     -0.014100
      4.85785      4.52477     10.67110        -0.026804     -0.006506     -0.011644
      2.38757      9.73100     10.96836         0.000468     -0.015127     -0.008905
      1.73804      6.61429     12.93660        -0.005965     -0.006209     -0.037015
      3.91653      1.36663     12.99845         0.009694     -0.004742     -0.014990
      5.71835      7.34582     13.07079         0.001738     -0.015419     -0.033696
      9.66209      1.13929     13.12513         0.006176      0.005636     -0.009395
     -2.29097      6.06413     13.53962         0.118358     -0.074739     -0.027103
      1.03586      2.93976     15.15978        -0.011141      0.016856     -0.149390
      1.47953      9.77228     15.22092         0.006043     -0.053012     -0.116334
      6.56014      3.72578     15.28460         0.005082      0.007998     -0.120058
     -2.35515      9.12725     15.71411        -0.032747     -0.008862     -0.077543
      5.38391      9.65461     15.93732        -0.061662     -0.016216     -0.227239
      3.24193      5.93520     16.83677         0.013170      0.002075     -0.112370
     -2.20458      5.17511     17.51767        -0.057529      0.041165     -0.129382
      7.24002      1.36299     18.35647        -0.085081     -0.092678      0.080822
      3.06013      2.22990     18.86890         0.115005      0.064126     -0.073787
      6.51547      7.37056     18.90201        -0.012287      0.053121     -0.211491
      0.26654      7.84115     19.16203         0.130627      0.080481      0.100371
     -0.20630      4.41869     20.94024         0.019235      0.010120     -0.021335
     -3.03916      9.91172     20.99867         0.000653      0.010229      0.004250
      4.09968      5.40243     21.13375         0.021765     -0.015059     -0.000575
      2.75629      9.54664     21.94097         0.012409      0.026749     -0.007974
      7.56379      3.88822     21.93447        -0.013221     -0.002671     -0.037734
     11.14920      0.98504     23.13305        -0.009367     -0.009238     -0.031155
     -0.94781      7.50102     23.38506        -0.016228      0.003739     -0.017942
      4.56094      1.58042     23.58686         0.017879     -0.012960     -0.012911
      6.84980      7.06759     24.10124        -0.019285      0.027841     -0.030192
      1.97203      4.96299     24.21210         0.015866     -0.021061     -0.001576
      2.29639      6.18635     10.11449        -0.041595      0.051961      0.070090
      2.41023      2.18568     10.03102         0.025263     -0.028961      0.117517
     -0.16325      3.85165     11.82375        -0.005286      0.032716      0.017635
      1.06364      0.45329     13.22878        -0.018219      0.003276      0.048143
      7.48256      6.80955     15.57513        -0.079443     -0.016027      0.280154
      0.64614      3.88556     18.08230         0.009136      0.023383     -0.011894
     -4.58676     10.65800     18.24422        -0.143999     -0.058241      0.171650
      9.70766      1.71905     20.05870         0.005059     -0.031845      0.020902
      5.68408      9.04595     21.41606         0.031306     -0.010516      0.024221
      1.44186      6.85722     21.92922        -0.010513     -0.036051     -0.012416
      5.33105      4.59772     23.57595        -0.076989      0.014789     -0.051207
 -----------------------------------------------------------------------------------
    total drift:                                0.006597      0.067025     -0.001685
```

The slab's point 2, which is its lowest:

```
       N       E                     dE             d eps       ncg     rms          rms(c)
DAV:   1    -0.129194829066E+04   -0.12919E+04   -0.37361E+02  3872   0.502E+01    0.236E+00
DAV:   2    -0.129317091586E+04   -0.12226E+01   -0.95959E+00  4384   0.929E+00    0.662E-01
DAV:   3    -0.129321661766E+04   -0.45702E-01   -0.47100E-01  4360   0.213E+00    0.541E-01
DAV:   4    -0.129321589653E+04    0.72113E-03   -0.30308E-02  4528   0.581E-01    0.454E-01
DAV:   5    -0.129321205018E+04    0.38464E-02   -0.12669E-02  4024   0.315E-01    0.206E-01
DAV:   6    -0.129321308932E+04   -0.10391E-02   -0.12722E-02  4216   0.229E-01    0.110E-01
DAV:   7    -0.129321334970E+04   -0.26038E-03   -0.24442E-03  4616   0.119E-01    0.966E-02
DAV:   8    -0.129321354090E+04   -0.19120E-03   -0.32123E-04  3624   0.545E-02    0.881E-02
DAV:   9    -0.129321346724E+04    0.73660E-04   -0.78968E-04  3920   0.898E-02    0.397E-02
DAV:  10    -0.129321350165E+04   -0.34404E-04   -0.38968E-04  3920   0.478E-02    0.306E-02
DAV:  11    -0.129321354255E+04   -0.40907E-04   -0.11348E-04  3512   0.271E-02    0.183E-02
DAV:  12    -0.129321356815E+04   -0.25595E-04   -0.13361E-05  2072   0.194E-02    0.189E-02
DAV:  13    -0.129321365321E+04   -0.85065E-04   -0.26056E-05  2168   0.248E-02    0.139E-02
DAV:  14    -0.129321371481E+04   -0.61595E-04   -0.61789E-05  2872   0.309E-02    0.968E-03
DAV:  15    -0.129321373682E+04   -0.22007E-04   -0.44527E-05  2616   0.178E-02    0.102E-02
DAV:  16    -0.129321374557E+04   -0.87538E-05   -0.78032E-06  2176   0.144E-02
   1 F= -.12932137E+04 E0= -.12932137E+04  d E =-.606433E-19

  FREE ENERGIE OF THE ION-ELECTRON SYSTEM (eV)
  ---------------------------------------------------
  free  energy   TOTEN  =     -1293.21374557 eV

  energy  without entropy=    -1293.21374557  energy(sigma->0) =    -1293.21374557

 dipolmoment           0.000000      0.000000      0.423741 electrons x Angstroem

 POSITION                                       TOTAL-FORCE (eV/Angst)
 -----------------------------------------------------------------------------------
      1.33427      4.22946     10.14127        -0.006893     -0.004503      0.007358
      0.74890      1.86869     11.53573        -0.001132     -0.005729      0.013509
     -0.50228      2.02329     18.29956         0.003422      0.069141      0.056587
      5.30187     10.33435     19.64419        -0.002457     -0.015479      0.013545
     -0.33078      4.36850      7.97423         0.000250      0.000011     -0.002138
     10.50423      0.38131     10.04323         0.001508      0.003423     -0.002095
      7.75866      6.30211     10.73263         0.001876      0.000955     -0.001354
      6.85245      2.26899     12.12921         0.000673      0.003795     -0.000749
     -0.66173      8.87003     12.43925        -0.003004     -0.000869     -0.004544
      3.84083      4.58344     14.00401         0.028908     -0.047397     -0.005452
      0.14255      6.88966     15.91321        -0.014942      0.005142      0.142743
      9.41800      2.21527     16.12009        -0.007859     -0.006601      0.048119
      4.53596      1.20231     16.19683         0.011654      0.003272      0.063029
      3.30150      8.88274     18.17207        -0.031837     -0.045305      0.203618
      5.71911      4.32014     18.56305         0.039657     -0.010555     -0.043203
      5.25574      0.14978     20.69139         0.001691      0.002512      0.000328
     -2.51941      6.68892     20.54372        -0.005105     -0.004007     -0.001920
      2.11058      2.53425     21.94593        -0.001475     -0.001465      0.000825
     -1.37886      4.20550     23.90982        -0.002739     -0.006446     -0.003413
     -2.95949      9.85049     24.21214        -0.001090     -0.005560     -0.005625
      3.53840      9.06300     13.52319         0.052518      0.086170      0.168001
      0.76260      1.48689      7.71642         0.005360      0.017803     -0.002388
     -0.53869      7.01635      9.68957        -0.025469     -0.023276      0.001768
      9.10621      3.38245      9.98867         0.003504      0.002810      0.010479
     -3.47692      9.48387     10.82940         0.001181     -0.006611     -0.006205
      4.84014      4.51516     10.66364         0.009398     -0.000621      0.012230
      2.38036      9.72565     10.97142        -0.001347     -0.016462      0.012717
      1.72669      6.61326     12.95386         0.003747     -0.008225      0.006838
      3.91878      1.36590     13.00279        -0.005051      0.004862      0.000901
      5.70300      7.33397     13.05765         0.011987      0.000337      0.003944
      9.65656      1.13893     13.13555        -0.006464     -0.007997     -0.002417
     -2.29097      6.06413     13.53962         0.099439     -0.064917      0.009317
      1.03586      2.93976     15.15978        -0.012293      0.031425     -0.131620
      1.47953      9.77228     15.22092         0.002457     -0.050617     -0.106783
      6.56014      3.72578     15.28460         0.007791      0.015392     -0.114216
     -2.35515      9.12725     15.71411        -0.031013     -0.014611     -0.072472
      5.38391      9.65461     15.93732        -0.055616     -0.026869     -0.232006
      3.24193      5.93520     16.83677         0.011345      0.003842     -0.108781
     -2.20458      5.17511     17.51767        -0.061502      0.049371     -0.131706
      7.24002      1.36299     18.35647        -0.072780     -0.090333      0.073011
      3.06013      2.22990     18.86890         0.114319      0.063114     -0.068092
      6.51547      7.37056     18.90201        -0.005629      0.047807     -0.213994
      0.26654      7.84115     19.16203         0.129245      0.071207      0.119085
     -0.19177      4.42199     20.92743         0.004054     -0.000581      0.011368
     -3.03200      9.90705     20.99337         0.014785      0.013419      0.006949
      4.06364      5.41188     21.08119        -0.003321     -0.001295     -0.010059
      2.76130      9.55422     21.90932        -0.007561     -0.005741     -0.008054
      7.53476      3.90622     21.87451        -0.009368      0.008316      0.012606
     11.14474      0.98028     23.11061         0.003796     -0.000090     -0.006809
     -0.96957      7.46513     23.38035        -0.006797     -0.014222     -0.008206
      4.58906      1.58144     23.55716         0.008555      0.013853      0.010832
      6.79338      7.09853     24.04619        -0.007769     -0.003820      0.011603
      1.99229      4.93760     24.19500         0.002212     -0.005954      0.004589
      2.28296      6.20183     10.14446         0.003932      0.007439     -0.002269
      2.40626      2.18329     10.07110         0.006965     -0.002652     -0.022041
     -0.17201      3.86582     11.83450         0.005421      0.011086     -0.001524
      1.05330      0.46073     13.25525        -0.002165      0.002070      0.002487
      7.48256      6.80955     15.57513        -0.085850     -0.021672      0.257058
      0.64614      3.88556     18.08230         0.016664      0.014425     -0.045754
     -4.58676     10.65800     18.24422        -0.114252     -0.041863      0.117803
      9.70910      1.70881     20.06100        -0.008378     -0.000225     -0.003465
      5.69122      9.03532     21.40607        -0.001839      0.005635     -0.011497
      1.43229      6.85843     21.91304        -0.000695     -0.003259     -0.010519
      5.28103      4.60894     23.52095        -0.004622      0.007196     -0.011877
 -----------------------------------------------------------------------------------
    total drift:                                0.050668      0.012786     -0.025915
```

The whole job in r²SCAN+rVV10, with the crystal's run, took 155 minutes on a machine with 16 CPU cores. For each point the relaxation's driver returned the following. Its force is the largest on a free atom, after the crystal's are taken off.

| Point | Energy (eV) | Work added back (eV) | Largest force (eV/Å) | Surface energy (J/m²) | Expected further fall (J/m²) | Electronic cycles |
| --- | --- | --- | --- | --- | --- | --- |
| 1 | −1293.1965 | −0.0039 | 0.121 | 0.2340 | 0.0011 | 10 |
| 2 | −1293.2137 | −0.0034 | 0.033 | 0.2329 | 0.0002 | 16 |

At the lowest point, γ = (E_slab + W − N e_crystal)/2A = (−1293.2137 + (−0.0034) − 64 × (−20.26290))/(2 × 124.10) = 0.01454 eV/Å², or 0.233 J/m². PET-MAD gave 0.236. The largest force on a held atom is 0.27 eV/Å. The relaxation ends here, since the forces on free atoms are under 0.04 eV/Å.

To test the thickness, the same cut is relaxed in PET-MAD with more repeats and a deeper skin of free atoms, in the cut's own symmetry. It returned:

| Atoms | Thickness (Å) | Energy (eV) | Crystal's energy per atom (eV) | γ (J/m²) |
| --- | --- | --- | --- | --- |
| 64 | 17.19 | −248.8296 | −3.945081 | 0.2360 |
| 128 | 33.51 | −501.4408 | −3.945081 | 0.2278 |
| 192 | 49.83 | −753.9340 | −3.945081 | 0.2273 |

Once relaxed it has K and Br outermost on top and Br and K below. The atom that moved most is Br 53, by 1.54 Å. The atoms are numbered in the order of VASP's output. In the table x and y lie in the face and z is the height above the slab's middle, all in Å. The move is from the atom's place in the crystal, and a positive outward move is away from the middle. Neighbours are counted out to the bonds' cutoffs.

| Atom | x | y | z | Move | Outward | Neighbours in the crystal, as cut and relaxed |
| --- | --- | --- | --- | --- | --- | --- |
| O 1 | 1.334 | 4.229 | −6.233 | 0.078 | +0.066 | 4, 4, 4 |
| O 2 | 0.749 | 1.869 | −4.838 | 0.033 | +0.024 | 4, 4, 4 |
| O 3 | −0.502 | 2.023 | 1.926 | held |  | 4, 4, 4 |
| O 4 | 5.302 | 10.334 | 3.270 | 0.117 | −0.073 | 4, 4, 4 |
| K 5 | −0.331 | 4.369 | −8.400 | 0.081 | +0.036 | 7, 4, 4 |
| K 6 | 10.504 | 0.381 | −6.331 | 0.140 | −0.046 | 8, 6, 6 |
| K 7 | 7.759 | 6.302 | −5.641 | 0.383 | −0.260 | 8, 6, 6 |
| K 8 | 6.852 | 2.269 | −4.245 | 0.201 | +0.186 | 6, 6, 6 |
| K 9 | −0.662 | 8.870 | −3.935 | 0.059 | +0.005 | 8, 8, 8 |
| K 10 | 3.841 | 4.583 | −2.370 | held |  | 7, 7, 7 |
| K 11 | 0.143 | 6.890 | −0.461 | held |  | 8, 8, 8 |
| K 12 | 9.418 | 2.215 | −0.254 | held |  | 7, 7, 7 |
| K 13 | 4.536 | 1.202 | −0.177 | held |  | 7, 7, 7 |
| K 14 | 3.301 | 8.883 | 1.798 | held |  | 8, 8, 8 |
| K 15 | 5.719 | 4.320 | 2.189 | held |  | 8, 8, 8 |
| K 16 | 5.256 | 0.150 | 4.317 | 0.266 | +0.185 | 6, 6, 6 |
| K 17 | −2.519 | 6.689 | 4.170 | 0.096 | −0.075 | 8, 8, 7 |
| K 18 | 2.111 | 2.534 | 5.572 | 0.245 | −0.197 | 7, 7, 7 |
| K 19 | −1.379 | 4.205 | 7.536 | 0.573 | −0.196 | 8, 6, 5 |
| K 20 | −2.959 | 9.850 | 7.838 | 0.477 | −0.141 | 7, 5, 5 |
| Ca 21 | 3.538 | 9.063 | −2.851 | held |  | 6, 6, 6 |
| Br 22 | 0.763 | 1.487 | −8.658 | 0.247 | +0.064 | 6, 3, 3 |
| Br 23 | −0.539 | 7.016 | −6.684 | 0.460 | −0.244 | 6, 4, 5 |
| Br 24 | 9.106 | 3.382 | −6.385 | 0.269 | +0.229 | 6, 5, 5 |
| Br 25 | −3.477 | 9.484 | −5.545 | 0.245 | −0.087 | 6, 5, 5 |
| Br 26 | 4.840 | 4.515 | −5.710 | 0.180 | +0.110 | 6, 5, 5 |
| Br 27 | 2.380 | 9.726 | −5.403 | 0.235 | +0.075 | 5, 4, 5 |
| Br 28 | 1.727 | 6.613 | −3.420 | 0.082 | 0.000 | 6, 6, 6 |
| Br 29 | 3.919 | 1.366 | −3.371 | 0.033 | +0.017 | 6, 6, 6 |
| Br 30 | 5.703 | 7.334 | −3.316 | 0.088 | +0.015 | 4, 4, 4 |
| Br 31 | 9.657 | 1.139 | −3.238 | 0.076 | +0.029 | 6, 6, 6 |
| Br 32 | −2.291 | 6.064 | −2.834 | held |  | 5, 5, 5 |
| Br 33 | 1.036 | 2.940 | −1.214 | held |  | 7, 7, 7 |
| Br 34 | 1.480 | 9.772 | −1.153 | held |  | 5, 5, 5 |
| Br 35 | 6.560 | 3.726 | −1.089 | held |  | 6, 6, 6 |
| Br 36 | −2.355 | 9.127 | −0.660 | held |  | 6, 6, 6 |
| Br 37 | 5.384 | 9.655 | −0.437 | held |  | 6, 6, 6 |
| Br 38 | 3.242 | 5.935 | 0.463 | held |  | 5, 5, 5 |
| Br 39 | −2.205 | 5.175 | 1.144 | held |  | 6, 6, 6 |
| Br 40 | 7.240 | 1.363 | 1.983 | held |  | 6, 6, 6 |
| Br 41 | 3.060 | 2.230 | 2.495 | held |  | 6, 6, 6 |
| Br 42 | 6.515 | 7.371 | 2.528 | held |  | 6, 6, 6 |
| Br 43 | 0.267 | 7.841 | 2.788 | held |  | 5, 5, 5 |
| Br 44 | −0.192 | 4.422 | 4.554 | 0.142 | −0.120 | 6, 6, 6 |
| Br 45 | −3.032 | 9.907 | 4.619 | 0.179 | −0.167 | 6, 6, 6 |
| Br 46 | 4.064 | 5.412 | 4.707 | 0.465 | −0.220 | 4, 4, 4 |
| Br 47 | 2.761 | 9.554 | 5.535 | 0.598 | +0.574 | 6, 5, 5 |
| Br 48 | 7.535 | 3.906 | 5.501 | 0.173 | +0.070 | 5, 5, 5 |
| Br 49 | 11.145 | 0.980 | 6.737 | 0.435 | −0.244 | 7, 5, 5 |
| Br 50 | −0.970 | 7.465 | 7.006 | 0.600 | −0.022 | 5, 4, 4 |
| Br 51 | 4.589 | 1.581 | 7.183 | 0.162 | +0.044 | 6, 4, 4 |
| Br 52 | 6.793 | 7.099 | 7.672 | 0.731 | +0.200 | 6, 5, 3 |
| Br 53 | 1.992 | 4.938 | 7.821 | 1.539 | −0.773 | 5, 2, 4 |
| Pb 54 | 2.283 | 6.202 | −6.229 | 0.302 | −0.151 | 6, 4, 5 |
| Pb 55 | 2.406 | 2.183 | −6.303 | 0.063 | +0.038 | 7, 6, 6 |
| Pb 56 | −0.172 | 3.866 | −4.539 | 0.131 | +0.084 | 7, 7, 8 |
| Pb 57 | 1.053 | 0.461 | −3.119 | 0.055 | −0.041 | 7, 7, 7 |
| Pb 58 | 7.483 | 6.810 | −0.799 | held |  | 7, 7, 7 |
| Pb 59 | 0.646 | 3.886 | 1.708 | held |  | 6, 6, 6 |
| Pb 60 | −4.587 | 10.658 | 1.870 | held |  | 7, 7, 7 |
| Pb 61 | 9.709 | 1.709 | 3.687 | 0.013 | +0.010 | 7, 7, 7 |
| Pb 62 | 5.691 | 9.035 | 5.032 | 0.103 | +0.012 | 7, 6, 6 |
| Pb 63 | 1.432 | 6.858 | 5.539 | 0.411 | +0.300 | 6, 5, 6 |
| Pb 64 | 5.281 | 4.609 | 7.147 | 0.488 | −0.250 | 7, 4, 5 |

These are the cut slab's bonds that have an atom within 2 Å of the outermost ones, with the same pairs of atoms after relaxing.

| Bond | Count | Mean and range as cut (Å) | Relaxed (Å) |
| --- | --- | --- | --- |
| Pb–Br | 10 | 3.139 (2.84 to 3.64) | 3.062 (2.84 to 3.45) |
| K–Br | 23 | 3.420 (3.16 to 4.11) | 3.390 (3.09 to 4.52) |
| K–O | 1 | 2.799 (2.80) | 2.736 (2.74) |

Over the orderings F1-1 and F1-40, which stand for 100% of the weight at 300 K, the lowest face in DFT averages 0.25 J/m², with a spread of 0.01. The weighted mean is (0.771 × 0.256 + 0.229 × 0.233)/1.000 = 0.251 J/m².

### Result

Of the 3 faces calculated in r²SCAN+rVV10, the lowest is (001) at 0.26 ± 0.01 J/m², with Br and Pb outermost on top and Br below. Its cut breaks 5 Pb–Br bonds and 14 K–Br bonds in each surface cell. Making two such faces takes 2γ = 0.51 J/m², or 32 meV/Å². Next come (1 0 −1) at 0.27 ± 0.02 and (010) at 0.29 ± 0.02 J/m². Within the error bars (001) ties with (1 0 −1). PET-MAD gives 0.26, 0.28 and 0.29 for these. The error bars cover further relaxation, the thickness and the mesh. They don't cover the functional's own error. In PET-MAD the 12 faces run from 0.26 to 0.32 J/m².

By PET-MAD's energies the equilibrium crystal has the most area on (1 −1 1) (16% of its area), (001) (13%) and (1 0 −1) (13%), with a mean of 0.28 J/m².

### Limits

The faces are clean, in vacuum and at 0 K, and have the crystal's own composition. A rearrangement that one shake missed, a reconstruction in a larger cell, another termination or adsorbed molecules could lower them. The two sides of (001) differ, so its energy is their mean. The two sides of (1 0 −1) differ, so its energy is their mean. The two sides of (010) differ, so its energy is their mean. In PET-MAD an atom moves over 2 Å on (−1 1 1) and (101), which may be a reaction. DFT didn't check that, and the ranking depends on it. Spin–orbit coupling is left out, though it is strong in Pb.
